# Simulated properties of FeCuNiO3, polymorph F2

The nominal charges in FeCuNiO3 are Fe +2, Cu +2, Ni +2 and O -2. A structure search gave the polymorphs and their orderings their names. “The learned potential” is the interatomic potential of that search. Our DFT code, like VASP, is a plane-wave DFT code. r²SCAN+EpsX is a hybrid whose share of exact exchange is set by the crystal's calculated ε∞. These logs supplement a report on the compound, whose other calculations supply the inputs that aren't derived here.

F2-9, an ordering of polymorph F2, as relaxed in r²SCAN+rVV10 with no U, in fractional coordinates:
P1; a 7.909, b 7.919, c 8.833, α 104.8, β 104.7, γ 98.5
Fe 0.839 0.966 0.335
Fe 0.903 0.283 0.666
Fe 0.587 0.215 0.338
Fe 0.341 0.464 0.339
Fe 0.420 0.782 0.666
Fe 0.091 0.714 0.335
Fe 0.164 0.039 0.661
Fe 0.026 0.656 0.659
Cu 0.061 0.184 0.002
Cu 0.691 0.068 0.999
Cu 0.808 0.436 0.003
Cu 0.442 0.318 0.000
Cu 0.560 0.683 0.003
Cu 0.191 0.563 0.999
Cu 0.311 0.935 0.001
Cu 0.936 0.815 0.998
Ni 0.780 0.905 0.651
Ni 0.971 0.346 0.349
Ni 0.655 0.531 0.656
Ni 0.530 0.156 0.653
Ni 0.721 0.596 0.350
Ni 0.280 0.405 0.651
Ni 0.470 0.846 0.349
Ni 0.220 0.095 0.349
O 0.638 0.763 0.227
O 0.111 0.488 0.774
O 0.058 0.180 0.502
O 0.693 0.069 0.498
O 0.992 0.113 0.778
O 0.760 0.137 0.223
O 0.387 0.012 0.225
O 0.864 0.740 0.775
O 0.816 0.436 0.504
O 0.439 0.314 0.496
O 0.738 0.364 0.779
O 0.512 0.387 0.224
O 0.137 0.262 0.226
O 0.614 0.990 0.775
O 0.555 0.687 0.501
O 0.189 0.568 0.500
O 0.487 0.613 0.779
O 0.262 0.634 0.223
O 0.887 0.513 0.226
O 0.364 0.240 0.776
O 0.307 0.933 0.502
O 0.943 0.813 0.500
O 0.238 0.862 0.775
O 0.009 0.885 0.223
Fe has 6 O at 1.92–2.21 Å; Cu has 2 O at 1.81–1.84 Å; Ni has 6 O at 1.99–2.17 Å.
By those neighbours, the Fe polyhedra share corners and edges with one another and form sheets; no two Cu share an anion; the Ni polyhedra share corners and edges with one another and form sheets. All the bonds between cations and anions together form a three-dimensional network.

F2-1, one ordering of polymorph F2, as relaxed in r²SCAN+rVV10 with no U, in fractional coordinates:
P21/m; a 5.155, b 3.006, c 8.304, α 90.0, β 102.0, γ 90.0
Fe 2e 0.032 0.250 0.335
Cu 2e 0.261 0.250 0.003
Ni 2e 0.467 0.250 0.650
O 2e 0.174 0.250 0.778
O 2e 0.763 0.250 0.503
O 2e 0.328 0.250 0.227
Fe has 6 O at 1.93–2.15 Å; Cu has 2 O at 1.82–1.83 Å; Ni has 6 O at 1.99–2.16 Å.
By those neighbours, the Fe polyhedra share edges with one another and form chains; no two Cu share an anion; the Ni polyhedra share edges with one another and form chains. All the bonds between cations and anions together form a three-dimensional network.

F2-48, an ordering of polymorph F2, as relaxed in r²SCAN+rVV10 with no U, in fractional coordinates:
P1; a 7.917, b 7.917, c 8.837, α 104.8, β 104.9, γ 98.2
Fe 0.029 0.155 0.663
Fe 0.705 0.093 0.334
Fe 0.096 0.217 0.336
Fe 0.771 0.414 0.661
Fe 0.224 0.593 0.335
Fe 0.159 0.532 0.659
Fe 0.293 0.912 0.664
Fe 0.961 0.835 0.339
Cu 0.812 0.937 0.997
Cu 0.933 0.314 0.000
Cu 0.566 0.195 0.999
Cu 0.680 0.559 0.002
Cu 0.319 0.437 0.999
Cu 0.436 0.809 0.003
Cu 0.062 0.690 0.998
Cu 0.191 0.060 0.001
Ni 0.657 0.028 0.655
Ni 0.471 0.345 0.346
Ni 0.846 0.470 0.350
Ni 0.404 0.279 0.650
Ni 0.534 0.658 0.656
Ni 0.596 0.719 0.350
Ni 0.345 0.971 0.349
Ni 0.904 0.781 0.653
O 0.235 0.361 0.775
O 0.512 0.886 0.226
O 0.820 0.943 0.499
O 0.943 0.309 0.501
O 0.885 0.012 0.224
O 0.864 0.243 0.775
O 0.989 0.609 0.774
O 0.262 0.136 0.225
O 0.570 0.190 0.500
O 0.690 0.559 0.504
O 0.639 0.263 0.223
O 0.609 0.488 0.778
O 0.740 0.863 0.774
O 0.015 0.388 0.224
O 0.301 0.437 0.497
O 0.429 0.810 0.500
O 0.388 0.512 0.223
O 0.361 0.737 0.778
O 0.489 0.115 0.775
O 0.761 0.636 0.226
O 0.069 0.690 0.500
O 0.181 0.061 0.500
O 0.133 0.762 0.223
O 0.118 0.989 0.777
Fe has 6 O at 1.91–2.29 Å; Cu has 2 O at 1.81–1.84 Å; Ni has 6 O at 1.96–2.22 Å.
By those neighbours, the Fe polyhedra share corners and edges with one another and form chains; no two Cu share an anion; the Ni polyhedra share corners and edges with one another and form chains. All the bonds between cations and anions together form a three-dimensional network.

A calculation below may use another cell or other axes, or relax the structure again.

## Magnetism of FeCuNiO3, polymorph F2

These runs look for the magnetic ground state. They fix a Hubbard U, try several fillings of the open shells, and go on to compare spin orders where there are any to compare.

Starting structure, polymorph F2 (state F2-1), as r²SCAN+rVV10 relaxed it
atoms  volume (Å³ an atom)
12     10.491

Our DFT code, linear response in r²SCAN+U, polymorph F2, in a first state, with U in = Cu 4.0 eV, Fe 4.0 eV, Ni 4.0 eV, cell repeated 3×2×1
Crystal: 72 atoms, lattice volume = 755.373 Å³
Fe (atom 6 and its equivalents): n₀ = 5.7360, χ₀ = -0.1947 eV⁻¹, χ = -0.1084 eV⁻¹, U = 4.073 eV
Ni (atom 8 and its equivalents): n₀ = 8.2411, χ₀ = -0.0681 eV⁻¹, χ = -0.0518 eV⁻¹, U = 4.631 eV
Cu (atom 10 and its equivalents): n₀ = 9.7214, χ₀ = -0.0783 eV⁻¹, χ = -0.0469 eV⁻¹, U = 8.480 eV

Our DFT code, linear response in r²SCAN+U, polymorph F2, in the lowest state of an earlier search, with U in = Cu 8.48 eV, Fe 4.07 eV, Ni 4.63 eV, cell repeated 3×2×1
Crystal: 72 atoms, lattice volume = 755.373 Å³
Fe (atom 6 and its equivalents): n₀ = 5.7263, χ₀ = -0.1836 eV⁻¹, χ = -0.1061 eV⁻¹, U = 3.974 eV
Ni (atom 8 and its equivalents): n₀ = 8.2277, χ₀ = -0.0619 eV⁻¹, χ = -0.0482 eV⁻¹, U = 4.562 eV
Cu (atom 10 and its equivalents): n₀ = 9.7984, χ₀ = -0.0466 eV⁻¹, χ = -0.0319 eV⁻¹, U = 9.827 eV

Our DFT code, linear response in r²SCAN+U, polymorph F2, in the lowest state of the search below, with U in = Cu 9.83 eV, Fe 3.97 eV, Ni 4.56 eV, cell repeated 3×2×1
Crystal: 72 atoms, lattice volume = 755.373 Å³
Fe (atom 6 and its equivalents): n₀ = 5.7280, χ₀ = -0.1831 eV⁻¹, χ = -0.1060 eV⁻¹, U = 3.964 eV
Ni (atom 8 and its equivalents): n₀ = 8.2286, χ₀ = -0.0623 eV⁻¹, χ = -0.0485 eV⁻¹, U = 4.569 eV
Cu (atom 10 and its equivalents): n₀ = 9.8172, χ₀ = -0.0398 eV⁻¹, χ = -0.0282 eV⁻¹, U = 10.325 eV



Occupation-matrix control in r²SCAN+U, polymorph F2, Fe with 6 electrons: 9 of 9 starts converged (the shell has 5 high-spin fillings), and the lowest 9 are listed
start                         above lowest (eV an ion)  gap (eV)  moments (μB)
↑ z2 xz yz x2-y2 xy, ↓ x2-y2  0.0000                    1.99      O |m| 0.22 to 0.27 Fe +3.96,+3.96 Ni +1.72,+1.72 Cu +0.03,+0.03
↑ z2 xz yz x2-y2 xy, ↓ z2     0.0000                    1.99      O |m| 0.22 to 0.27 Fe +3.96,+3.96 Ni +1.72,+1.72 Cu +0.03,+0.03
↑ z2 xz yz x2-y2 xy, ↓ xy     0.9566                    0.00      O |m| 0.04 to 0.13 Fe +3.01,+3.01 Ni +1.68,+1.68 Cu -0.03,-0.03
↑ z2 xz yz x2-y2 xy, ↓ xz     0.9608                    0.00      Fe +2.99,+2.99 Ni +1.68,+1.68 Cu -0.02,-0.02
↑ z2 xz yz x2-y2 xy, ↓ yz     0.9609                    0.00      Fe +2.99,+2.99 Ni +1.68,+1.68 Cu -0.02,-0.02
↑ xz yz x2-y2 xy, ↓ xz xy     1.6442                    1.33      Fe +1.04,+1.04 Ni +1.70,+1.70 Cu -0.00,-0.00
↑ xz yz x2-y2 xy, ↓ yz xy     1.6442                    1.33      Fe +1.04,+1.04 Ni +1.70,+1.70 Cu -0.00,-0.00
↑ xz x2-y2 xy, ↓ xz x2-y2 xy  1.6497                    1.77      Fe -0.88,-0.88 Ni +1.70,+1.70 Cu +0.01,+0.01
↑ xz yz xy, ↓ xz yz xy        2.5515                    0.00      Fe -0.62,-0.62 Ni +1.68,+1.68 Cu -0.03,-0.03

Occupation-matrix control in r²SCAN+U, polymorph F2, Ni with 8 electrons: 12 of 12 starts converged (the shell has 10 high-spin fillings), and the lowest 10 are listed
start                               above lowest (eV an ion)  gap (eV)  moments (μB)
↑ z2 xz yz x2-y2 xy, ↓ xz yz xy     0.0000                    1.98      O |m| 0.22 to 0.27 Fe +3.96,+3.96 Ni +1.72,+1.72 Cu +0.03,+0.03
↑ z2 xz yz x2-y2 xy, ↓ xz yz x2-y2  0.9456                    1.57      O |m| 0.19 to 0.25 Fe +3.94,+3.94 Ni +1.76,+1.76 Cu +0.02,+0.02
↑ z2 xz yz x2-y2 xy, ↓ z2 xz xy     0.9614                    1.79      O |m| 0.20 to 0.25 Fe +3.95,+3.95 Ni +1.76,+1.76 Cu +0.02,+0.02
↑ z2 xz yz x2-y2 xy, ↓ z2 yz xy     0.9614                    1.79      O |m| 0.20 to 0.25 Fe +3.95,+3.95 Ni +1.76,+1.76 Cu +0.02,+0.02
↑ z2 xz yz x2-y2 xy, ↓ xz x2-y2 xy  0.9614                    1.79      O |m| 0.20 to 0.25 Fe +3.95,+3.95 Ni +1.76,+1.76 Cu +0.02,+0.02
↑ z2 xz yz x2-y2 xy, ↓ yz x2-y2 xy  0.9614                    1.79      O |m| 0.20 to 0.25 Fe +3.95,+3.95 Ni +1.76,+1.76 Cu +0.02,+0.02
↑ z2 xz yz xy, ↓ z2 xz yz xy        1.9173                    1.45      O |m| 0.12 to 0.24 Fe +3.94,+3.94 Ni +0.05,+0.05 Cu +0.02,+0.02
↑ z2 xz yz x2-y2 xy, ↓ z2 xz x2-y2  2.5184                    1.44      O |m| 0.18 to 0.23 Fe +3.93,+3.93 Ni +1.81,+1.81 Cu +0.02,+0.02
↑ z2 xz yz x2-y2 xy, ↓ z2 yz x2-y2  2.5184                    1.44      O |m| 0.18 to 0.23 Fe +3.93,+3.93 Ni +1.81,+1.81 Cu +0.02,+0.02
↑ z2 xz yz x2-y2 xy, ↓ z2 xz yz     2.5705                    0.44      O |m| 0.26 to 0.29 Fe +3.92,+3.92 Ni +1.69,+1.69 Cu +0.03,+0.03

Occupation-matrix control in r²SCAN+U, polymorph F2, Cu with 10 electrons: 1 of 1 starts converged (the shell has 1 high-spin filling), and the lowest 1 are listed
start                                     above lowest (eV an ion)  gap (eV)  moments (μB)
↑ z2 xz yz x2-y2 xy, ↓ z2 xz yz x2-y2 xy  0.0000                    1.99      O |m| 0.22 to 0.27 Fe +3.96,+3.96 Ni +1.72,+1.72 Cu +0.03,+0.03

U-ramping in r²SCAN+U, polymorph F2
share of U  E (eV)        gap (eV)
0           -37334.63783  0.365
0.1         -37333.86475  0.519
0.2         -37333.12523  0.663
0.4         -37331.73865  0.992
0.6         -37330.46349  1.359
0.8         -37329.28706  1.679
1           -37328.19824  1.985

The routes to the ground state at that U, polymorph F2. Each is named for its start, which the run is free to leave. The fillings tried have the nominal charge's count of electrons, or one within an electron of it. Where none of them beat the state that the search began with, an element's lowest filling is that state's
route                          E (eV)        gap (eV)  moments (μB)
lowest of all                  -37328.41259  2.284     O +0.18,+0.18,+0.11,+0.11,+0.07,+0.07 Fe +3.94,+3.94 Ni -1.68,-1.68 Cu +0.02,+0.02
each element's lowest filling  -37328.19824  1.985     O +0.26,+0.26,+0.27,+0.27,+0.22,+0.22 Fe +3.96,+3.96 Ni +1.72,+1.72 Cu +0.03,+0.03
Our code's search              -37328.41259  2.284     O +0.18,+0.18,+0.11,+0.11,+0.07,+0.07 Fe +3.94,+3.94 Ni -1.68,-1.68 Cu +0.02,+0.02
U-ramping                      -37328.19824  1.985     O +0.26,+0.26,+0.27,+0.27,+0.22,+0.22 Fe +3.96,+3.96 Ni +1.72,+1.72 Cu +0.03,+0.03

The state that goes on, after relaxation of the cell and atoms in r²SCAN+U+D4, polymorph F2
state      atoms  volume (Å³ an atom)  space group  E (eV)        gap (eV)  moments (μB)
filling 1  12     10.824               P2_1/m       -37329.84871  2.122     O +0.26,+0.26,+0.27,+0.27,+0.22,+0.22 Fe +3.97,+3.97 Ni +1.73,+1.73 Cu +0.02,+0.02

The primitive cell to which the supercells and wavevectors below refer, and its spins, polymorph F2
a =  -0.0001  -3.0208   0.0000  (Å; length 3.021)
b =  -5.2263  -0.0002  -0.0054  (Å; length 5.226)
c =   1.7315   0.0001  -8.2257  (Å; length 8.406)
element  fractional position   moment (μB)
Fe       0.2491 0.9668 0.6626  +3.97
Fe       0.7486 0.0307 0.3376  +3.97
Ni       0.2488 0.5312 0.3484  +1.73
Ni       0.7489 0.4663 0.6517  +1.73

Collinear spin orders in r²SCAN+U, polymorph F2: the lowest 14 of 44, each against parallel spins in its own supercell (rows of the matrix on the primitive cell)
supercell    spins         above parallel (meV a primitive cell)  gap (eV)
100/010/002  uudddduu      -216.293                               2.41
110/020/001  uuuudddd      -213.830                               2.64
100/010/001  uudd          -212.992                               2.44
101/011/002  uuuudddd      -211.939                               2.77
100/010/001  uddu          -182.883                               2.48
101/011/003  uuddduduudud  -180.668                               2.59
100/010/002  udduduud      -177.372                               2.34
110/020/001  uuuuddud      -166.610                               2.57
200/010/001  uuuudddd      -162.108                               2.84
101/011/003  uuuudududddd  -160.233                               2.68
101/010/003  uudddudduddd  -157.295                               2.66
101/011/003  uuuuududdddd  -150.938                               2.65
100/020/001  uudddduu      -148.221                               2.44
100/011/002  uudddduu      -148.022                               2.53

The order that is called the lowest from here on, polymorph F2
uudddduu in 100/010/002

Heisenberg fit, E = −Σ J s·s′ over pairs of unit spins within 7.0 Å, polymorph F2: 44 orders, rms energy 130.667 meV, rms miss of an order that is left out 4.969 meV
pair   distance (Å)  pairs a cell  J (meV)         error (meV)
Fe–Fe  3.02–3.02     2             -3.171          0.687
Fe–Fe  3.20–3.20     2             3.205           0.683
Fe–Fe  5.23–5.23     2             0.014           0.521
Fe–Fe  5.31–5.34     4             -0.589          0.489
Fe–Fe  5.81–5.81     2             -0.607          0.421
Fe–Fe  6.04–6.04     6             -1.212          0.257
Fe–Fe  6.81–6.85     4             not determined
Fe–Ni  3.01–3.03     8             -1.478          0.266
Fe–Ni  3.11–3.11     2             2.171           0.567
Fe–Ni  4.34–4.34     6             -16.352         0.227
Fe–Ni  5.22–5.24     8             -0.016          0.228
Fe–Ni  5.29–5.29     4             -0.078          0.256
Fe–Ni  5.91–5.91     2             -0.263          0.417
Fe–Ni  6.62–6.64     6             -0.019          0.191
Fe–Ni  6.80–6.80     4             not determined
Ni–Ni  3.02–3.04     4             1.086           0.532
Ni–Ni  5.23–5.25     6             -0.108          0.387
Ni–Ni  5.99–6.04     6             -0.414          0.239
Ni–Ni  6.04–6.04     2             not determined
Ni–Ni  6.75–6.77     4             not determined

Our DFT code, HSE06, polymorph F2, the lowest order, run in supercell 100/010/002
Crystal: 24 atoms, lattice volume = 259.783 Å³
Magnetization: 0.0000 μB (142.0000 up, 142.0000 down)
Absolute magnetization: 25.9795 μB (∫|ρ↑−ρ↓|, with the PAW one-centre terms)
E sigma→0 (E₀):  -74571.806306 eV

Our DFT code, HSE06, polymorph F2, a rival (uudd in 100/010/001), run in supercell 100/010/002
Crystal: 24 atoms, lattice volume = 259.783 Å³
Magnetization: 12.0000 μB (148.0000 up, 136.0000 down)
Absolute magnetization: 26.0588 μB (∫|ρ↑−ρ↓|, with the PAW one-centre terms)
E sigma→0 (E₀):  -74571.799756 eV

That rival above the lowest order, polymorph F2. It is the closest among the orders that fit one supercell with the lowest, kept their moments before the hybrid and differ from it in the fitted pairs' alignments. The hybrid's difference is rounded to a hundredth of a meV
functional  meV a primitive cell
r²SCAN+U    3.301
HSE06       3.280
other orders that lie below that rival in r²SCAN+U and weren't run in HSE06: 1, the nearest within 2.463 meV of the lowest

Classical Monte Carlo on the fitted couplings, without anisotropy, polymorph F2. Those that aren't determined keep the damped fit's own values. The order parameter m is the root of the spins' share in their strongest wavevector, and the other columns are the largest cell's. χ is from the net moment's mean square with nothing subtracted, so in a cell with a net moment it grows with the cell
T (K)  m, 256 spins  m, 1152 spins  m, 3840 spins  C (k_B a spin)  χ (μB/T a spin)  net moment / saturation  wavevector
30     0.867         0.873          0.873          1.19            0.036            0.011                    0 0 0.5
39.8   0.831         0.828          0.830          0.99            0.0334           0.012                    0 0 0.5
50     0.780         0.780          0.782          1.30            0.037            0.015                    0 0 0.5
65.3   0.697         0.703          0.697          1.19            0.0324           0.016                    0 0 0.5
80.8   0.584         0.587          0.590          1.29            0.0359           0.018                    0 0 0.5
107    0.369         0.242          0.158          1.47            0.0307           0.020                    0 0 0.333
142    0.276         0.163          0.099          0.66            0.0128           0.015                    0.5 0.5 0.167
176    0.249         0.140          0.085          0.52            0.00866          0.014                    0.5 0.5 0.167
234    0.237         0.127          0.075          0.29            0.00585          0.013                    0.5 0.4 0

Peaks in that Monte Carlo, polymorph F2
spins  peak of m's variance (K)  maximum of smoothed C (K)  its height (k_B a spin)
256    87.53                     86.7                       1.50
1152   93.95                     93.1                       1.83
3840   98.89                     99.9                       1.91
peak of m's variance for 8 sets of couplings drawn from the fit's errors, each cooled through half as many temperatures, 256 spins (K): 98.79, 99.47, 98.12, 109.9, 54.56, 80.02, 20.76, 55.28
their standard deviation (K): 30.83
m at the lowest temperature (2 K), from the smallest cell to the largest: 0.991, 0.992, 0.992
the largest cell's strongest wavevector at the 45 temperatures below the peak: 0 0 0.5 at 45
its highest m there: 0.992

The lowest order after its own relaxation in r²SCAN+U+D4, polymorph F2. A supercell has its own k-mesh, so this energy doesn't compare with the primitive cell's
state         atoms  volume (Å³ an atom)  space group  E (eV)        gap (eV)  moments (μB)
lowest order  24     10.778               P2_1/m       -74660.14356  2.434     O |m| 0.06 to 0.18 Fe +3.94,+3.94,-3.94,-3.94 Ni -1.69,-1.69,+1.69,+1.69 Cu -0.00,-0.00,+0.00,+0.00



Our DFT code, the lowest of the runs with spin–orbit coupling, polymorph F2. Fully relativistic potentials give this energy a zero of its own.
r²SCAN+U gives a shell that isn't half full too little orbital moment, in an f shell by several times, so its orbital and total moments here are unreliable
Magnetization: |M| = 0.0000 μB,  M = (+0.0000, -0.0000, -0.0000) μB
E sigma→0 (E₀):  -74638.978085 eV
--- Hubbard shell moments (per corrected site; Tr N in electrons; μ in μ_B) ---
  shell 0 (Fe): Tr N=5.7375  μ_S=(-1.5558, -0.0088, -3.9165)  μ_L=(-0.0054, -0.0000, -0.0135)  μ=(-1.5613, -0.0089, -3.9300)
  shell 1 (Fe): Tr N=5.7375  μ_S=(-1.5558, -0.0088, -3.9165)  μ_L=(-0.0054, -0.0000, -0.0135)  μ=(-1.5613, -0.0089, -3.9300)
  shell 2 (Ni): Tr N=8.2286  μ_S=(+0.6375, +0.0036, +1.6048)  μ_L=(+0.0309, +0.0002, +0.0811)  μ=(+0.6683, +0.0038, +1.6859)
  shell 3 (Ni): Tr N=8.2286  μ_S=(+0.6375, +0.0036, +1.6048)  μ_L=(+0.0309, +0.0002, +0.0811)  μ=(+0.6683, +0.0038, +1.6859)
  shell 4 (Cu): Tr N=9.8412  μ_S=(+0.0004, +0.0000, +0.0010)  μ_L=(+0.0000, -0.0000, +0.0000)  μ=(+0.0005, +0.0000, +0.0010)
  (the other shells' lines are left out)

Our DFT code, high-frequency dielectric tensor by linear response in HSE06, polymorph F2, and the hybrid's share of exact exchange
  5.895    0.000   -0.060
  0.000    5.731   -0.000
 -0.060   -0.000    5.116
3 / trace = 3 / 16.742 = 0.179
Our DFT code warned that the k-mesh looks too coarse for this response.

On the structure relaxed in r2SCAN+EpsX+D4, polymorph F2 (24 atoms, P2_1/m, 10.496 Å³ an atom). The gaps are between the points of a coarse k-mesh, and so are upper limits
method and order                E (eV)        gap (eV)  net moment (μB)  moments (μB)
r2SCAN+EpsX+D4, lowest order    -74655.38732  2.27      0.0              O |m| 0.06 to 0.18 Fe +3.94,+3.94,-3.94,-3.94 Ni -1.67,-1.67,+1.67,+1.67 Cu -0.00,-0.00,+0.00,+0.00
r2SCAN+EpsX+D4, parallel spins  -74654.94348  2.124     28.0             O |m| 0.24 to 0.30 Fe +3.96,+3.96,+3.96,+3.96 Ni +1.71,+1.71,+1.71,+1.71 Cu +0.05,+0.05,+0.05,+0.05
HSE06+D4, lowest order          -74578.74578  1.897     0.0              O |m| 0.05 to 0.17 Fe +3.91,+3.91,-3.91,-3.91 Ni -1.65,-1.65,+1.65,+1.65 Cu -0.00,-0.00,+0.00,+0.00

The lowest order's own cell after that relaxation, and its moments over 0.3 μB, polymorph F2
a =  -0.0000  -2.9978  -0.0000  (Å; length 2.998)
b =  -5.2218  -0.0000  -0.0001  (Å; length 5.222)
c =  -1.7457  -0.0000 -16.0925  (Å; length 16.187)
element  fractional position   moment (μB)
Fe       0.2489 0.6339 0.3326  +3.94
Fe       0.7489 0.8636 0.1675  +3.94
Ni       0.2489 0.3596 0.1734  -1.67
Ni       0.7489 0.1379 0.3267  -1.67
Fe       0.2489 0.1339 0.8326  -3.94
Fe       0.7489 0.3636 0.6675  -3.94
Ni       0.2489 0.8596 0.6734  +1.67
Ni       0.7489 0.6379 0.8267  +1.67

### Limits

An order is the lowest only among the collinear ones that were tried, and on the one state of the open shells that they started from. Any temperature is for classical spins with fitted couplings. For an open f shell that isn't half filled, those leave out the shell's large anisotropy, and the temperature is no prediction.

## Charges and bonding of FeCuNiO3 in polymorph F2

Values are weighted means over 2 orderings of this polymorph, ordering F2-9 (P1) (63%) and ordering F2-1 (P21/m) (23%), which together stand for 85% of its weight at 300 K. Each one's share includes the orderings that it stands for, which have no DFT of their own. Their spin orders differ, so the means and the spread mix the effect of that with the effect of the atoms' order.

Bader's analysis divides space at the surfaces across which the electron density has no gradient, so that each nucleus has a basin. The basins were found in the density of all electrons, rebuilt from the projector-augmented waves, with the weights of Yu and Trinkle in critic2. The smooth valence density was then added up in them, since a grid can't resolve the cusps at the nuclei.

### Ordering F2-9 (P1)

The cell has 48 atoms, and these vectors in Å, which fix the axes x, y and z and all fractional coordinates: a₁ = (7.9186, -0.0159, 0.0038); a₂ = (-1.1558, 7.8239, 0.0004); a₃ = (-2.2663, -2.6076, 8.1289). The density is that of r²SCAN+rVV10 in VASP at 600 eV, on a 3×3×2 mesh of k-points, and is tabulated on a grid of 144×144×150 points. A Hubbard U − J of 2.8 eV on the d shell of Fe and 2.4 eV on the d shell of Ni is added, as calculated in VASP for this composition, chosen within the range tried to match HSE06's moment, and the structure is kept as it was relaxed, without a U and with the relaxation's own spins. The spins are parallel, as in the relaxation, which need not be the lowest order.

```
       N       E                     dE             d eps       ncg     rms          rms(c)
DAV:   1     0.190691111778E+05    0.19069E+05   -0.17273E+05 17080   0.492E+03
DAV:   2     0.701106347587E+04   -0.12058E+05   -0.10710E+05 15344   0.183E+03
DAV:   3     0.154665718280E+04   -0.54644E+04   -0.51011E+04 19136   0.112E+03
DAV:   4    -0.463698302776E+02   -0.15930E+04   -0.14411E+04 24280   0.810E+02
DAV:   5    -0.490678515137E+03   -0.44431E+03   -0.37712E+03 24896   0.565E+02
DAV:   6    -0.653343831193E+03   -0.16267E+03   -0.14686E+03 25336   0.364E+02    0.841E+01
DAV:   7    -0.476659560056E+03    0.17668E+03   -0.71766E+02 24288   0.402E+02    0.458E+01
DAV:   8    -0.476056860394E+03    0.60270E+00   -0.21254E+02 23720   0.220E+02    0.302E+01
DAV:   9    -0.480378005650E+03   -0.43211E+01   -0.10487E+02 25056   0.114E+02    0.236E+01
DAV:  10    -0.483691886586E+03   -0.33139E+01   -0.34340E+01 23136   0.862E+01    0.195E+01
DAV:  11    -0.485306321093E+03   -0.16144E+01   -0.10776E+01 25440   0.337E+01    0.160E+01
DAV:  12    -0.485715880349E+03   -0.40956E+00   -0.36497E+00 22576   0.309E+01    0.825E+00
DAV:  13    -0.485940825489E+03   -0.22495E+00   -0.17006E+00 25152   0.140E+01    0.408E+00
DAV:  14    -0.486001159681E+03   -0.60334E-01   -0.45230E-01 22776   0.101E+01    0.236E+00
DAV:  15    -0.486029222470E+03   -0.28063E-01   -0.24596E-01 25448   0.503E+00    0.189E+00
DAV:  16    -0.486029522538E+03   -0.30007E-03   -0.63004E-02 24936   0.348E+00    0.711E-01
DAV:  17    -0.486027788502E+03    0.17340E-02   -0.24536E-02 25264   0.191E+00    0.391E-01
DAV:  18    -0.486028445609E+03   -0.65711E-03   -0.95435E-03 24792   0.126E+00    0.280E-01
DAV:  19    -0.486028528430E+03   -0.82821E-04   -0.33247E-03 25296   0.559E-01    0.143E-01
DAV:  20    -0.486028764155E+03   -0.23573E-03   -0.10817E-03 20800   0.357E-01    0.155E-01
DAV:  21    -0.486028777453E+03   -0.13298E-04   -0.43813E-04 20736   0.205E-01    0.518E-02
DAV:  22    -0.486028734651E+03    0.42802E-04   -0.16000E-04 16448   0.146E-01    0.451E-02
DAV:  23    -0.486028741540E+03   -0.68889E-05   -0.31167E-05 11072   0.832E-02
   1 F= -.48602874E+03 E0= -.48602874E+03  d E =-.456538E-61  mag=    56.0001
```

This is critic2's table, with the atoms in order of atomic number. Volumes are in bohr³, each of 0.14818 Å³. The last column has the valence electrons in each basin, and the columns cp, ncp and mult, which label the sites, aren't used. Nor are Pop and Lap, the sums of the whole density and its Laplacian, which the cusps spoil.

```
* Integrated atomic properties
# Integrable properties 1 to 4
# Id   cp   ncp   Name  Z   mult     Volume            Pop             Lap          electrons
  1    1    1      O    8   --   7.40717374E+01  9.23672027E+00  1.37103967E-02  7.20305658E+00
  2    2    2      O    8   --   7.47736602E+01  9.24901989E+00  1.13941307E-01  7.22991014E+00
  3    3    3      O    8   --   7.21583736E+01  9.35518705E+00 -3.68553542E-02  7.36079911E+00
  4    4    4      O    8   --   7.16653722E+01  9.39395340E+00  3.35446425E-01  7.36027265E+00
  5    5    5      O    8   --   7.52245820E+01  9.22318216E+00  2.79663777E-01  7.23171990E+00
  6    6    6      O    8   --   7.50688548E+01  9.21247937E+00  5.72562808E-01  7.22839801E+00
  7    7    7      O    8   --   7.44179489E+01  9.20858776E+00  3.70096918E-01  7.20083424E+00
  8    8    8      O    8   --   7.39259251E+01  9.18458087E+00  3.44566779E-01  7.19882290E+00
  9    9    9      O    8   --   7.19145622E+01  9.34628014E+00 -4.52593674E-01  7.35959969E+00
  10   10   10     O    8   --   7.05919967E+01  9.34478930E+00  3.02967138E-01  7.34171847E+00
  11   11   11     O    8   --   7.42249290E+01  9.19521842E+00 -2.26275067E-01  7.19927790E+00
  12   12   12     O    8   --   7.49324147E+01  9.22271658E+00  2.21245864E+00  7.22755051E+00
  13   13   13     O    8   --   7.42892204E+01  9.23642553E+00  1.08771206E-01  7.20400780E+00
  14   14   14     O    8   --   7.41375945E+01  9.18682491E+00  5.59181719E-02  7.20261976E+00
  15   15   15     O    8   --   7.07908348E+01  9.36533389E+00  1.90175999E-01  7.34412642E+00
  16   16   16     O    8   --   7.29965868E+01  9.39017036E+00  1.13838009E+00  7.37621512E+00
  17   17   17     O    8   --   7.44510278E+01  9.21826842E+00 -1.27977208E-01  7.19997887E+00
  18   18   18     O    8   --   7.51430680E+01  9.21442638E+00  1.31468014E+00  7.22964944E+00
  19   19   19     O    8   --   7.39650924E+01  9.24125714E+00 -1.78948436E-02  7.20242518E+00
  20   20   20     O    8   --   7.40159715E+01  9.18121483E+00  3.48334926E-01  7.19801908E+00
  21   21   21     O    8   --   7.21339468E+01  9.36585214E+00 -4.80350254E-02  7.36250818E+00
  22   22   22     O    8   --   7.28268873E+01  9.43136082E+00  2.11205287E-01  7.37571918E+00
  23   23   23     O    8   --   7.63305928E+01  9.27374637E+00  1.25266240E-01  7.26131487E+00
  24   24   24     O    8   --   7.50686318E+01  9.21830390E+00 -1.69758283E-01  7.23181437E+00
  25   25   25     Fe   26  --   5.14135477E+01  2.40068005E+01  5.52603741E-02  1.41128253E+01
  26   26   26     Fe   26  --   5.12739999E+01  2.54310940E+01  6.32838718E-01  1.41124380E+01
  27   27   27     Fe   26  --   5.12953410E+01  2.37685865E+01 -3.91443332E-01  1.41099276E+01
  28   28   28     Fe   26  --   5.10214071E+01  2.56565878E+01 -2.16292042E+00  1.41066533E+01
  29   29   29     Fe   26  --   5.14137226E+01  2.35026976E+01  1.28099774E-01  1.41141225E+01
  30   30   30     Fe   26  --   5.11767864E+01  2.50993496E+01 -7.90478547E-01  1.41111420E+01
  31   31   31     Fe   26  --   5.09075715E+01  2.34305816E+01  1.70505035E-02  1.41068195E+01
  32   32   32     Fe   26  --   5.13565717E+01  2.36680881E+01 -3.40364654E-01  1.41130449E+01
  33   33   33     Ni   28  --   5.67410327E+01  2.57878323E+01  1.39549054E-01  1.66922308E+01
  34   34   34     Ni   28  --   5.65818780E+01  2.60065197E+01 -1.72914716E-01  1.66912877E+01
  35   35   35     Ni   28  --   5.64416802E+01  2.58577746E+01 -2.74045128E-01  1.66905003E+01
  36   36   36     Ni   28  --   5.66824013E+01  2.59644157E+01 -4.56117709E-01  1.66909257E+01
  37   37   37     Ni   28  --   5.66737754E+01  2.63765883E+01 -2.89892286E-01  1.66899972E+01
  38   38   38     Ni   28  --   5.67550754E+01  2.57117729E+01  1.13321212E-01  1.66892313E+01
  39   39   39     Ni   28  --   5.66333998E+01  2.58142665E+01  7.20890670E-02  1.66883556E+01
  40   40   40     Ni   28  --   5.65096613E+01  2.57869092E+01  2.39005694E-01  1.66933948E+01
  41   41   41     Cu   29  --   9.60318766E+01  2.74414525E+01 -3.71783928E-01  1.04071272E+01
  42   42   42     Cu   29  --   9.58286178E+01  2.77377371E+01 -8.02740611E-01  1.04083702E+01
  43   43   43     Cu   29  --   9.56050024E+01  2.74632488E+01 -1.23418509E-01  1.04071762E+01
  44   44   44     Cu   29  --   9.50940610E+01  2.88974493E+01 -7.19274863E-01  1.04062080E+01
  45   45   45     Cu   29  --   9.54549834E+01  2.73450230E+01  6.40223284E-02  1.04077520E+01
  46   46   46     Cu   29  --   9.56854535E+01  2.82064873E+01 -1.23424234E+00  1.04055224E+01
  47   47   47     Cu   29  --   9.63831600E+01  2.78497084E+01  4.93054846E-01  1.04096949E+01
  48   48   48     Cu   29  --   9.60683809E+01  2.79089570E+01 -7.83411315E-01  1.04048964E+01
------------------------------------------------------------------------------------------------
  Sum                            3.39814920E+03  8.47215828E+02 -3.34564598E-11  5.04000002E+02
```

critic2 took 12.9 s, reading the grids included, with 16 threads (AMD EPYC).

The basins hold 504.000 of the cell's 504 valence electrons, and fill 503.55 of its 503.55 Å³. An atom's charge is the valence count that the calculation gives it, less the electrons N in its basin. Its radius is that of a sphere of the basin's volume.

The moments are sums of VASP's spin density in soft-edged spheres round the atoms, as large as can be without overlapping (radii O 0.82 Å, Fe 0.87 Å, Ni 0.90 Å). They miss the spin between the spheres, so they can lie below VASP's projected moments.

| Site | Atoms | Fractional position | Valence | N | Charge (e) | Volume (Å³) | Radius (Å) | Moment in a sphere (μB) |
| --- | --- | --- | --- | --- | --- | --- | --- | --- |
| Fe1 | 1 | 0.034 0.161 0.665 | 16 | 14.113 | +1.887 | 7.62 | 1.22 | +3.93 |
| Fe2 | 1 | 0.717 0.097 0.334 | 16 | 14.112 | +1.888 | 7.60 | 1.22 | +3.94 |
| Fe3 | 1 | 0.785 0.413 0.662 | 16 | 14.110 | +1.890 | 7.60 | 1.22 | +3.94 |
| Fe4 | 1 | 0.536 0.659 0.661 | 16 | 14.107 | +1.893 | 7.56 | 1.22 | +3.94 |
| Fe5 | 1 | 0.218 0.580 0.334 | 16 | 14.114 | +1.886 | 7.62 | 1.22 | +3.93 |
| Fe6 | 1 | 0.286 0.909 0.665 | 16 | 14.111 | +1.889 | 7.58 | 1.22 | +3.94 |
| Fe7 | 1 | 0.961 0.836 0.339 | 16 | 14.107 | +1.893 | 7.54 | 1.22 | +3.94 |
| Fe8 | 1 | 0.344 0.974 0.341 | 16 | 14.113 | +1.887 | 7.61 | 1.22 | +3.94 |
| Cu1 | 1 | 0.816 0.939 0.998 | 11 | 10.407 | +0.593 | 14.23 | 1.50 | +0.08 |
| Cu2 | 1 | 0.932 0.309 0.001 | 11 | 10.408 | +0.592 | 14.20 | 1.50 | +0.08 |
| Cu3 | 1 | 0.564 0.192 0.997 | 11 | 10.407 | +0.593 | 14.17 | 1.50 | +0.09 |
| Cu4 | 1 | 0.682 0.558 0.000 | 11 | 10.406 | +0.594 | 14.09 | 1.50 | +0.08 |
| Cu5 | 1 | 0.317 0.440 0.997 | 11 | 10.408 | +0.592 | 14.14 | 1.50 | +0.09 |
| Cu6 | 1 | 0.437 0.809 0.001 | 11 | 10.405 | +0.595 | 14.18 | 1.50 | +0.07 |
| Cu7 | 1 | 0.065 0.689 0.999 | 11 | 10.410 | +0.590 | 14.28 | 1.51 | +0.07 |
| Cu8 | 1 | 0.185 0.064 0.002 | 11 | 10.405 | +0.595 | 14.24 | 1.50 | +0.08 |
| Ni1 | 1 | 0.095 0.220 0.349 | 18 | 16.692 | +1.308 | 8.41 | 1.26 | +1.70 |
| Ni2 | 1 | 0.654 0.029 0.651 | 18 | 16.691 | +1.309 | 8.38 | 1.26 | +1.70 |
| Ni3 | 1 | 0.469 0.345 0.344 | 18 | 16.691 | +1.309 | 8.36 | 1.26 | +1.70 |
| Ni4 | 1 | 0.844 0.470 0.347 | 18 | 16.691 | +1.309 | 8.40 | 1.26 | +1.70 |
| Ni5 | 1 | 0.404 0.279 0.650 | 18 | 16.690 | +1.310 | 8.40 | 1.26 | +1.70 |
| Ni6 | 1 | 0.595 0.720 0.349 | 18 | 16.689 | +1.311 | 8.41 | 1.26 | +1.70 |
| Ni7 | 1 | 0.154 0.530 0.651 | 18 | 16.688 | +1.312 | 8.39 | 1.26 | +1.70 |
| Ni8 | 1 | 0.905 0.780 0.651 | 18 | 16.693 | +1.307 | 8.37 | 1.26 | +1.70 |
| O1 | 1 | 0.237 0.362 0.773 | 6 | 7.203 | -1.203 | 10.98 | 1.38 | +0.24 |
| O2 | 1 | 0.512 0.889 0.226 | 6 | 7.230 | -1.230 | 11.08 | 1.38 | +0.26 |
| O3 | 1 | 0.820 0.942 0.498 | 6 | 7.361 | -1.361 | 10.69 | 1.37 | +0.27 |
| O4 | 1 | 0.931 0.307 0.502 | 6 | 7.360 | -1.360 | 10.62 | 1.36 | +0.28 |
| O5 | 1 | 0.887 0.008 0.222 | 6 | 7.232 | -1.232 | 11.15 | 1.39 | +0.26 |
| O6 | 1 | 0.863 0.240 0.777 | 6 | 7.228 | -1.228 | 11.12 | 1.38 | +0.27 |
| O7 | 1 | 0.988 0.613 0.775 | 6 | 7.201 | -1.201 | 11.03 | 1.38 | +0.24 |
| O8 | 1 | 0.260 0.136 0.225 | 6 | 7.199 | -1.199 | 10.95 | 1.38 | +0.24 |
| O9 | 1 | 0.564 0.184 0.496 | 6 | 7.360 | -1.360 | 10.66 | 1.37 | +0.27 |
| O10 | 1 | 0.686 0.561 0.504 | 6 | 7.342 | -1.342 | 10.46 | 1.36 | +0.26 |
| O11 | 1 | 0.636 0.262 0.221 | 6 | 7.199 | -1.199 | 11.00 | 1.38 | +0.24 |
| O12 | 1 | 0.613 0.488 0.776 | 6 | 7.228 | -1.228 | 11.10 | 1.38 | +0.27 |
| O13 | 1 | 0.738 0.863 0.774 | 6 | 7.204 | -1.204 | 11.01 | 1.38 | +0.23 |
| O14 | 1 | 0.010 0.386 0.225 | 6 | 7.203 | -1.203 | 10.99 | 1.38 | +0.24 |
| O15 | 1 | 0.313 0.445 0.499 | 6 | 7.344 | -1.344 | 10.49 | 1.36 | +0.26 |
| O16 | 1 | 0.432 0.811 0.500 | 6 | 7.376 | -1.376 | 10.82 | 1.37 | +0.28 |
| O17 | 1 | 0.387 0.513 0.221 | 6 | 7.200 | -1.200 | 11.03 | 1.38 | +0.24 |
| O18 | 1 | 0.366 0.738 0.777 | 6 | 7.230 | -1.230 | 11.14 | 1.39 | +0.26 |
| O19 | 1 | 0.487 0.113 0.774 | 6 | 7.202 | -1.202 | 10.96 | 1.38 | +0.24 |
| O20 | 1 | 0.760 0.636 0.224 | 6 | 7.198 | -1.198 | 10.97 | 1.38 | +0.25 |
| O21 | 1 | 0.067 0.693 0.498 | 6 | 7.362 | -1.362 | 10.69 | 1.37 | +0.26 |
| O22 | 1 | 0.187 0.057 0.500 | 6 | 7.376 | -1.376 | 10.79 | 1.37 | +0.28 |
| O23 | 1 | 0.138 0.762 0.225 | 6 | 7.261 | -1.261 | 11.31 | 1.39 | +0.27 |
| O24 | 1 | 0.115 0.991 0.777 | 6 | 7.232 | -1.232 | 11.12 | 1.38 | +0.26 |

For an error bar the charges were found again in r²SCAN+U with lighter settings: 500 eV, a 1×1×1 mesh, a grid of 120×120×128 points and no rVV10.

```
* Integrated atomic properties
# Integrable properties 1 to 4
# Id   cp   ncp   Name  Z   mult     Volume            Pop             Lap          electrons
  1    1    1      O    8   --   7.40644353E+01  9.17432213E+00  3.26021036E-01  7.20148733E+00
  2    2    2      O    8   --   7.47478570E+01  9.21403748E+00  7.89100263E-02  7.22800949E+00
  3    3    3      O    8   --   7.22580451E+01  9.34122164E+00  1.69183588E-01  7.36551967E+00
  4    4    4      O    8   --   7.17577507E+01  9.35714569E+00 -9.40587178E-01  7.36459109E+00
  5    5    5      O    8   --   7.52097522E+01  9.20840945E+00 -2.19310377E-01  7.23020440E+00
  6    6    6      O    8   --   7.50445937E+01  9.19774797E+00  8.32812692E-02  7.22650319E+00
  7    7    7      O    8   --   7.44051598E+01  9.16714168E+00  6.41566713E-01  7.19881086E+00
  8    8    8      O    8   --   7.39120205E+01  9.18443391E+00  2.11470798E-01  7.19699864E+00
  9    9    9      O    8   --   7.20127319E+01  9.34031269E+00  5.01263789E-02  7.36456900E+00
  10   10   10     O    8   --   7.06801445E+01  9.31486031E+00 -1.93432144E+00  7.34654413E+00
  11   11   11     O    8   --   7.42142396E+01  9.18057257E+00 -6.00952204E-01  7.19685064E+00
  12   12   12     O    8   --   7.49017092E+01  9.19044230E+00  7.28254051E-01  7.22549588E+00
  13   13   13     O    8   --   7.42869161E+01  9.17556950E+00  7.17665617E-01  7.20287412E+00
  14   14   14     O    8   --   7.41210295E+01  9.19815675E+00  1.74831208E+00  7.20076681E+00
  15   15   15     O    8   --   7.08757925E+01  9.32155333E+00  6.73563056E-01  7.34863718E+00
  16   16   16     O    8   --   7.31077525E+01  9.40576882E+00  7.48564290E-01  7.38195657E+00
  17   17   17     O    8   --   7.44425598E+01  9.16667907E+00 -5.59209455E-01  7.19757732E+00
  18   18   18     O    8   --   7.51257733E+01  9.20462993E+00 -5.02386852E-02  7.22809702E+00
  19   19   19     O    8   --   7.39468789E+01  9.17416106E+00  1.27659695E-01  7.20051101E+00
  20   20   20     O    8   --   7.40078084E+01  9.17389610E+00  1.08035099E+00  7.19628582E+00
  21   21   21     O    8   --   7.22274700E+01  9.38052663E+00  1.73175808E-01  7.36703838E+00
  22   22   22     O    8   --   7.29377194E+01  9.37352155E+00  1.05090697E+00  7.38162763E+00
  23   23   23     O    8   --   7.63080301E+01  9.22955152E+00  1.04566655E-01  7.26002844E+00
  24   24   24     O    8   --   7.50574204E+01  9.22045804E+00  9.60861718E-01  7.23080308E+00
  25   25   25     Fe   26  --   5.13932567E+01  2.48270201E+01 -1.43153207E+00  1.41130887E+01
  26   26   26     Fe   26  --   5.12266419E+01  2.38089377E+01  3.95302425E-01  1.41108514E+01
  27   27   27     Fe   26  --   5.12783518E+01  2.31773532E+01 -1.21554305E-01  1.41104286E+01
  28   28   28     Fe   26  --   5.09949841E+01  2.31633793E+01  1.71552422E-02  1.41062458E+01
  29   29   29     Fe   26  --   5.13702649E+01  2.38034682E+01 -3.10820508E-01  1.41128348E+01
  30   30   30     Fe   26  --   5.11625651E+01  2.57836695E+01 -2.38289161E+00  1.41115498E+01
  31   31   31     Fe   26  --   5.08603760E+01  2.37631437E+01 -5.40879157E-01  1.41048868E+01
  32   32   32     Fe   26  --   5.13194321E+01  2.32634429E+01  4.16852441E-02  1.41136256E+01
  33   33   33     Ni   28  --   5.66921835E+01  2.53885662E+01 -5.38827462E-01  1.66915328E+01
  34   34   34     Ni   28  --   5.65354097E+01  2.54806506E+01 -5.12485465E-01  1.66902028E+01
  35   35   35     Ni   28  --   5.63871185E+01  2.61424602E+01 -2.80494574E-01  1.66881291E+01
  36   36   36     Ni   28  --   5.66407479E+01  2.56051742E+01 -5.09210927E-01  1.66902305E+01
  37   37   37     Ni   28  --   5.66329480E+01  2.55865598E+01 -4.53834218E-01  1.66889543E+01
  38   38   38     Ni   28  --   5.67099270E+01  2.54059570E+01 -1.51174406E-01  1.66884808E+01
  39   39   39     Ni   28  --   5.65894068E+01  2.54086523E+01 -5.17847795E-01  1.66873296E+01
  40   40   40     Ni   28  --   5.64551386E+01  2.53889172E+01 -5.70695307E-01  1.66920838E+01
  41   41   41     Cu   29  --   9.60457087E+01  2.82851005E+01 -2.48511654E+00  1.04064883E+01
  42   42   42     Cu   29  --   9.58536236E+01  3.21721045E+01  2.31951244E+00  1.04090668E+01
  43   43   43     Cu   29  --   9.56133236E+01  2.77697639E+01 -2.36299232E+00  1.04078203E+01
  44   44   44     Cu   29  --   9.51262519E+01  3.45317682E+01  8.49045027E+00  1.04074934E+01
  45   45   45     Cu   29  --   9.54320538E+01  2.80623115E+01 -1.97591345E-01  1.04070737E+01
  46   46   46     Cu   29  --   9.57051435E+01  2.78335326E+01 -1.82705606E+00  1.04059322E+01
  47   47   47     Cu   29  --   9.64015618E+01  2.90308335E+01  1.87052764E+00  1.04092665E+01
  48   48   48     Cu   29  --   9.60691897E+01  2.75113684E+01 -3.30945059E+00  1.04046404E+01
------------------------------------------------------------------------------------------------
  Sum                            3.39814920E+03  8.53089255E+02  3.78714837E-11  5.04000024E+02
```

critic2 took 9.1 s, reading the grids included, with 16 threads (AMD EPYC).

Then they were found with those settings in the hybrid HSE06, with no U.

```
       N       E                     dE             d eps       ncg     rms          rms(c)
DAV:   1    -0.401272305318E+03   -0.40127E+03   -0.53216E+00  2048   0.426E+01    0.348E+00
DAV:   2    -0.401405050742E+03   -0.13275E+00   -0.33130E+00  2176   0.214E+01    0.476E+00
DAV:   3    -0.401430811532E+03   -0.25761E-01   -0.40213E-01  2304   0.766E+00    0.415E+00
DAV:   4    -0.401434325641E+03   -0.35141E-02   -0.15781E-01  1952   0.319E+00    0.243E+00
DAV:   5    -0.401433075612E+03    0.12500E-02   -0.38633E-02  1888   0.161E+00    0.190E+00
DAV:   6    -0.401432234116E+03    0.84150E-03   -0.13323E-02  1600   0.124E+00    0.129E+00
DAV:   7    -0.401431351506E+03    0.88261E-03   -0.36184E-03   960   0.748E-01    0.983E-01
DAV:   8    -0.401430697709E+03    0.65380E-03   -0.13344E-03   816   0.534E-01    0.714E-01
DAV:   9    -0.401430342341E+03    0.35537E-03   -0.12340E-03   720   0.505E-01    0.527E-01
DAV:  10    -0.401430142600E+03    0.19974E-03   -0.82074E-04   672   0.550E-01    0.393E-01
DAV:  11    -0.401430084285E+03    0.58314E-04   -0.10064E-03   624   0.404E-01    0.283E-01
DAV:  12    -0.401430074581E+03    0.97045E-05   -0.77588E-04   624   0.569E-01    0.210E-01
DAV:  13    -0.401430101913E+03   -0.27332E-04   -0.71904E-04   576   0.363E-01    0.152E-01
DAV:  14    -0.401430142980E+03   -0.41068E-04   -0.64255E-04   576   0.496E-01
   1 F= -.40143014E+03 E0= -.40143014E+03  d E =-.189276E-19  mag=    56.0000
```

```
* Integrated atomic properties
# Integrable properties 1 to 4
# Id   cp   ncp   Name  Z   mult     Volume            Pop             Lap          electrons
  1    1    1      O    8   --   7.42210901E+01  9.17398643E+00  2.84659771E-01  7.20094553E+00
  2    2    2      O    8   --   7.48833900E+01  9.21274173E+00  8.89406029E-02  7.22665843E+00
  3    3    3      O    8   --   7.21310804E+01  9.34198201E+00  1.86205550E-01  7.36558079E+00
  4    4    4      O    8   --   7.16293383E+01  9.35742888E+00 -8.01020873E-01  7.36419259E+00
  5    5    5      O    8   --   7.53838363E+01  9.20753666E+00 -2.38782634E-01  7.22934728E+00
  6    6    6      O    8   --   7.52116830E+01  9.19648070E+00  3.12074623E-01  7.22517126E+00
  7    7    7      O    8   --   7.45667500E+01  9.16684695E+00  5.68171902E-01  7.19829099E+00
  8    8    8      O    8   --   7.40581186E+01  9.18341432E+00  2.37977660E-01  7.19570133E+00
  9    9    9      O    8   --   7.18784273E+01  9.34066212E+00  1.16935957E-01  7.36426498E+00
  10   10   10     O    8   --   7.05758730E+01  9.31566962E+00 -1.76264259E+00  7.34659950E+00
  11   11   11     O    8   --   7.43987346E+01  9.18047577E+00 -6.44201176E-01  7.19645651E+00
  12   12   12     O    8   --   7.50706363E+01  9.18920512E+00  1.13747428E+00  7.22423119E+00
  13   13   13     O    8   --   7.44493878E+01  9.17559181E+00  6.01669587E-01  7.20263841E+00
  14   14   14     O    8   --   7.42854554E+01  9.19777671E+00  1.78574560E+00  7.20021353E+00
  15   15   15     O    8   --   7.07732705E+01  9.32275575E+00  7.03334931E-01  7.34902459E+00
  16   16   16     O    8   --   7.29495366E+01  9.40576952E+00  7.02278831E-01  7.38136492E+00
  17   17   17     O    8   --   7.46408674E+01  9.16689883E+00 -5.21231649E-01  7.19758751E+00
  18   18   18     O    8   --   7.52929804E+01  9.20342652E+00  2.39057585E-02  7.22683923E+00
  19   19   19     O    8   --   7.41048014E+01  9.17399494E+00  1.27965959E-01  7.20001183E+00
  20   20   20     O    8   --   7.41660592E+01  9.17324781E+00  1.21631065E+00  7.19520383E+00
  21   21   21     O    8   --   7.21041648E+01  9.38154289E+00  1.92073834E-01  7.36737728E+00
  22   22   22     O    8   --   7.27779750E+01  9.37331346E+00  1.02044866E+00  7.38082023E+00
  23   23   23     O    8   --   7.64584304E+01  9.22857422E+00  3.30017174E-01  7.25913933E+00
  24   24   24     O    8   --   7.52242419E+01  9.21899427E+00  8.29962998E-01  7.22930852E+00
  25   25   25     Fe   26  --   5.15855555E+01  2.48231438E+01 -1.42140896E+00  1.41092595E+01
  26   26   26     Fe   26  --   5.14376608E+01  2.38069270E+01  3.79467055E-01  1.41087118E+01
  27   27   27     Fe   26  --   5.14672937E+01  2.31735899E+01 -1.28365347E-01  1.41067045E+01
  28   28   28     Fe   26  --   5.11831013E+01  2.31598032E+01  6.73589583E-03  1.41026754E+01
  29   29   29     Fe   26  --   5.15865665E+01  2.38021468E+01 -3.18962758E-01  1.41114601E+01
  30   30   30     Fe   26  --   5.13590693E+01  2.57801156E+01 -2.36082917E+00  1.41080706E+01
  31   31   31     Fe   26  --   5.10634246E+01  2.37608584E+01 -5.75309092E-01  1.41025496E+01
  32   32   32     Fe   26  --   5.15092809E+01  2.32596225E+01  6.41214065E-02  1.41096085E+01
  33   33   33     Ni   28  --   5.68305742E+01  2.53904882E+01 -5.58012467E-01  1.66935000E+01
  34   34   34     Ni   28  --   5.66831938E+01  2.54831285E+01 -5.13483996E-01  1.66926677E+01
  35   35   35     Ni   28  --   5.65376482E+01  2.61447991E+01 -2.64136937E-01  1.66906653E+01
  36   36   36     Ni   28  --   5.67810499E+01  2.56066639E+01 -4.80551651E-01  1.66922813E+01
  37   37   37     Ni   28  --   5.67710210E+01  2.55884691E+01 -4.44591491E-01  1.66909535E+01
  38   38   38     Ni   28  --   5.68469554E+01  2.54075367E+01 -1.35549293E-01  1.66902826E+01
  39   39   39     Ni   28  --   5.67306829E+01  2.54107047E+01 -5.26273006E-01  1.66895314E+01
  40   40   40     Ni   28  --   5.66015235E+01  2.53913542E+01 -5.65818569E-01  1.66946532E+01
  41   41   41     Cu   29  --   9.54988475E+01  2.82870983E+01 -2.42114668E+00  1.04090791E+01
  42   42   42     Cu   29  --   9.53066034E+01  3.21736920E+01  1.87890323E+00  1.04117549E+01
  43   43   43     Cu   29  --   9.51224389E+01  2.77722778E+01 -2.27774077E+00  1.04112117E+01
  44   44   44     Cu   29  --   9.45975734E+01  3.45335942E+01  7.73696342E+00  1.04103852E+01
  45   45   45     Cu   29  --   9.49541508E+01  2.80649596E+01 -1.43922358E-01  1.04106516E+01
  46   46   46     Cu   29  --   9.51260290E+01  2.78347586E+01 -1.89063930E+00  1.04078280E+01
  47   47   47     Cu   29  --   9.58160655E+01  2.90319918E+01  1.78211511E+00  1.04113699E+01
  48   48   48     Cu   29  --   9.55167609E+01  2.75128703E+01 -3.31983968E+00  1.04071991E+01
------------------------------------------------------------------------------------------------
  Sum                            3.39814920E+03  8.53088912E+02  1.10897957E-11  5.04000024E+02
```

The error bar is the root of the sum of the squares of the two changes in each element's mean. It covers the settings and the choice between these two functionals, and not the choice of how to divide space.

| Element | First run (e) | Lighter settings (e) | HSE06 (e) | ± |
| --- | --- | --- | --- | --- |
| Fe | +1.889 | +1.890 | +1.893 | 0.003 |
| Cu | +0.593 | +0.593 | +0.590 | 0.003 |
| Ni | +1.309 | +1.310 | +1.308 | 0.002 |
| O | -1.264 | -1.264 | -1.264 | 0.001 |

Hirshfeld's rule divides space otherwise. It shares the density at each point among the atoms in proportion to their free, neutral densities, and usually gives smaller charges. Here it was applied to the smooth valence density of the first run.

```
* Integrated atomic properties
# Integrable properties 1 to 4
# Id   cp   ncp   Name  Z   mult     Volume            Pop             Lap          electrons
  1    1    1      O    8   --   4.83037111E+01  8.33955075E+00 -2.04126278E+00  6.30986055E+00
  2    2    2      O    8   --   4.82474294E+01  8.32970194E+00 -2.11653306E+00  6.31437154E+00
  3    3    3      O    8   --   4.51209916E+01  8.28997049E+00 -2.63459163E+00  6.30246245E+00
  4    4    4      O    8   --   4.47832844E+01  8.32332597E+00 -2.64180018E+00  6.29672867E+00
  5    5    5      O    8   --   4.85009400E+01  8.30476410E+00 -2.11877627E+00  6.31702989E+00
  6    6    6      O    8   --   4.83935019E+01  8.29453131E+00 -2.11341502E+00  6.31425672E+00
  7    7    7      O    8   --   4.84625955E+01  8.31244226E+00 -2.03627708E+00  6.30858563E+00
  8    8    8      O    8   --   4.82249255E+01  8.28877656E+00 -2.02980594E+00  6.30700131E+00
  9    9    9      O    8   --   4.49323620E+01  8.27819001E+00 -2.63134169E+00  6.29851706E+00
  10   10   10     O    8   --   4.44262190E+01  8.28446267E+00 -2.59640258E+00  6.28876951E+00
  11   11   11     O    8   --   4.83810107E+01  8.29996711E+00 -2.02719058E+00  6.30802605E+00
  12   12   12     O    8   --   4.83145385E+01  8.30419293E+00 -2.10950756E+00  6.31289740E+00
  13   13   13     O    8   --   4.83944826E+01  8.33895392E+00 -2.03731832E+00  6.31043055E+00
  14   14   14     O    8   --   4.82431177E+01  8.28793786E+00 -2.03573490E+00  6.30776584E+00
  15   15   15     O    8   --   4.45392353E+01  8.30561461E+00 -2.59685717E+00  6.29173251E+00
  16   16   16     O    8   --   4.53828672E+01  8.31565780E+00 -2.66918375E+00  6.30834832E+00
  17   17   17     O    8   --   4.85049545E+01  8.32341748E+00 -2.03360877E+00  6.30908648E+00
  18   18   18     O    8   --   4.83996936E+01  8.29558165E+00 -2.10925687E+00  6.31461657E+00
  19   19   19     O    8   --   4.83026795E+01  8.34587901E+00 -2.03541966E+00  6.31096363E+00
  20   20   20     O    8   --   4.82766519E+01  8.28544074E+00 -2.02514044E+00  6.30629518E+00
  21   21   21     O    8   --   4.51093103E+01  8.29970951E+00 -2.63442919E+00  6.30325497E+00
  22   22   22     O    8   --   4.52898927E+01  8.35625527E+00 -2.67098392E+00  6.30731692E+00
  23   23   23     O    8   --   4.86977310E+01  8.33526358E+00 -2.20325184E+00  6.32625402E+00
  24   24   24     O    8   --   4.83247543E+01  8.29731794E+00 -2.11401499E+00  6.31469994E+00
  25   25   25     Fe   26  --   9.15197390E+01  2.54264246E+01  3.52930626E+00  1.55200655E+01
  26   26   26     Fe   26  --   9.13516355E+01  2.68542690E+01  3.51817273E+00  1.55232114E+01
  27   27   27     Fe   26  --   9.11257080E+01  2.51858508E+01  3.54167029E+00  1.55150866E+01
  28   28   28     Fe   26  --   9.07223349E+01  2.70790068E+01  3.53173447E+00  1.55169823E+01
  29   29   29     Fe   26  --   9.16532027E+01  2.49256322E+01  3.54405914E+00  1.55247129E+01
  30   30   30     Fe   26  --   9.15161058E+01  2.65267601E+01  3.52258158E+00  1.55259962E+01
  31   31   31     Fe   26  --   9.11013004E+01  2.48622381E+01  3.55007549E+00  1.55261067E+01
  32   32   32     Fe   26  --   9.10958146E+01  2.50857019E+01  3.53223329E+00  1.55185321E+01
  33   33   33     Ni   28  --   8.61802958E+01  2.68666073E+01  2.54564297E+00  1.77595275E+01
  34   34   34     Ni   28  --   8.64277630E+01  2.70950245E+01  2.55882826E+00  1.77680929E+01
  35   35   35     Ni   28  --   8.62504931E+01  2.69467632E+01  2.56865117E+00  1.77678144E+01
  36   36   36     Ni   28  --   8.61414973E+01  2.70436710E+01  2.56096980E+00  1.77587111E+01
  37   37   37     Ni   28  --   8.62386002E+01  2.74595493E+01  2.55874622E+00  1.77613938E+01
  38   38   38     Ni   28  --   8.63080910E+01  2.67921422E+01  2.56003975E+00  1.77581363E+01
  39   39   39     Ni   28  --   8.63458069E+01  2.68994339E+01  2.56768446E+00  1.77619982E+01
  40   40   40     Ni   28  --   8.60735754E+01  2.68721061E+01  2.55588414E+00  1.77670443E+01
  41   41   41     Cu   29  --   1.05857303E+02  2.78183147E+01  6.95520049E-01  1.07930530E+01
  42   42   42     Cu   29  --   1.05544589E+02  2.81123552E+01  6.85656826E-01  1.07921449E+01
  43   43   43     Cu   29  --   1.05306637E+02  2.78400566E+01  7.02965542E-01  1.07930322E+01
  44   44   44     Cu   29  --   1.05012699E+02  2.92736886E+01  6.87349276E-01  1.07915244E+01
  45   45   45     Cu   29  --   1.05242455E+02  2.77217668E+01  7.07404515E-01  1.07934687E+01
  46   46   46     Cu   29  --   1.05561696E+02  2.85819458E+01  6.74884627E-01  1.07902247E+01
  47   47   47     Cu   29  --   1.06183534E+02  2.82242886E+01  6.79756943E-01  1.07934122E+01
  48   48   48     Cu   29  --   1.05831443E+02  2.82853253E+01  6.82286383E-01  1.07904580E+01
------------------------------------------------------------------------------------------------
  Sum                            3.39814920E+03  8.47215828E+02  3.15915627E-10  5.04000002E+02
```

critic2 took 27.8 s, reading the grids included, with 16 threads (AMD EPYC).

| Element | Valence | Mean N | Hirshfeld charge (e) | Bader charge (e) |
| --- | --- | --- | --- | --- |
| Fe | 16 | 15.521 | +0.479 | +1.889 |
| Cu | 11 | 10.792 | +0.208 | +0.593 |
| Ni | 18 | 17.763 | +0.237 | +1.309 |
| O | 6 | 6.308 | -0.308 | -1.264 |

The nominal charges are oxidation states that were assumed with the composition, and not calculated, so they need not be this structure's. Against them the mean Bader charges are Fe +1.89 for +2 (94%), Cu +0.59 for +2 (30%), Ni +1.31 for +2 (65%) and O -1.26 for -2 (63%).

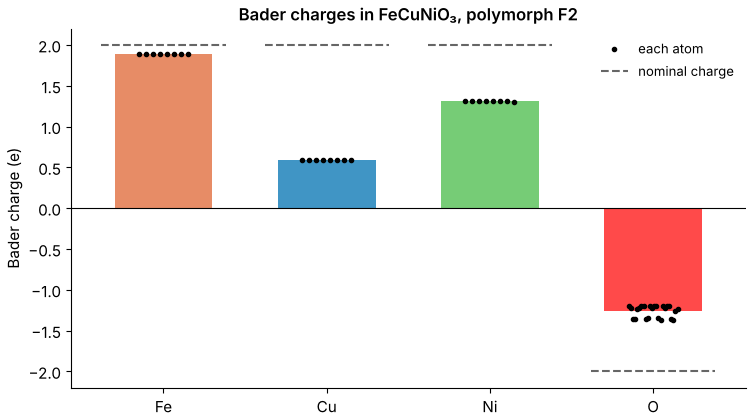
Ordering F2-9 (P1). The Bader charge of each atom (dots) and each element's mean (bars), with the assumed nominal charges (dashed).

Neighbours are pairs with no third atom in the sphere that they span, and within 1.2 times either atom's nearest distance, with each distance scaled by the two covalent radii. A contact with under a fifth of the density of the densest one between the same elements is left out, as is one whose line dips twice. Along each pair's straight line the density of all electrons was interpolated, and its least value found. That lies close to the bond critical point of an unbent bond. It is low where closed shells touch, and higher where electrons are shared. Its place divides the distance into two radii.

| Pair | Distance (Å) | In the cell | Least density (e/Å³) | First radius (Å) | Second radius (Å) |
| --- | --- | --- | --- | --- | --- |
| Cu8–O8 | 1.814 | 1 | 0.856 | 0.89 | 0.93 |
| Cu2–O14 | 1.817 | 1 | 0.849 | 0.89 | 0.93 |
| Cu4–O20 | 1.817 | 1 | 0.849 | 0.89 | 0.93 |
| Cu1–O13 | 1.818 | 1 | 0.848 | 0.89 | 0.93 |
| Cu3–O11 | 1.818 | 1 | 0.847 | 0.89 | 0.93 |
| Cu7–O7 | 1.818 | 1 | 0.848 | 0.89 | 0.93 |
| Cu3–O19 | 1.819 | 1 | 0.845 | 0.89 | 0.93 |
| Cu5–O17 | 1.820 | 1 | 0.842 | 0.89 | 0.93 |
| Cu5–O1 | 1.822 | 1 | 0.838 | 0.89 | 0.93 |
| Cu6–O2 | 1.824 | 1 | 0.829 | 0.89 | 0.93 |
| Cu6–O18 | 1.824 | 1 | 0.829 | 0.89 | 0.93 |
| Cu8–O24 | 1.824 | 1 | 0.827 | 0.89 | 0.93 |
| Cu2–O6 | 1.825 | 1 | 0.825 | 0.89 | 0.93 |
| Cu4–O12 | 1.827 | 1 | 0.821 | 0.90 | 0.93 |
| Cu1–O5 | 1.828 | 1 | 0.821 | 0.90 | 0.93 |
| Cu7–O23 | 1.837 | 1 | 0.799 | 0.90 | 0.94 |
| Fe7–O20 | 1.915 | 1 | 0.760 | 0.96 | 0.96 |
| Fe2–O11 | 1.919 | 1 | 0.755 | 0.96 | 0.96 |
| Fe8–O8 | 1.922 | 1 | 0.749 | 0.96 | 0.96 |
| Fe5–O14 | 1.923 | 1 | 0.746 | 0.96 | 0.96 |
| Fe5–O17 | 1.925 | 1 | 0.742 | 0.96 | 0.96 |
| Fe1–O1 | 1.928 | 1 | 0.739 | 0.96 | 0.96 |
| Fe3–O7 | 1.928 | 1 | 0.738 | 0.96 | 0.96 |
| Fe6–O19 | 1.930 | 1 | 0.735 | 0.96 | 0.96 |
| Fe4–O13 | 1.935 | 1 | 0.726 | 0.95 | 0.99 |
| Fe6–O18 | 1.953 | 1 | 0.682 | 0.96 | 1.00 |
| Fe1–O6 | 1.955 | 1 | 0.681 | 0.96 | 1.00 |
| Fe1–O24 | 1.958 | 1 | 0.673 | 0.96 | 1.00 |
| Fe3–O12 | 1.960 | 1 | 0.672 | 0.96 | 1.00 |
| Fe6–O24 | 1.960 | 1 | 0.670 | 0.96 | 1.00 |
| Fe8–O2 | 1.963 | 1 | 0.668 | 0.96 | 1.00 |
| Fe2–O5 | 1.965 | 1 | 0.664 | 0.96 | 1.00 |
| Fe4–O12 | 1.965 | 1 | 0.664 | 0.96 | 1.00 |
| Fe2–O2 | 1.970 | 1 | 0.654 | 0.97 | 1.00 |
| Fe7–O5 | 1.973 | 1 | 0.650 | 0.97 | 1.01 |
| Fe3–O6 | 1.974 | 1 | 0.649 | 0.97 | 1.01 |
| Fe4–O18 | 1.974 | 1 | 0.648 | 0.97 | 1.01 |
| Fe8–O23 | 1.996 | 1 | 0.610 | 0.98 | 1.02 |
| Fe7–O23 | 2.000 | 1 | 0.605 | 0.98 | 1.02 |
| Fe5–O23 | 2.013 | 1 | 0.583 | 0.99 | 1.03 |
| Fe5–O15 | 2.076 | 1 | 0.500 | 1.02 | 1.06 |
| Fe7–O3 | 2.095 | 1 | 0.478 | 1.03 | 1.07 |
| Fe7–O21 | 2.107 | 1 | 0.464 | 1.03 | 1.07 |
| Fe8–O9 | 2.107 | 1 | 0.466 | 1.03 | 1.07 |
| Fe2–O4 | 2.108 | 1 | 0.461 | 1.03 | 1.08 |
| Fe4–O10 | 2.114 | 1 | 0.459 | 1.04 | 1.08 |
| Fe3–O10 | 2.117 | 1 | 0.455 | 1.04 | 1.08 |
| Fe3–O4 | 2.139 | 1 | 0.430 | 1.05 | 1.09 |
| Fe1–O4 | 2.140 | 1 | 0.429 | 1.05 | 1.09 |
| Fe1–O3 | 2.144 | 1 | 0.425 | 1.05 | 1.09 |
| Fe8–O22 | 2.144 | 1 | 0.424 | 1.05 | 1.09 |
| Fe6–O16 | 2.150 | 1 | 0.418 | 1.05 | 1.10 |
| Fe2–O9 | 2.151 | 1 | 0.419 | 1.05 | 1.10 |
| Fe4–O15 | 2.151 | 1 | 0.420 | 1.05 | 1.10 |
| Fe6–O21 | 2.151 | 1 | 0.418 | 1.05 | 1.10 |
| Fe6–O22 | 2.159 | 1 | 0.409 | 1.06 | 1.10 |
| Fe4–O16 | 2.166 | 1 | 0.403 | 1.06 | 1.10 |
| Fe7–O22 | 2.189 | 1 | 0.382 | 1.07 | 1.12 |
| Fe5–O16 | 2.190 | 1 | 0.380 | 1.07 | 1.12 |
| Fe8–O16 | 2.200 | 1 | 0.373 | 1.08 | 1.12 |
| Fe2–O3 | 2.203 | 1 | 0.372 | 1.08 | 1.12 |
| Fe5–O21 | 2.205 | 1 | 0.370 | 1.08 | 1.12 |
| Fe1–O22 | 2.209 | 1 | 0.363 | 1.08 | 1.13 |
| Fe3–O9 | 2.210 | 1 | 0.361 | 1.08 | 1.13 |
| Ni4–O14 | 1.990 | 1 | 0.545 | 0.96 | 1.03 |
| Ni1–O8 | 1.991 | 1 | 0.544 | 0.96 | 1.04 |
| Ni2–O13 | 1.992 | 1 | 0.544 | 0.96 | 1.04 |
| Ni6–O17 | 1.992 | 1 | 0.544 | 0.96 | 1.04 |
| Ni4–O20 | 1.994 | 1 | 0.540 | 0.96 | 1.04 |
| Ni5–O1 | 1.995 | 1 | 0.540 | 0.96 | 1.04 |
| Ni5–O19 | 1.996 | 1 | 0.540 | 0.96 | 1.04 |
| Ni1–O14 | 1.997 | 1 | 0.538 | 0.96 | 1.04 |
| Ni7–O7 | 1.997 | 1 | 0.537 | 0.96 | 1.04 |
| Ni7–O1 | 1.997 | 1 | 0.536 | 0.96 | 1.04 |
| Ni2–O19 | 1.998 | 1 | 0.536 | 0.96 | 1.04 |
| Ni3–O8 | 1.998 | 1 | 0.533 | 0.96 | 1.04 |
| Ni3–O11 | 1.998 | 1 | 0.533 | 0.96 | 1.04 |
| Ni4–O11 | 1.998 | 1 | 0.535 | 0.96 | 1.04 |
| Ni6–O20 | 1.998 | 1 | 0.535 | 0.96 | 1.04 |
| Ni8–O13 | 1.998 | 1 | 0.536 | 0.96 | 1.04 |
| Ni8–O7 | 2.001 | 1 | 0.531 | 0.96 | 1.04 |
| Ni3–O17 | 2.003 | 1 | 0.529 | 0.96 | 1.04 |
| Ni5–O12 | 2.010 | 1 | 0.514 | 0.96 | 1.05 |
| Ni6–O2 | 2.012 | 1 | 0.510 | 0.97 | 1.05 |
| Ni2–O6 | 2.015 | 1 | 0.507 | 0.97 | 1.05 |
| Ni7–O18 | 2.015 | 1 | 0.507 | 0.97 | 1.05 |
| Ni1–O5 | 2.018 | 1 | 0.505 | 0.97 | 1.05 |
| Ni8–O24 | 2.018 | 1 | 0.503 | 0.97 | 1.05 |
| Ni2–O9 | 2.121 | 1 | 0.390 | 1.02 | 1.10 |
| Ni8–O10 | 2.123 | 1 | 0.390 | 1.02 | 1.10 |
| Ni7–O15 | 2.124 | 1 | 0.388 | 1.02 | 1.10 |
| Ni3–O10 | 2.127 | 1 | 0.382 | 1.02 | 1.11 |
| Ni5–O22 | 2.132 | 1 | 0.379 | 1.02 | 1.11 |
| Ni2–O16 | 2.141 | 1 | 0.372 | 1.03 | 1.11 |
| Ni3–O15 | 2.147 | 1 | 0.368 | 1.03 | 1.12 |
| Ni8–O21 | 2.148 | 1 | 0.367 | 1.03 | 1.12 |
| Ni1–O15 | 2.149 | 1 | 0.366 | 1.01 | 1.14 |
| Ni3–O9 | 2.151 | 1 | 0.363 | 1.03 | 1.12 |
| Ni6–O10 | 2.151 | 1 | 0.361 | 1.01 | 1.14 |
| Ni8–O3 | 2.151 | 1 | 0.364 | 1.03 | 1.12 |
| Ni1–O22 | 2.152 | 1 | 0.361 | 1.03 | 1.12 |
| Ni6–O16 | 2.152 | 1 | 0.361 | 1.03 | 1.12 |
| Ni7–O21 | 2.152 | 1 | 0.360 | 1.03 | 1.12 |
| Ni1–O4 | 2.160 | 1 | 0.354 | 1.04 | 1.12 |
| Ni4–O10 | 2.160 | 1 | 0.353 | 1.02 | 1.14 |
| Ni5–O9 | 2.160 | 1 | 0.354 | 1.02 | 1.14 |
| Ni4–O4 | 2.164 | 1 | 0.350 | 1.04 | 1.13 |
| Ni4–O21 | 2.164 | 1 | 0.353 | 1.02 | 1.15 |
| Ni7–O4 | 2.164 | 1 | 0.350 | 1.02 | 1.15 |
| Ni5–O15 | 2.166 | 1 | 0.348 | 1.02 | 1.15 |
| Ni6–O3 | 2.168 | 1 | 0.349 | 1.02 | 1.15 |
| Ni2–O3 | 2.172 | 1 | 0.343 | 1.02 | 1.15 |
| Cu4–Cu5 | 2.893 | 1 | 0.135 | 1.45 | 1.45 |
| Cu3–Cu4 | 2.899 | 1 | 0.133 | 1.45 | 1.45 |
| Cu5–Cu6 | 2.916 | 1 | 0.130 | 1.46 | 1.46 |
| Ni1–Ni5 | 2.994 | 1 | 0.126 | 1.50 | 1.50 |
| Ni2–Ni6 | 2.999 | 1 | 0.124 | 1.50 | 1.50 |
| Ni1–Ni7 | 3.006 | 1 | 0.126 | 1.50 | 1.50 |
| Ni6–Ni8 | 3.007 | 1 | 0.127 | 1.50 | 1.50 |
| Ni4–Ni8 | 3.012 | 1 | 0.126 | 1.51 | 1.51 |
| Ni4–Ni7 | 3.012 | 1 | 0.122 | 1.51 | 1.51 |
| Ni3–Ni5 | 3.031 | 1 | 0.124 | 1.52 | 1.52 |

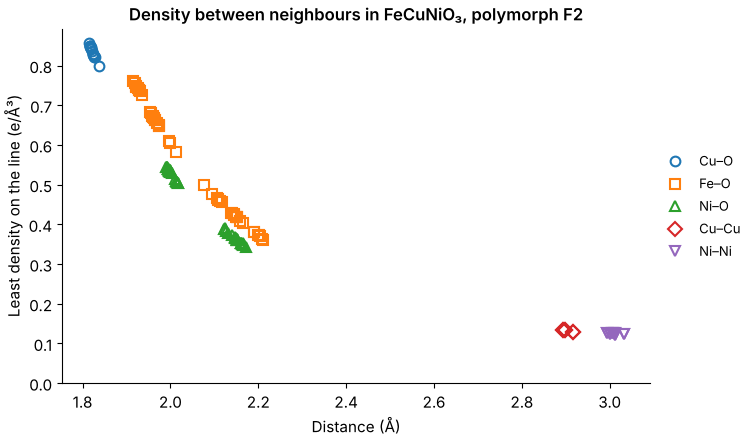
Ordering F2-9 (P1). The least electron density on the straight line between each pair of neighbours, against their distance.

This is the density in e/Å³ along the densest contact of each pair of elements, against the share of the way from the first atom to the second.

| Share | Cu–O, 1.81 Å | Fe–O, 1.92 Å | Ni–O, 1.99 Å | Cu–Cu, 2.89 Å | Ni–Ni, 3.01 Å |
| --- | --- | --- | --- | --- | --- |
| 0.15 | 42 | 27.4 | 29.9 | 13.8 | 12.3 |
| 0.20 | 23.6 | 17.4 | 15.8 | 4.21 | 3.69 |
| 0.25 | 11.1 | 9.17 | 7.01 | 1.45 | 1.23 |
| 0.30 | 5.02 | 4.46 | 3.04 | 0.621 | 0.496 |
| 0.35 | 2.38 | 2.21 | 1.42 | 0.32 | 0.255 |
| 0.40 | 1.32 | 1.23 | 0.784 | 0.2 | 0.169 |
| 0.45 | 0.93 | 0.846 | 0.569 | 0.15 | 0.136 |
| 0.50 | 0.861 | 0.76 | 0.556 | 0.135 | 0.127 |
| 0.55 | 0.992 | 0.858 | 0.67 | 0.15 | 0.137 |
| 0.60 | 1.3 | 1.13 | 0.921 | 0.201 | 0.171 |
| 0.65 | 1.81 | 1.6 | 1.36 | 0.322 | 0.258 |
| 0.70 | 2.6 | 2.33 | 2.06 | 0.623 | 0.499 |
| 0.75 | 3.73 | 3.44 | 3.14 | 1.45 | 1.23 |
| 0.80 | 5.21 | 4.96 | 4.69 | 4.2 | 3.69 |
| 0.85 | 7.13 | 6.89 | 6.66 | 13.8 | 12.3 |

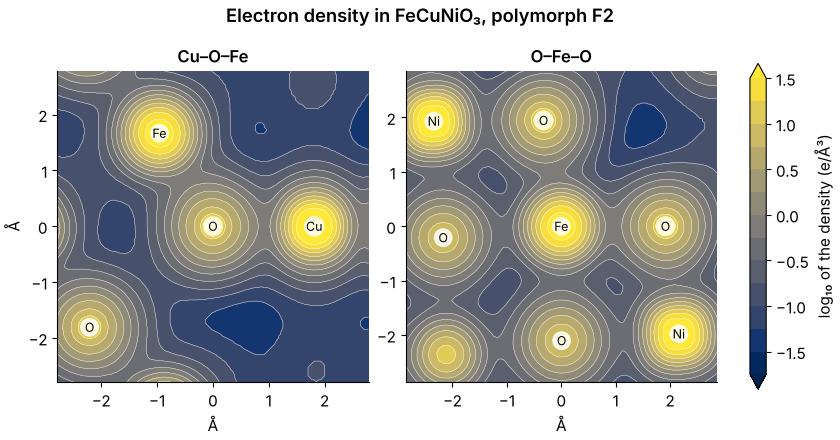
Ordering F2-9 (P1). The density of all electrons in planes through Cu–O–Fe and O–Fe–O, with contours a quarter of a decade apart. Atoms within 0.35 Å of a plane are labelled.

The electron localisation function, ELF, is near 1 where electrons pair, 0.5 in a uniform gas, and near 0 between closed shells. It was found from the smooth valence orbitals, as the mean of the two spins', on a grid of 48×48×54 points, so it is only qualitative near a nucleus, and means nothing inside the cores. These are its values along the same lines.

| Share | Cu–O | Fe–O | Ni–O | Cu–Cu | Ni–Ni |
| --- | --- | --- | --- | --- | --- |
| 0.25 | 0.02 | 0.66 | 0.39 | 0.23 | 0.28 |
| 0.30 | 0.05 | 0.55 | 0.25 | 0.23 | 0.17 |
| 0.35 | 0.09 | 0.37 | 0.15 | 0.20 | 0.10 |
| 0.40 | 0.12 | 0.22 | 0.09 | 0.19 | 0.08 |
| 0.45 | 0.16 | 0.18 | 0.09 | 0.16 | 0.07 |
| 0.50 | 0.28 | 0.28 | 0.21 | 0.14 | 0.06 |
| 0.55 | 0.54 | 0.47 | 0.46 | 0.17 | 0.07 |
| 0.60 | 0.75 | 0.69 | 0.71 | 0.19 | 0.08 |
| 0.65 | 0.83 | 0.82 | 0.83 | 0.20 | 0.10 |
| 0.70 | 0.85 | 0.84 | 0.86 | 0.23 | 0.17 |
| 0.75 | 0.81 | 0.82 | 0.84 | 0.23 | 0.28 |

| Pair | Mean ELF where the density is least |
| --- | --- |
| Cu–O | 0.23 |
| Fe–O | 0.21 |
| Ni–O | 0.11 |
| Cu–Cu | 0.14 |
| Ni–Ni | 0.06 |

Its maxima above 0.6 that lie over 0.45 Å from every nucleus mark bonding pairs, lone pairs, or the closed outer shell of an anion or a cation. One this close to a heavy atom can lie inside its core. In a void with almost no density the function is unreliable. Those over 0.5 Å beyond the nearest atom's covalent radius aren't listed. This is the highest beside each site.

| Nearest site | ELF | Fractional position | Distance (Å) | Next nearest | Its distance (Å) |
| --- | --- | --- | --- | --- | --- |
| O17 | 0.86 | 0.417 0.458 0.241 | 0.57 | Ni3 | 1.46 |
| O11 | 0.86 | 0.688 0.333 0.241 | 0.60 | Ni4 | 1.44 |
| O1 | 0.86 | 0.208 0.417 0.741 | 0.61 | Ni7 | 1.39 |
| O19 | 0.86 | 0.458 0.167 0.741 | 0.61 | Ni5 | 1.39 |
| O14 | 0.86 | 0.958 0.417 0.259 | 0.61 | Ni4 | 1.38 |
| O8 | 0.86 | 0.312 0.208 0.241 | 0.62 | Ni3 | 1.44 |
| O13 | 0.86 | 0.792 0.833 0.741 | 0.62 | Ni8 | 1.38 |
| O18 | 0.86 | 0.312 0.667 0.759 | 0.61 | Ni7 | 1.45 |
| O2 | 0.85 | 0.521 0.833 0.259 | 0.59 | Ni6 | 1.43 |
| O6 | 0.85 | 0.792 0.188 0.759 | 0.61 | Ni2 | 1.46 |
| O7 | 0.85 | 0.979 0.667 0.741 | 0.59 | Ni8 | 1.43 |
| O20 | 0.85 | 0.771 0.583 0.259 | 0.58 | Ni4 | 1.42 |
| O12 | 0.85 | 0.542 0.438 0.759 | 0.60 | Ni5 | 1.46 |
| O24 | 0.85 | 0.042 0.938 0.759 | 0.62 | Ni8 | 1.45 |
| O5 | 0.85 | 0.958 0.062 0.241 | 0.62 | Ni1 | 1.45 |
| O23 | 0.85 | 0.208 0.812 0.241 | 0.60 | Fe8 | 1.45 |
| O10 | 0.84 | 0.625 0.500 0.463 | 0.59 | Ni3 | 1.54 |
| O15 | 0.84 | 0.333 0.396 0.537 | 0.59 | Ni5 | 1.58 |
| O16 | 0.84 | 0.375 0.750 0.444 | 0.61 | Fe5 | 1.59 |
| O9 | 0.84 | 0.625 0.250 0.537 | 0.61 | Fe3 | 1.60 |
| O3 | 0.84 | 0.771 0.958 0.537 | 0.59 | Ni2 | 1.58 |
| O21 | 0.84 | 0.083 0.646 0.537 | 0.58 | Ni7 | 1.58 |
| O22 | 0.84 | 0.125 0.000 0.463 | 0.57 | Fe7 | 1.62 |
| O4 | 0.84 | 0.875 0.250 0.444 | 0.60 | Fe2 | 1.52 |

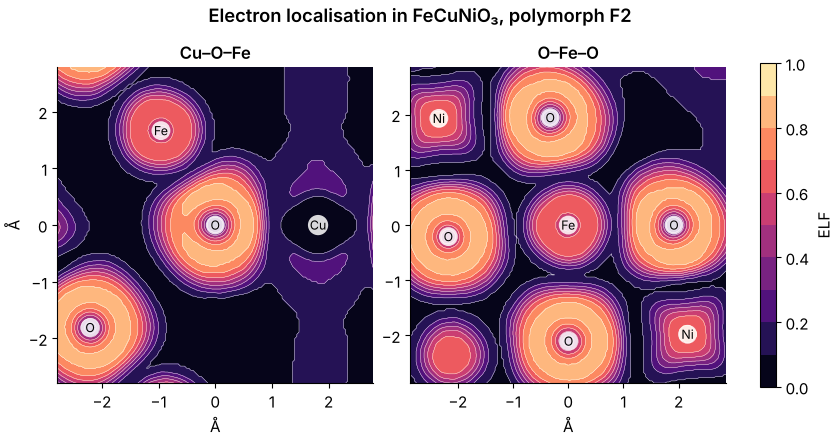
Ordering F2-9 (P1). The electron localisation function of the valence electrons in planes through Cu–O–Fe and O–Fe–O. Atoms within 0.35 Å of a plane are labelled, and values inside their cores mean nothing. Any specks or ragged edges where the density is low are numerical noise.

VASP averages an electron's electrostatic energy in the smooth density over a small sphere round each nucleus. Between atoms of one element, a lower energy tends to bind the core electrons more tightly. It isn't a core level, which also feels exchange and correlation, and the true shape of the atom's own shells inside its sphere. So calculated core levels can split by more or less. These are VASP's values in eV, with the atoms in order of atomic number.

```
 average (electrostatic) potential at core
       1-118.3123       2-118.6986       3-118.6344       4-118.7523       5-118.6422
       6-118.6638       7-118.3444       8-118.3878       9-118.6751      10-118.5474
      11-118.2931      12-118.6667      13-118.3032      14-118.3407      15-118.5198
      16-118.7538      17-118.2751      18-118.6630      19-118.2907      20-118.3656
      21-118.5943      22-118.8029      23-118.8563      24-118.6906      25 -93.0321
      26 -92.9940      27 -93.0289      28 -93.0113      29 -92.9210      30 -93.0068
      31 -93.0453      32 -93.1145      33 -87.9173      34 -87.8498      35 -87.7148
      36 -87.7932      37 -87.8639      38 -87.8880      39 -87.8428      40 -87.8136
      41 -58.0914      42 -58.0857      43 -58.0361      44 -58.1000      45 -58.0456
      46 -58.1570      47 -58.1280      48 -58.1148
```

| Site | Energy at the core (eV) | Below the element's mean (eV) | Madelung potential of the Bader charges (V) | Of the nominal charges (V) |
| --- | --- | --- | --- | --- |
| Fe1 | -93.032 | +0.01 | -20.51 | -29.59 |
| Fe2 | -92.994 | -0.03 | -20.52 | -29.54 |
| Fe3 | -93.029 | +0.01 | -20.60 | -29.19 |
| Fe4 | -93.011 | -0.01 | -20.64 | -29.34 |
| Fe5 | -92.921 | -0.10 | -20.62 | -29.54 |
| Fe6 | -93.007 | -0.01 | -20.50 | -30.09 |
| Fe7 | -93.045 | +0.03 | -20.52 | -30.25 |
| Fe8 | -93.115 | +0.10 | -20.36 | -29.91 |
| Cu1 | -58.091 | 0.00 | -8.77 | -14.18 |
| Cu2 | -58.086 | -0.01 | -8.86 | -13.96 |
| Cu3 | -58.036 | -0.06 | -9.05 | -13.97 |
| Cu4 | -58.100 | +0.01 | -8.93 | -13.93 |
| Cu5 | -58.046 | -0.05 | -9.03 | -13.88 |
| Cu6 | -58.157 | +0.06 | -8.62 | -14.18 |
| Cu7 | -58.128 | +0.03 | -8.56 | -14.25 |
| Cu8 | -58.115 | +0.02 | -8.80 | -14.14 |
| Ni1 | -87.917 | +0.08 | -15.79 | -28.64 |
| Ni2 | -87.850 | +0.01 | -15.86 | -29.23 |
| Ni3 | -87.715 | -0.12 | -16.06 | -28.48 |
| Ni4 | -87.793 | -0.04 | -16.07 | -28.27 |
| Ni5 | -87.864 | +0.03 | -15.96 | -28.80 |
| Ni6 | -87.888 | +0.05 | -15.92 | -28.75 |
| Ni7 | -87.843 | +0.01 | -15.96 | -28.71 |
| Ni8 | -87.814 | -0.02 | -15.83 | -28.70 |
| O1 | -118.312 | -0.23 | +14.01 | +24.63 |
| O2 | -118.699 | +0.15 | +15.26 | +24.05 |
| O3 | -118.634 | +0.09 | +17.53 | +16.11 |
| O4 | -118.752 | +0.21 | +17.63 | +16.78 |
| O5 | -118.642 | +0.10 | +15.14 | +24.04 |
| O6 | -118.664 | +0.12 | +15.00 | +24.31 |
| O7 | -118.344 | -0.20 | +14.10 | +24.74 |
| O8 | -118.388 | -0.16 | +14.15 | +24.75 |
| O9 | -118.675 | +0.13 | +17.50 | +16.46 |
| O10 | -118.547 | 0.00 | +16.90 | +17.53 |
| O11 | -118.293 | -0.25 | +13.85 | +25.03 |
| O12 | -118.667 | +0.12 | +14.97 | +24.58 |
| O13 | -118.303 | -0.24 | +14.10 | +24.62 |
| O14 | -118.341 | -0.20 | +14.03 | +24.97 |
| O15 | -118.520 | -0.02 | +16.91 | +17.25 |
| O16 | -118.754 | +0.21 | +18.04 | +15.57 |
| O17 | -118.275 | -0.27 | +13.80 | +24.91 |
| O18 | -118.663 | +0.12 | +15.09 | +24.25 |
| O19 | -118.291 | -0.25 | +14.02 | +24.30 |
| O20 | -118.366 | -0.18 | +13.93 | +24.82 |
| O21 | -118.594 | +0.05 | +17.49 | +16.17 |
| O22 | -118.803 | +0.26 | +18.10 | +15.55 |
| O23 | -118.856 | +0.31 | +16.08 | +23.19 |
| O24 | -118.691 | +0.15 | +15.18 | +24.29 |

The Madelung potentials are Ewald sums over point charges at the other nuclei. A higher one binds electrons more tightly, but it leaves out the atom's own charge and the shapes of its neighbours, so it need not follow small shifts. Their energy, E = ½ Σ qV, is -10.34 eV per atom with the Bader charges and -22.97 with the nominal ones.

### Ordering F2-1 (P21/m)

The cell has 12 atoms, and these vectors in Å, which fix the axes x, y and z and all fractional coordinates: a₁ = (0.0000, -3.0065, 0.0000); a₂ = (-5.1546, 0.0000, 0.0019); a₃ = (1.7191, 0.0000, -8.1243). The density is that of r²SCAN+rVV10 in VASP at 600 eV, on an 8×5×3 mesh of k-points, and is tabulated on a grid of 54×90×144 points. A Hubbard U − J of 2.8 eV on the d shell of Fe and 2.4 eV on the d shell of Ni is added, as calculated in VASP for this composition, chosen within the range tried to match HSE06's moment, and the structure is kept as it was relaxed, without a U and with the relaxation's own spins. The spins are in the lowest collinear order that was found for a cell of 12 atoms, with opposed sublattices.

```
       N       E                     dE             d eps       ncg     rms          rms(c)
DAV:   1     0.364582873603E+04    0.36458E+04   -0.60427E+04 28109   0.507E+03
DAV:   2     0.900747340634E+03   -0.27451E+04   -0.25466E+04 27082   0.160E+03
DAV:   3     0.233350770961E+02   -0.87741E+03   -0.83483E+03 36165   0.108E+03
DAV:   4    -0.132330239084E+03   -0.15567E+03   -0.14114E+03 36582   0.532E+02
DAV:   5    -0.169425502196E+03   -0.37095E+02   -0.34523E+02 37488   0.314E+02
DAV:   6    -0.179024287056E+03   -0.95988E+01   -0.92107E+01 37464   0.160E+02    0.452E+01
DAV:   7    -0.121895454586E+03    0.57129E+02   -0.13454E+02 34992   0.387E+02    0.294E+01
DAV:   8    -0.120353707250E+03    0.15417E+01   -0.56528E+01 36544   0.219E+02    0.244E+01
DAV:   9    -0.120560437919E+03   -0.20673E+00   -0.14235E+01 37568   0.946E+01    0.144E+01
DAV:  10    -0.121275436468E+03   -0.71500E+00   -0.58568E+00 37470   0.505E+01    0.118E+01
DAV:  11    -0.121496409415E+03   -0.22097E+00   -0.14720E+00 32720   0.496E+01    0.870E+00
DAV:  12    -0.121738959406E+03   -0.24255E+00   -0.11599E+00 35515   0.429E+01    0.268E+00
DAV:  13    -0.121793036507E+03   -0.54077E-01   -0.62791E-01 33832   0.250E+01    0.184E+00
DAV:  14    -0.121803380903E+03   -0.10344E-01   -0.14844E-01 37392   0.693E+00    0.173E+00
DAV:  15    -0.121802375215E+03    0.10057E-02   -0.23287E-02 37512   0.297E+00    0.140E+00
DAV:  16    -0.121797869781E+03    0.45054E-02   -0.96882E-03 35192   0.229E+00    0.830E-01
DAV:  17    -0.121795341440E+03    0.25283E-02   -0.14424E-02 36184   0.327E+00    0.311E-01
DAV:  18    -0.121795318138E+03    0.23303E-04   -0.53594E-03 34632   0.150E+00    0.162E-01
DAV:  19    -0.121795462142E+03   -0.14400E-03   -0.10921E-03 37352   0.765E-01    0.146E-01
DAV:  20    -0.121795448911E+03    0.13231E-04   -0.42661E-04 34992   0.428E-01    0.466E-02
DAV:  21    -0.121795443921E+03    0.49901E-05   -0.11293E-04 31312   0.138E-01    0.280E-02
DAV:  22    -0.121795437861E+03    0.60600E-05   -0.16538E-05 19920   0.896E-02    0.993E-03
DAV:  23    -0.121795431976E+03    0.58846E-05   -0.19293E-05 21344   0.629E-02    0.876E-03
DAV:  24    -0.121795430181E+03    0.17949E-05   -0.23062E-06 14832   0.559E-02
   1 F= -.12179543E+03 E0= -.12179543E+03  d E =-.870157E-62  mag=     6.0001
```

This is critic2's table, with the atoms in order of atomic number. Volumes are in bohr³, each of 0.14818 Å³. The last column has the valence electrons in each basin, and the columns cp, ncp and mult, which label the sites, aren't used. Nor are Pop and Lap, the sums of the whole density and its Laplacian, which the cusps spoil.

```
* Integrated atomic properties
# Integrable properties 1 to 4
# Id   cp   ncp   Name  Z   mult     Volume            Pop             Lap          electrons
  1    1    1      O    8   --   7.52182891E+01  9.22004208E+00 -1.34393469E-01  7.22824414E+00
  2    2    1      O    8   --   7.52182649E+01  9.22003851E+00 -1.34403596E-01  7.22824184E+00
  3    3    2      O    8   --   7.16971558E+01  9.32045583E+00 -1.68981828E-01  7.34825248E+00
  4    4    2      O    8   --   7.16972039E+01  9.32046261E+00 -1.69010902E-01  7.34825405E+00
  5    5    3      O    8   --   7.41701301E+01  9.17270256E+00  1.55394749E-01  7.19849771E+00
  6    6    3      O    8   --   7.41701282E+01  9.17269983E+00  1.55396279E-01  7.19849646E+00
  7    7    4      Fe   26  --   5.12427481E+01  2.33750893E+01 -9.18316209E-02  1.41221521E+01
  8    8    4      Fe   26  --   5.12427531E+01  2.33750886E+01 -9.18259706E-02  1.41221508E+01
  9    9    5      Ni   28  --   5.67070036E+01  2.58591691E+01  1.17226883E-01  1.66957806E+01
  10   10   5      Ni   28  --   5.67070105E+01  2.58591682E+01  1.17257871E-01  1.66957790E+01
  11   11   6      Cu   29  --   9.57567617E+01  2.71306504E+01  1.22586498E-01  1.04070726E+01
  12   12   6      Cu   29  --   9.57569280E+01  2.71306518E+01  1.22585108E-01  1.04070779E+01
------------------------------------------------------------------------------------------------
  Sum                            8.49584377E+02  2.08156219E+02 -4.01076394E-12  1.26000000E+02
```

critic2 took 2.2 s, reading the grids included, with 16 threads (Intel(R) Xeon(R) Processor).

The basins hold 126.000 of the cell's 126 valence electrons, and fill 125.90 of its 125.90 Å³. An atom's charge is the valence count that the calculation gives it, less the electrons N in its basin. Its radius is that of a sphere of the basin's volume.

The moments are sums of VASP's spin density in soft-edged spheres round the atoms, as large as can be without overlapping (radii O 0.83 Å, Fe 0.87 Å, Ni 0.91 Å). They miss the spin between the spheres, so they can lie below VASP's projected moments.

| Site | Atoms | Fractional position | Valence | N | Charge (e) | Volume (Å³) | Radius (Å) | Moment in a sphere (μB) |
| --- | --- | --- | --- | --- | --- | --- | --- | --- |
| Fe | 2 | 0.250 0.968 0.665 | 16 | 14.122 | +1.878 | 7.59 | 1.22 | +3.92, +3.92 |
| Cu | 2 | 0.250 0.739 0.997 | 11 | 10.407 | +0.593 | 14.19 | 1.50 | +0.05, +0.05 |
| Ni | 2 | 0.250 0.533 0.350 | 18 | 16.696 | +1.304 | 8.40 | 1.26 | -1.64, -1.64 |
| O1 | 2 | 0.250 0.826 0.222 | 6 | 7.228 | -1.228 | 11.15 | 1.39 | +0.18, +0.18 |
| O2 | 2 | 0.250 0.237 0.497 | 6 | 7.348 | -1.348 | 10.62 | 1.36 | +0.09, +0.09 |
| O3 | 2 | 0.250 0.672 0.773 | 6 | 7.199 | -1.199 | 10.99 | 1.38 | +0.05, +0.05 |

For an error bar the charges were found again in r²SCAN+U with lighter settings: 500 eV, a 3×2×1 mesh, a grid of 48×72×120 points and no rVV10.

```
* Integrated atomic properties
# Integrable properties 1 to 4
# Id   cp   ncp   Name  Z   mult     Volume            Pop             Lap          electrons
  1    1    1      O    8   --   7.49809074E+01  9.18829678E+00  2.31331529E-01  7.22305301E+00
  2    2    1      O    8   --   7.49809074E+01  9.18829678E+00  2.31331529E-01  7.22305301E+00
  3    3    2      O    8   --   7.16703415E+01  9.38800674E+00 -2.75284844E-01  7.35038679E+00
  4    4    2      O    8   --   7.16703415E+01  9.38800674E+00 -2.75284844E-01  7.35038679E+00
  5    5    3      O    8   --   7.40274974E+01  9.18373908E+00 -5.95955981E-01  7.19567432E+00
  6    6    3      O    8   --   7.40274974E+01  9.18373908E+00 -5.95955981E-01  7.19567432E+00
  7    7    4      Fe   26  --   5.14056071E+01  2.45590511E+01  7.39844261E-01  1.41242383E+01
  8    8    4      Fe   26  --   5.14056071E+01  2.45590511E+01  7.39844261E-01  1.41242383E+01
  9    9    5      Ni   28  --   5.68464160E+01  2.63139915E+01 -1.90885304E-01  1.66972966E+01
  10   10   5      Ni   28  --   5.68464160E+01  2.63139915E+01 -1.90885304E-01  1.66972966E+01
  11   11   6      Cu   29  --   9.58614190E+01  2.78187452E+01  9.09503395E-02  1.04093457E+01
  12   12   6      Cu   29  --   9.58614190E+01  2.78187452E+01  9.09503395E-02  1.04093457E+01
------------------------------------------------------------------------------------------------
  Sum                            8.49584377E+02  2.12903661E+02 -1.05846304E-11  1.25999990E+02
```

critic2 took 0.9 s, reading the grids included, with 16 threads (AMD EPYC).

Then they were found with those settings in the hybrid HSE06, with no U.

```
       N       E                     dE             d eps       ncg     rms          rms(c)
DAV:   1    -0.100447635034E+03   -0.10045E+03   -0.11446E+00  2096   0.376E+01    0.181E+00
DAV:   2    -0.100470789528E+03   -0.23154E-01   -0.84240E-01  2240   0.198E+01    0.244E+00
DAV:   3    -0.100479301546E+03   -0.85120E-02   -0.10389E-01  2356   0.702E+00    0.214E+00
DAV:   4    -0.100478457701E+03    0.84384E-03   -0.33557E-02  1932   0.282E+00    0.124E+00
DAV:   5    -0.100477377927E+03    0.10798E-02   -0.65427E-03  1880   0.125E+00    0.893E-01
DAV:   6    -0.100476944355E+03    0.43357E-03   -0.18362E-03  1208   0.865E-01    0.660E-01
DAV:   7    -0.100476623469E+03    0.32089E-03   -0.39357E-04   812   0.592E-01    0.487E-01
DAV:   8    -0.100476451253E+03    0.17222E-03   -0.49989E-04   804   0.497E-01    0.360E-01
DAV:   9    -0.100476359643E+03    0.91609E-04   -0.32134E-04   704   0.526E-01    0.266E-01
DAV:  10    -0.100476313069E+03    0.46574E-04   -0.24770E-04   704   0.498E-01    0.196E-01
DAV:  11    -0.100476299579E+03    0.13491E-04   -0.24789E-04   704   0.447E-01    0.141E-01
DAV:  12    -0.100476297730E+03    0.18483E-05   -0.19811E-04   704   0.492E-01    0.104E-01
DAV:  13    -0.100476306973E+03   -0.92430E-05   -0.19084E-04   704   0.372E-01    0.741E-02
DAV:  14    -0.100476317559E+03   -0.10585E-04   -0.16633E-04   704   0.459E-01
   1 F= -.10047632E+03 E0= -.10047632E+03  d E =-.318942E-33  mag=     6.0000
```

```
* Integrated atomic properties
# Integrable properties 1 to 4
# Id   cp   ncp   Name  Z   mult     Volume            Pop             Lap          electrons
  1    1    1      O    8   --   7.51894556E+01  9.18917623E+00  1.79922487E-01  7.22403445E+00
  2    2    1      O    8   --   7.51894564E+01  9.18917623E+00  1.79922384E-01  7.22403449E+00
  3    3    2      O    8   --   7.15734849E+01  9.39110500E+00 -2.61221421E-01  7.35328448E+00
  4    4    2      O    8   --   7.15734859E+01  9.39110495E+00 -2.61222159E-01  7.35328454E+00
  5    5    3      O    8   --   7.42314300E+01  9.18582315E+00 -5.53694970E-01  7.19787295E+00
  6    6    3      O    8   --   7.42314281E+01  9.18582305E+00 -5.53695519E-01  7.19787281E+00
  7    7    4      Fe   26  --   5.15741918E+01  2.45526747E+01  7.15351553E-01  1.41173208E+01
  8    8    4      Fe   26  --   5.15741967E+01  2.45526747E+01  7.15352560E-01  1.41173210E+01
  9    9    5      Ni   28  --   5.69540389E+01  2.63133349E+01 -2.04214899E-01  1.66967990E+01
  10   10   5      Ni   28  --   5.69540374E+01  2.63133353E+01 -2.04214686E-01  1.66967990E+01
  11   11   6      Cu   29  --   9.52695862E+01  2.78196775E+01  1.23857334E-01  1.04106831E+01
  12   12   6      Cu   29  --   9.52695851E+01  2.78196775E+01  1.23857336E-01  1.04106831E+01
------------------------------------------------------------------------------------------------
  Sum                            8.49584377E+02  2.12903583E+02 -5.05452624E-12  1.25999990E+02
```

The error bar is the root of the sum of the squares of the two changes in each element's mean. It covers the settings and the choice between these two functionals, and not the choice of how to divide space.

| Element | First run (e) | Lighter settings (e) | HSE06 (e) | ± |
| --- | --- | --- | --- | --- |
| Fe | +1.878 | +1.876 | +1.883 | 0.007 |
| Cu | +0.593 | +0.591 | +0.589 | 0.003 |
| Ni | +1.304 | +1.303 | +1.303 | 0.002 |
| O | -1.258 | -1.256 | -1.258 | 0.003 |

Hirshfeld's rule divides space otherwise. It shares the density at each point among the atoms in proportion to their free, neutral densities, and usually gives smaller charges. Here it was applied to the smooth valence density of the first run.

```
* Integrated atomic properties
# Integrable properties 1 to 4
# Id   cp   ncp   Name  Z   mult     Volume            Pop             Lap          electrons
  1    1    1      O    8   --   4.84415702E+01  8.30111344E+00 -2.11692666E+00  6.31307904E+00
  2    2    1      O    8   --   4.84415702E+01  8.30111162E+00 -2.11692342E+00  6.31307877E+00
  3    3    2      O    8   --   4.49432855E+01  8.25850990E+00 -2.62481967E+00  6.29327146E+00
  4    4    2      O    8   --   4.49432855E+01  8.25851466E+00 -2.62482474E+00  6.29327060E+00
  5    5    3      O    8   --   4.82805294E+01  8.27566231E+00 -2.03477569E+00  6.30540835E+00
  6    6    3      O    8   --   4.82805294E+01  8.27566073E+00 -2.03477417E+00  6.30540842E+00
  7    7    4      Fe   26  --   9.12868540E+01  2.47965464E+01  3.53946993E+00  1.55312714E+01
  8    8    4      Fe   26  --   9.12868540E+01  2.47965460E+01  3.53947176E+00  1.55312700E+01
  9    9    5      Ni   28  --   8.62676225E+01  2.69395175E+01  2.54603110E+00  1.77645934E+01
  10   10   5      Ni   28  --   8.62676225E+01  2.69395168E+01  2.54603087E+00  1.77645924E+01
  11   11   6      Cu   29  --   1.05572327E+02  2.75067603E+01  6.91022143E-01  1.07923769E+01
  12   12   6      Cu   29  --   1.05572327E+02  2.75067591E+01  6.91018539E-01  1.07923789E+01
------------------------------------------------------------------------------------------------
  Sum                            8.49584377E+02  2.08156219E+02 -1.18532961E-11  1.26000000E+02
```

critic2 took 8.0 s, reading the grids included, with 16 threads (Intel(R) Xeon(R) Processor).

| Element | Valence | Mean N | Hirshfeld charge (e) | Bader charge (e) |
| --- | --- | --- | --- | --- |
| Fe | 16 | 15.531 | +0.469 | +1.878 |
| Cu | 11 | 10.792 | +0.208 | +0.593 |
| Ni | 18 | 17.765 | +0.235 | +1.304 |
| O | 6 | 6.304 | -0.304 | -1.258 |

The nominal charges are oxidation states that were assumed with the composition, and not calculated, so they need not be this structure's. Against them the mean Bader charges are Fe +1.88 for +2 (94%), Cu +0.59 for +2 (30%), Ni +1.30 for +2 (65%) and O -1.26 for -2 (63%).

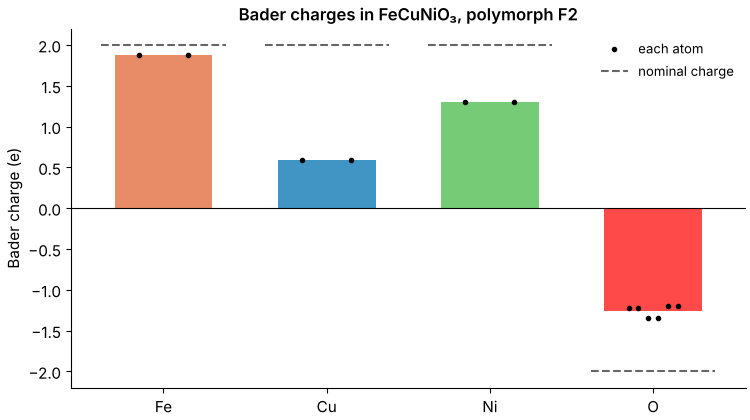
Ordering F2-1 (P21/m). The Bader charge of each atom (dots) and each element's mean (bars), with the assumed nominal charges (dashed).

Neighbours are pairs with no third atom in the sphere that they span, and within 1.2 times either atom's nearest distance, with each distance scaled by the two covalent radii. A contact with under a fifth of the density of the densest one between the same elements is left out, as is one whose line dips twice. Along each pair's straight line the density of all electrons was interpolated, and its least value found. That lies close to the bond critical point of an unbent bond. It is low where closed shells touch, and higher where electrons are shared. Its place divides the distance into two radii.

| Pair | Distance (Å) | In the cell | Least density (e/Å³) | First radius (Å) | Second radius (Å) |
| --- | --- | --- | --- | --- | --- |
| Cu–O3 | 1.819 | 2 | 0.848 | 0.89 | 0.93 |
| Cu–O1 | 1.827 | 2 | 0.823 | 0.90 | 0.93 |
| Fe–O3 | 1.928 | 2 | 0.731 | 0.94 | 0.98 |
| Fe–O1 | 1.965 | 4 | 0.660 | 0.96 | 1.00 |
| Fe–O2 | 2.144 | 4 | 0.429 | 1.05 | 1.09 |
| Fe–O2 | 2.154 | 2 | 0.419 | 1.06 | 1.10 |
| Ni–O3 | 1.995 | 4 | 0.543 | 0.96 | 1.04 |
| Ni–O1 | 2.015 | 2 | 0.511 | 0.97 | 1.05 |
| Ni–O2 | 2.148 | 2 | 0.368 | 1.03 | 1.12 |
| Ni–O2 | 2.156 | 4 | 0.361 | 1.03 | 1.12 |
| Cu–Cu | 2.895 | 2 | 0.134 | 1.45 | 1.45 |
| Ni–Ni | 2.994 | 2 | 0.126 | 1.50 | 1.50 |

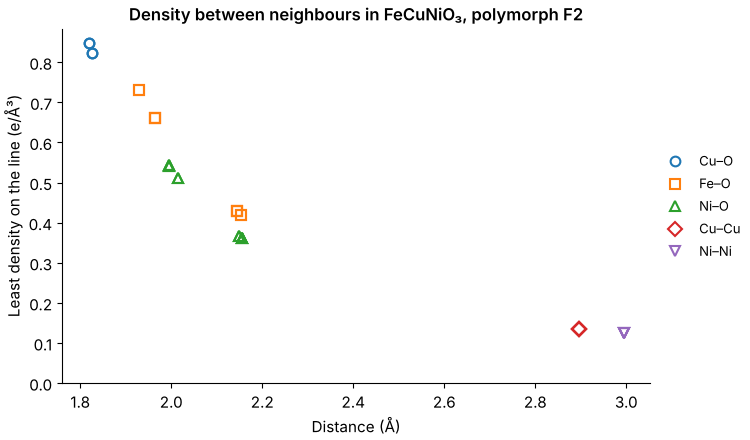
Ordering F2-1 (P21/m). The least electron density on the straight line between each pair of neighbours, against their distance.

This is the density in e/Å³ along the densest contact of each pair of elements, against the share of the way from the first atom to the second.

| Share | Cu–O, 1.82 Å | Fe–O, 1.93 Å | Ni–O, 1.99 Å | Cu–Cu, 2.90 Å | Ni–Ni, 2.99 Å |
| --- | --- | --- | --- | --- | --- |
| 0.15 | 42 | 27.2 | 29.8 | 13.8 | 12.5 |
| 0.20 | 23.4 | 17.1 | 15.7 | 4.19 | 3.77 |
| 0.25 | 11 | 8.94 | 6.95 | 1.45 | 1.25 |
| 0.30 | 4.96 | 4.32 | 3.01 | 0.621 | 0.506 |
| 0.35 | 2.35 | 2.13 | 1.4 | 0.321 | 0.26 |
| 0.40 | 1.3 | 1.18 | 0.78 | 0.2 | 0.171 |
| 0.45 | 0.918 | 0.81 | 0.568 | 0.15 | 0.136 |
| 0.50 | 0.852 | 0.731 | 0.553 | 0.134 | 0.126 |
| 0.55 | 0.981 | 0.831 | 0.666 | 0.15 | 0.136 |
| 0.60 | 1.28 | 1.1 | 0.914 | 0.2 | 0.171 |
| 0.65 | 1.8 | 1.57 | 1.35 | 0.321 | 0.26 |
| 0.70 | 2.58 | 2.3 | 2.04 | 0.621 | 0.506 |
| 0.75 | 3.72 | 3.41 | 3.11 | 1.45 | 1.25 |
| 0.80 | 5.2 | 4.94 | 4.65 | 4.19 | 3.77 |
| 0.85 | 7.12 | 6.88 | 6.6 | 13.8 | 12.5 |

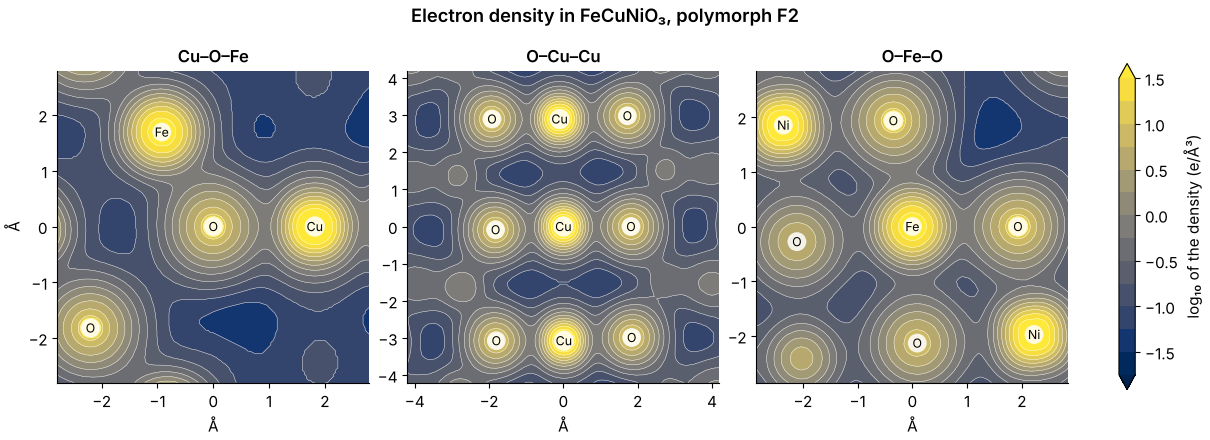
Ordering F2-1 (P21/m). The density of all electrons in planes through Cu–O–Fe, O–Cu–Cu and O–Fe–O, with contours a quarter of a decade apart. Atoms within 0.35 Å of a plane are labelled.

The electron localisation function, ELF, is near 1 where electrons pair, 0.5 in a uniform gas, and near 0 between closed shells. It was found from the smooth valence orbitals, as the mean of the two spins', on a grid of 18×32×50 points, so it is only qualitative near a nucleus, and means nothing inside the cores. These are its values along the same lines.

| Share | Cu–O | Fe–O | Ni–O | Cu–Cu | Ni–Ni |
| --- | --- | --- | --- | --- | --- |
| 0.25 | 0.02 | 0.65 | 0.38 | 0.23 | 0.28 |
| 0.30 | 0.05 | 0.54 | 0.24 | 0.23 | 0.17 |
| 0.35 | 0.09 | 0.36 | 0.15 | 0.20 | 0.10 |
| 0.40 | 0.12 | 0.21 | 0.09 | 0.19 | 0.08 |
| 0.45 | 0.17 | 0.17 | 0.09 | 0.17 | 0.07 |
| 0.50 | 0.29 | 0.26 | 0.20 | 0.14 | 0.06 |
| 0.55 | 0.50 | 0.47 | 0.46 | 0.17 | 0.07 |
| 0.60 | 0.74 | 0.69 | 0.70 | 0.19 | 0.08 |
| 0.65 | 0.85 | 0.82 | 0.83 | 0.20 | 0.10 |
| 0.70 | 0.84 | 0.85 | 0.85 | 0.23 | 0.17 |
| 0.75 | 0.81 | 0.83 | 0.84 | 0.23 | 0.28 |

| Pair | Mean ELF where the density is least |
| --- | --- |
| Cu–O | 0.26 |
| Fe–O | 0.21 |
| Ni–O | 0.12 |
| Cu–Cu | 0.14 |
| Ni–Ni | 0.06 |

Its maxima above 0.6 that lie over 0.45 Å from every nucleus mark bonding pairs, lone pairs, or the closed outer shell of an anion or a cation. One this close to a heavy atom can lie inside its core. In a void with almost no density the function is unreliable. Those over 0.5 Å beyond the nearest atom's covalent radius aren't listed. This is the highest beside each site.

| Nearest site | ELF | Fractional position | Distance (Å) | Next nearest | Its distance (Å) |
| --- | --- | --- | --- | --- | --- |
| O3 | 0.85 | 0.111 0.594 0.740 | 0.61 | Ni | 1.40 |
| O1 | 0.85 | 0.278 0.719 0.240 | 0.61 | Ni | 1.45 |
| O2 | 0.84 | 0.722 0.844 0.460 | 0.61 | Fe | 1.56 |

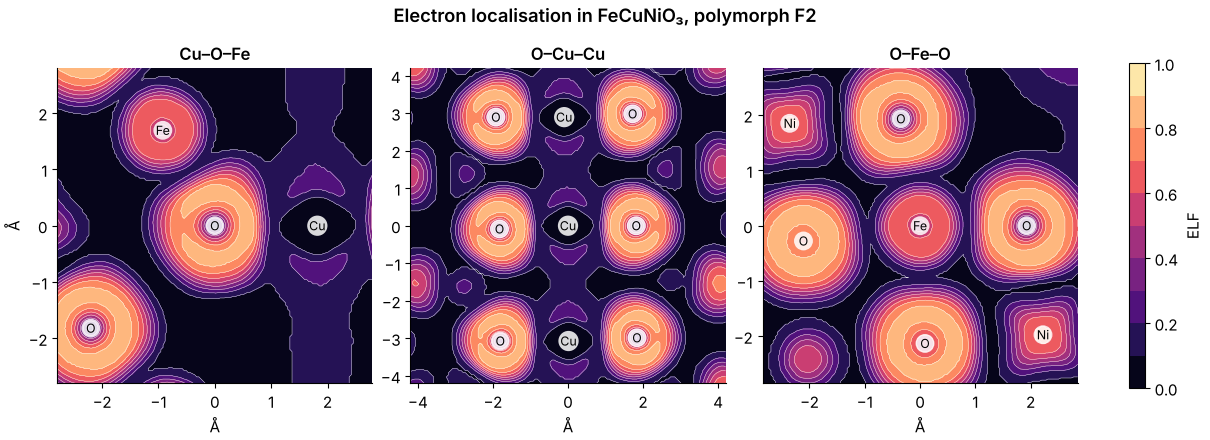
Ordering F2-1 (P21/m). The electron localisation function of the valence electrons in planes through Cu–O–Fe, O–Cu–Cu and O–Fe–O. Atoms within 0.35 Å of a plane are labelled, and values inside their cores mean nothing. Any specks or ragged edges where the density is low are numerical noise.

VASP averages an electron's electrostatic energy in the smooth density over a small sphere round each nucleus. Between atoms of one element, a lower energy tends to bind the core electrons more tightly. It isn't a core level, which also feels exchange and correlation, and the true shape of the atom's own shells inside its sphere. So calculated core levels can split by more or less. These are VASP's values in eV, with the atoms in order of atomic number.

```
 average (electrostatic) potential at core
       1-118.6732       2-118.6732       3-118.7464       4-118.7465       5-118.4022
       6-118.4022       7 -92.8782       8 -92.8782       9 -87.8685      10 -87.8685
      11 -58.1130      12 -58.1130
```

| Site | Energy at the core (eV) | Below the element's mean (eV) | Madelung potential of the Bader charges (V) | Of the nominal charges (V) |
| --- | --- | --- | --- | --- |
| Fe | -92.878 | 0.00 | -20.48 | -29.65 |
| Cu | -58.113 | 0.00 | -8.80 | -14.04 |
| Ni | -87.868 | 0.00 | -15.82 | -28.76 |
| O1 | -118.673 | +0.07 | +14.99 | +24.32 |
| O2 | -118.746 | +0.14 | +17.36 | +16.39 |
| O3 | -118.402 | -0.21 | +14.03 | +24.61 |

The Madelung potentials are Ewald sums over point charges at the other nuclei. A higher one binds electrons more tightly, but it leaves out the atom's own charge and the shapes of its neighbours, so it need not follow small shifts. Their energy, E = ½ Σ qV, is -10.25 eV per atom with the Bader charges and -22.96 with the nominal ones.

### Means over the orderings

The weights are scaled to add to one: 0.734 and 0.266. The spread is the weighted standard deviation.

| Element | Bader charge (e) | Spread between orderings (e) | Volume (Å³) |
| --- | --- | --- | --- |
| Fe | +1.886 | 0.005 | 7.59 |
| Cu | +0.593 | 0.000 | 14.19 |
| Ni | +1.308 | 0.002 | 8.39 |
| O | -1.262 | 0.002 | 10.92 |

| Pair | Distance (Å) | Least density (e/Å³) | Orderings that have it |
| --- | --- | --- | --- |
| Cu–O | 1.822 | 0.836 | F2-9 (P1) and F2-1 (P21/m) |
| Fe–O | 2.052 | 0.553 | F2-9 (P1) and F2-1 (P21/m) |
| Ni–O | 2.076 | 0.447 | F2-9 (P1) and F2-1 (P21/m) |
| Cu–Cu | 2.901 | 0.133 | F2-9 (P1) and F2-1 (P21/m) |
| Ni–Ni | 3.005 | 0.125 | F2-9 (P1) and F2-1 (P21/m) |

## Thermal expansion and heat capacity of polymorph F2

The phonons here are calculated in the learned interatomic potential that was used for the structure search.

A harmonic crystal doesn't expand. A real one does because its frequencies change with strain, so that straining it can lower the phonons' free energy at the cost of some elastic energy. Two routes are taken. The first expands to first order about the static structure, which gives every direction. The second finds the least of the free energy over several volumes, which also gives the bulk modulus against temperature, but it keeps the static shape of the cell at each volume. Neither includes the change of frequency that the phonons' own amplitudes bring.

Polymorph F2 is an ensemble of orderings. The values are for ordering F2-9 (P1, 48 atoms), ordering F2-1 (P2_1/m, 12 atoms) and ordering F2-48 (P1, 48 atoms), which stand for 63%, 23% and 13% of its weight at 300 K, each for itself and for any uncalculated orderings that are assigned to it. Its values are their averages with those weights, scaled to add up to one, at every temperature, and a spread is their weighted standard deviation. Each is a periodic ordering, so disorder within a crystal isn't included.

### Ordering F2-9

The ordering (P1, 48 atoms) was taken from DFT and relaxed again in the learned potential, since phonons need a structure at rest in the forces that are used. Its volume went from 10.491 to 10.508 Å³ per atom, a change of 0.2%, and the furthest that an atom moved within the cell was 0.038 Å. The conventional cell is then a = 7.937, b = 7.938 and c = 8.802 Å, with α = 104.9°, β = 104.9° and γ = 98.3°.

The force constants come from moving each of the 48 atoms of the primitive cell by ±0.02 Å along three axes, in a supercell of 3600 atoms whose shortest repeat is 35.1 Å. On a mesh of 8×8×6 wave vectors, which avoids Γ, the frequencies reach 21.48 THz and average 10.00 THz. The lowest is 0.41 THz, so none is imaginary.

The mesh's modes are spread as follows, per atom of the crystal. Each mode is divided among the elements by their shares of its kinetic energy.

| Frequency (THz) | All | O | Fe | Ni | Cu |
| --- | --- | --- | --- | --- | --- |
| 0.00 to 0.72 | 0.0014 | 0.0003 | 0.0004 | 0.0004 | 0.0004 |
| 0.72 to 1.43 | 0.0093 | 0.0020 | 0.0024 | 0.0025 | 0.0023 |
| 1.43 to 2.15 | 0.0233 | 0.0044 | 0.0057 | 0.0055 | 0.0078 |
| 2.15 to 2.86 | 0.2008 | 0.0104 | 0.0185 | 0.0137 | 0.1582 |
| 2.86 to 3.58 | 0.1766 | 0.0107 | 0.0174 | 0.0154 | 0.1331 |
| 3.58 to 4.30 | 0.1379 | 0.0202 | 0.0477 | 0.0304 | 0.0396 |
| 4.30 to 5.01 | 0.2335 | 0.0291 | 0.0875 | 0.0777 | 0.0393 |
| 5.01 to 5.73 | 0.1835 | 0.0201 | 0.0559 | 0.0900 | 0.0174 |
| 5.73 to 6.45 | 0.1169 | 0.0135 | 0.0334 | 0.0585 | 0.0115 |
| 6.45 to 7.16 | 0.0921 | 0.0123 | 0.0325 | 0.0404 | 0.0070 |
| 7.16 to 7.88 | 0.0664 | 0.0163 | 0.0256 | 0.0214 | 0.0031 |
| 7.88 to 8.59 | 0.0970 | 0.0362 | 0.0263 | 0.0295 | 0.0051 |
| 8.59 to 9.31 | 0.1528 | 0.0498 | 0.0373 | 0.0395 | 0.0262 |
| 9.31 to 10.03 | 0.1155 | 0.0526 | 0.0303 | 0.0216 | 0.0110 |
| 10.03 to 10.74 | 0.0669 | 0.0379 | 0.0161 | 0.0100 | 0.0030 |
| 10.74 to 11.46 | 0.0919 | 0.0834 | 0.0046 | 0.0027 | 0.0013 |
| 11.46 to 12.17 | 0.1264 | 0.1155 | 0.0050 | 0.0039 | 0.0020 |
| 12.17 to 12.89 | 0.1156 | 0.1040 | 0.0049 | 0.0054 | 0.0013 |
| 12.89 to 13.61 | 0.1456 | 0.1240 | 0.0082 | 0.0123 | 0.0012 |
| 13.61 to 14.32 | 0.0923 | 0.0798 | 0.0069 | 0.0050 | 0.0006 |
| 14.32 to 15.04 | 0.1010 | 0.0891 | 0.0072 | 0.0040 | 0.0008 |
| 15.04 to 15.76 | 0.0957 | 0.0868 | 0.0050 | 0.0034 | 0.0005 |
| 15.76 to 16.47 | 0.0715 | 0.0644 | 0.0046 | 0.0021 | 0.0004 |
| 16.47 to 17.19 | 0.1247 | 0.1139 | 0.0071 | 0.0026 | 0.0010 |
| 17.19 to 17.90 | 0.0279 | 0.0248 | 0.0024 | 0.0004 | 0.0002 |
| 17.90 to 18.62 | 0.0611 | 0.0584 | 0.0020 | 0.0003 | 0.0004 |
| 18.62 to 19.34 | 0.0659 | 0.0629 | 0.0019 | 0.0004 | 0.0007 |
| 19.34 to 20.05 | 0.0885 | 0.0770 | 0.0016 | 0.0004 | 0.0096 |
| 20.05 to 20.77 | 0.0904 | 0.0773 | 0.0014 | 0.0005 | 0.0112 |
| 20.77 to 21.48 | 0.0275 | 0.0231 | 0.0004 | 0.0002 | 0.0037 |

#### Heat capacity and entropy

With x = hν/kT, a mode adds k·x²eˣ/(eˣ − 1)² to the heat capacity, k[x/(eˣ − 1) − ln(1 − e⁻ˣ)] to the entropy, and hν/2 + kT ln(1 − e⁻ˣ) to the free energy. These are averaged over the mesh, and given per atom. The mean square frequency is 130.36 THz², which corresponds to a Debye temperature of (h/k)·√(5⟨ν²⟩/3) = 707 K.

| T (K) | Free energy (meV) | Energy (meV) | Entropy (k) | Cv (k) | Cv (J/(g K)) |
| --- | --- | --- | --- | --- | --- |
| 0 | 62.00 | 62.00 | 0.0000 | 0.0000 | 0.0000 |
| 30 | 61.98 | 62.08 | 0.0383 | 0.1262 | 0.0278 |
| 40 | 61.93 | 62.24 | 0.0917 | 0.2545 | 0.0562 |
| 50 | 61.82 | 62.52 | 0.1633 | 0.3929 | 0.0867 |
| 75 | 61.24 | 63.73 | 0.3866 | 0.7249 | 0.1600 |
| 100 | 60.14 | 65.62 | 0.6366 | 1.0220 | 0.2255 |
| 125 | 58.49 | 68.12 | 0.8938 | 1.2883 | 0.2843 |
| 150 | 56.29 | 71.15 | 1.1500 | 1.5240 | 0.3363 |
| 200 | 50.26 | 78.58 | 1.6432 | 1.9031 | 0.4199 |
| 250 | 42.18 | 87.39 | 2.0988 | 2.1746 | 0.4798 |
| 300 | 32.23 | 97.20 | 2.5132 | 2.3662 | 0.5221 |
| 350 | 20.58 | 107.71 | 2.8888 | 2.5026 | 0.5522 |
| 400 | 7.39 | 118.71 | 3.2297 | 2.6016 | 0.5741 |
| 450 | −7.21 | 130.09 | 3.5406 | 2.6749 | 0.5902 |
| 500 | −23.09 | 141.74 | 3.8254 | 2.7304 | 0.6025 |
| 600 | −58.29 | 165.62 | 4.3306 | 2.8067 | 0.6193 |
| 700 | −97.53 | 190.03 | 4.7671 | 2.8552 | 0.6300 |
| 800 | −140.29 | 214.78 | 5.1506 | 2.8877 | 0.6372 |
| 900 | −186.18 | 239.77 | 5.4921 | 2.9105 | 0.6422 |
| 1000 | −234.85 | 264.93 | 5.7997 | 2.9270 | 0.6459 |

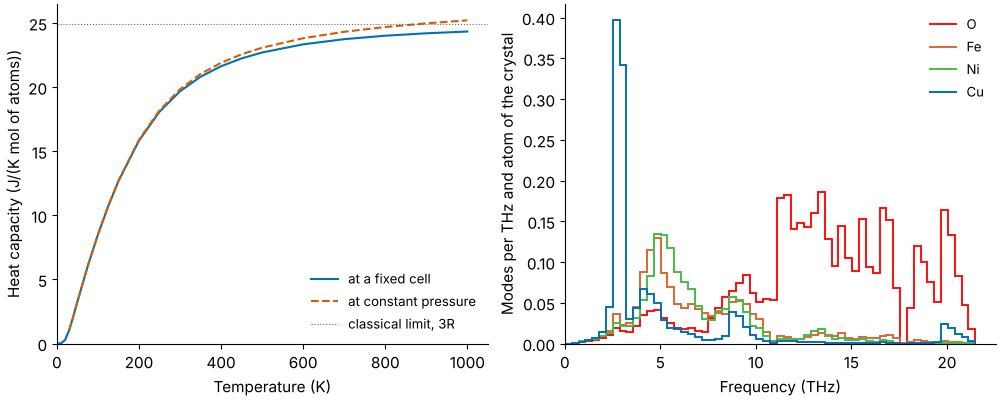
The lattice's heat capacity in ordering F2-9 (left), and the density of the phonons from which it comes, divided among the elements by their shares of each mode's kinetic energy (right).

#### Stiffness

The cell was strained by ±0.6% in each of the six Voigt directions, with shears as engineering strains, and its atoms were relaxed each time. x, y and z are the Cartesian axes in which the conventional cell's unit vectors are a = (0.144, −0.990, 0.000), b = (−1.000, 0.000, −0.001), c = (0.258, 0.298, −0.919). Stresses are in GPa, and positive in tension.

| Strain | xx | yy | zz | yz | xz | xy | Energy (meV/atom) | Largest shift (Å) |
| --- | --- | --- | --- | --- | --- | --- | --- | --- |
| +xx | 1.429 | 0.649 | 0.732 | −0.001 | 0.005 | −0.006 | 0.284 | 0.007 |
| −xx | −1.475 | −0.665 | −0.764 | −0.001 | −0.001 | 0.007 | 0.290 | 0.006 |
| +yy | 0.649 | 1.415 | 0.729 | 0.002 | −0.002 | −0.011 | 0.281 | 0.005 |
| −yy | −0.665 | −1.461 | −0.761 | 0.000 | −0.001 | 0.011 | 0.287 | 0.005 |
| +zz | 0.728 | 0.725 | 2.395 | −0.001 | −0.002 | −0.001 | 0.475 | 0.006 |
| −zz | −0.769 | −0.766 | −2.453 | 0.001 | 0.002 | 0.001 | 0.482 | 0.006 |
| +yz | 0.001 | 0.003 | 0.003 | 0.168 | 0.000 | 0.000 | 0.034 | 0.010 |
| −yz | 0.001 | 0.001 | 0.006 | −0.168 | 0.000 | 0.000 | 0.035 | 0.010 |
| +xz | 0.005 | 0.001 | 0.003 | 0.000 | 0.168 | −0.001 | 0.035 | 0.010 |
| −xz | −0.001 | 0.002 | 0.007 | −0.001 | −0.167 | 0.001 | 0.034 | 0.010 |
| +xy | −0.010 | −0.015 | −0.003 | −0.001 | −0.001 | 0.390 | 0.078 | 0.006 |
| −xy | 0.003 | 0.008 | −0.001 | 0.000 | 0.000 | −0.390 | 0.078 | 0.005 |

Each column of the stiffness is the difference between two such stresses over 0.012. So C₁₁ = (1.429 − (−1.475))/0.012 = 242.0 GPa. Making the matrix symmetric and giving it the relaxed structure's symmetry changes no entry by more than 0.1 GPa.

| C (GPa) | xx | yy | zz | yz | xz | xy |
| --- | --- | --- | --- | --- | --- | --- |
| xx | 242.0 | 109.5 | 124.7 | 0.0 | 0.5 | −1.1 |
| yy | 109.5 | 239.6 | 124.2 | 0.2 | −0.1 | −1.9 |
| zz | 124.7 | 124.2 | 404.1 | −0.2 | −0.3 | −0.2 |
| yz | 0.0 | 0.2 | −0.2 | 28.0 | 0.0 | 0.0 |
| xz | 0.5 | −0.1 | −0.3 | 0.0 | 27.9 | −0.2 |
| xy | −1.1 | −1.9 | −0.2 | 0.0 | −0.2 | 65.0 |

Its least eigenvalue is 27.9 GPa, so it resists every strain. Its inverse is the compliance S, and one over the sum of S's upper left nine entries is the static bulk modulus under even pressure, 167.3 GPa.

#### Grüneisen parameters

The force constants were calculated again in each of the twelve strained cells. A mode with eigenvector e and angular frequency ω then has γᵢ = −⟨e|∂D/∂εᵢ|e⟩/(2ω²) = −∂ln ω/∂εᵢ, where D is the dynamical matrix, and its volume parameter is the mean of γ along x, y and z. The optical modes at Γ are these. Modes within 0.005 THz share their mean. No separate long-range electric term is added to the phonons, so the splitting of longitudinal from transverse optical modes is missing at Γ and rough near it.

| Mode | THz | Mostly | γ xx | γ yy | γ zz | γ volume |
| --- | --- | --- | --- | --- | --- | --- |
| 4 | 2.70 | Cu 85% | 0.76 | 0.92 | −0.59 | 0.37 |
| 5 | 2.73 | Cu 87% | 0.68 | 1.01 | −0.59 | 0.36 |
| 6 | 2.76 | Cu 89% | 0.92 | 1.38 | −0.59 | 0.57 |
| 7 | 2.78 | Cu 85% | 1.57 | 0.78 | −0.33 | 0.68 |
| 8 | 2.80 | Cu 75% | 1.33 | 1.36 | 0.08 | 0.92 |
| 9 | 2.82 | Cu 87% | 1.62 | 1.03 | −0.32 | 0.78 |
| 10 | 2.84 | Cu 89% | 0.84 | 0.62 | −0.27 | 0.40 |
| 11 | 2.86 | Cu 90% | 0.35 | 0.82 | −0.42 | 0.25 |
| 12 | 2.88 | Cu 94% | 0.81 | 0.26 | −0.75 | 0.11 |
| 13 | 2.89 | Cu 92% | 0.71 | 0.60 | −0.59 | 0.24 |
| 14 | 2.90 | Cu 94% | 0.62 | 0.66 | −0.58 | 0.23 |
| 15 | 2.93 | Cu 93% | 0.47 | 0.58 | −0.47 | 0.19 |
| 16 | 2.94 | Cu 92% | 0.65 | 0.40 | −0.40 | 0.22 |
| 17 | 2.99 | Cu 91% | 0.28 | 0.52 | −0.31 | 0.16 |
| 18 | 3.06 | Fe 41% | 1.15 | 2.03 | 2.17 | 1.79 |
| 19 | 3.10 | Cu 32% | 1.43 | 1.28 | 1.47 | 1.39 |
| 20 | 3.68 | Cu 70% | −0.37 | −0.40 | −0.36 | −0.38 |
| 21 | 3.69 | Cu 69% | −0.34 | −0.32 | −0.44 | −0.37 |
| 22 | 3.73 | Cu 44% | 0.83 | 0.67 | 0.41 | 0.64 |
| 23 | 3.81 | Cu 40% | 1.12 | 0.62 | 0.66 | 0.80 |
| 24 | 3.99 | Cu 40% | 0.88 | 1.02 | 1.29 | 1.07 |
| 25 | 4.08 | Cu 36% | 0.79 | 0.61 | 1.13 | 0.85 |
| 26 | 4.25 | Cu 41% | 0.68 | 1.29 | 0.68 | 0.88 |
| 27 | 4.34 | Fe 51% | 1.39 | 0.93 | 0.85 | 1.06 |
| 28 | 4.35 | Fe 54% | 1.19 | 0.97 | 0.68 | 0.95 |
| 29 | 4.40 | Fe 53% | 1.09 | 0.95 | 0.82 | 0.95 |
| 30 | 4.50 | Fe 42% | 1.09 | 1.28 | 0.45 | 0.94 |
| 31 | 4.60 | Ni 38% | 1.22 | 1.09 | 1.02 | 1.11 |
| 32 | 4.67 | Fe 46% | 0.99 | 0.86 | 0.34 | 0.73 |
| 33 | 4.68 | Ni 44% | 0.69 | 0.74 | 0.05 | 0.49 |
| 34 | 4.77 | Fe 60% | 0.90 | 1.03 | 0.34 | 0.76 |
| 35 | 4.80 | Fe 54% | 0.73 | 0.99 | 0.31 | 0.68 |
| 36 | 4.84 | Fe 43% | 0.72 | 0.79 | 0.14 | 0.55 |
| 37 | 4.91 | Ni 52% | 0.93 | 0.99 | 0.31 | 0.74 |
| 38 | 4.98 | Ni 49% | 1.00 | 0.88 | 0.60 | 0.83 |
| 39 | 4.98 | Ni 31% | 0.80 | 1.05 | 0.61 | 0.82 |
| 40 | 5.09 | Fe 39% | 1.01 | 1.00 | 0.73 | 0.91 |
| 41 | 5.21 | Ni 55% | 1.27 | 0.76 | 0.78 | 0.94 |
| 42 | 5.26 | Ni 55% | 0.86 | 0.97 | 0.95 | 0.93 |
| 43 | 5.29 | Ni 56% | 1.28 | 1.00 | 1.24 | 1.17 |
| 44 | 5.46 | Ni 56% | 1.00 | 1.04 | 0.88 | 0.97 |
| 45 | 5.50 | Ni 61% | 1.07 | 1.28 | 0.94 | 1.10 |
| 46 | 5.68 | Ni 52% | 1.18 | 1.07 | 1.10 | 1.12 |
| 47 | 5.80 | Ni 67% | 1.14 | 1.10 | 0.95 | 1.06 |
| 48 | 5.84 | Fe 45% | 0.68 | 1.59 | 1.06 | 1.11 |
| 49 | 6.01 | Fe 43% | 1.26 | 0.91 | 0.99 | 1.05 |
| 50 | 6.06 | Ni 52% | 1.10 | 1.50 | 1.24 | 1.28 |
| 51 | 6.35 | Ni 47% | 1.25 | 1.27 | 1.28 | 1.26 |
| 52 | 6.50 | Ni 59% | 1.52 | 1.22 | 1.36 | 1.37 |
| 53 | 6.59 | Ni 63% | 1.26 | 1.99 | 1.61 | 1.62 |
| 54 | 6.69 | Ni 54% | 1.69 | 1.11 | 1.55 | 1.45 |
| 55 | 6.74 | Ni 51% | 1.53 | 1.62 | 1.67 | 1.60 |
| 56 | 6.94 | Fe 59% | 1.71 | 1.07 | 1.51 | 1.43 |
| 57 | 7.65 | O 66% | 4.59 | 1.34 | 3.76 | 3.23 |
| 58 | 7.81 | O 58% | 1.42 | 3.84 | 3.26 | 2.84 |
| 59 | 8.16 | Ni 37% | 2.09 | 1.72 | 2.12 | 1.98 |
| 60 | 8.22 | O 34% | 1.28 | 2.51 | 2.24 | 2.01 |
| 61 | 8.30 | Fe 39% | 1.14 | 1.15 | 1.69 | 1.33 |
| 62 | 8.40 | Fe 39% | 1.28 | 1.26 | 1.77 | 1.44 |
| 63 | 8.40 | Fe 40% | 1.28 | 1.26 | 1.77 | 1.44 |
| 64 | 8.52 | Ni 42% | 0.99 | 1.27 | 1.54 | 1.27 |
| 65 | 8.69 | Ni 33% | 1.60 | 1.58 | 1.96 | 1.71 |
| 66 | 8.72 | Cu 52% | 1.17 | 1.23 | 1.09 | 1.16 |
| 67 | 8.77 | Fe 30% | 1.81 | 1.45 | 1.82 | 1.69 |
| 68 | 8.84 | Ni 32% | 1.21 | 1.67 | 1.66 | 1.51 |
| 69 | 8.92 | Ni 31% | 1.19 | 1.74 | 1.74 | 1.56 |
| 70 | 8.97 | Fe 35% | 1.32 | 1.41 | 1.61 | 1.45 |
| 71 | 9.00 | Ni 30% | 1.28 | 1.46 | 1.60 | 1.45 |
| 72 | 9.21 | O 63% | 2.59 | 1.36 | 2.19 | 2.04 |
| 73 | 9.27 | O 74% | 3.05 | 0.65 | 2.15 | 1.95 |
| 74 | 9.39 | O 56% | 1.33 | 2.72 | 2.20 | 2.09 |
| 75 | 9.53 | O 40% | 1.83 | 1.29 | 1.72 | 1.61 |
| 76 | 9.59 | O 36% | 1.31 | 1.99 | 1.96 | 1.75 |
| 77 | 9.68 | Fe 51% | 1.59 | 1.32 | 1.63 | 1.51 |
| 78 | 9.80 | O 84% | 2.28 | 1.69 | 2.21 | 2.06 |
| 79 | 10.15 | O 53% | 1.53 | 1.48 | 1.66 | 1.56 |
| 80 | 10.30 | O 56% | 1.42 | 1.60 | 1.73 | 1.58 |
| 81 | 10.58 | O 94% | 1.85 | 2.34 | 1.84 | 2.01 |
| 82 | 11.18 | O 92% | 1.80 | 1.98 | 2.63 | 2.14 |
| 83 | 11.24 | O 92% | 1.77 | 1.90 | 2.49 | 2.05 |
| 84 | 11.34 | O 92% | 1.80 | 1.87 | 2.49 | 2.05 |
| 85 | 11.48 | O 91% | 1.81 | 1.89 | 2.61 | 2.11 |
| 86 | 11.57 | O 92% | 2.33 | 1.46 | 2.49 | 2.09 |
| 87 | 11.70 | O 92% | 1.69 | 1.91 | 2.42 | 2.01 |
| 88 | 11.82 | O 92% | 1.94 | 1.85 | 2.62 | 2.14 |
| 89 | 11.93 | O 93% | 1.96 | 1.70 | 1.76 | 1.81 |
| 90 | 11.97 | O 94% | 2.72 | 1.21 | 1.66 | 1.86 |
| 91 | 12.08 | O 93% | 0.76 | 2.91 | 1.81 | 1.83 |
| 92 | 12.11 | O 94% | 2.44 | 1.36 | 1.47 | 1.76 |
| 93 | 12.30 | O 94% | 1.28 | 2.42 | 1.53 | 1.75 |
| 94 | 12.33 | O 93% | 2.08 | 1.52 | 1.47 | 1.69 |
| 95 | 12.70 | O 81% | 1.41 | 1.43 | 1.96 | 1.60 |
| 96 | 12.82 | O 83% | 1.34 | 1.41 | 1.86 | 1.54 |
| 97 | 13.11 | O 85% | 1.35 | 1.32 | 1.78 | 1.49 |
| 98 | 13.16 | O 83% | 1.41 | 1.24 | 1.82 | 1.49 |
| 99 | 13.21 | O 86% | 1.32 | 1.61 | 1.72 | 1.55 |
| 100 | 13.22 | O 92% | 1.55 | 1.63 | 1.45 | 1.54 |
| 101 | 13.25 | O 87% | 1.50 | 1.52 | 1.75 | 1.59 |
| 102 | 13.31 | O 85% | 1.37 | 1.27 | 1.76 | 1.47 |
| 103 | 13.46 | O 85% | 1.47 | 1.38 | 1.86 | 1.57 |
| 104 | 13.59 | O 87% | 1.43 | 1.39 | 1.75 | 1.53 |
| 105 | 13.81 | O 87% | 1.35 | 1.41 | 1.86 | 1.54 |
| 106 | 13.87 | O 87% | 1.41 | 1.39 | 1.72 | 1.51 |
| 107 | 14.16 | O 86% | 1.38 | 1.33 | 1.77 | 1.49 |
| 108 | 14.27 | O 86% | 1.47 | 1.30 | 1.61 | 1.46 |
| 109 | 14.35 | O 86% | 1.52 | 1.52 | 1.89 | 1.64 |
| 110 | 14.38 | O 87% | 1.27 | 1.34 | 1.77 | 1.46 |
| 111 | 14.40 | O 87% | 1.32 | 1.34 | 1.76 | 1.47 |
| 112 | 14.57 | O 87% | 1.29 | 1.26 | 1.64 | 1.40 |
| 113 | 14.75 | O 90% | 1.25 | 1.29 | 1.71 | 1.41 |
| 114 | 15.03 | O 90% | 1.14 | 1.18 | 1.82 | 1.38 |
| 115 | 15.29 | O 92% | 1.08 | 1.12 | 1.28 | 1.16 |
| 116 | 15.30 | O 93% | 1.10 | 1.04 | 1.22 | 1.12 |
| 117 | 15.59 | O 92% | 1.09 | 1.10 | 1.21 | 1.14 |
| 118 | 15.63 | O 93% | 1.14 | 0.97 | 1.29 | 1.14 |
| 119 | 16.08 | O 89% | 1.00 | 1.14 | 1.27 | 1.14 |
| 120 | 16.12 | O 86% | 1.00 | 1.09 | 1.26 | 1.12 |
| 121 | 16.48 | O 89% | 1.03 | 1.01 | 1.30 | 1.11 |
| 122 | 16.57 | O 93% | 1.10 | 1.12 | 1.48 | 1.23 |
| 123 | 16.75 | O 93% | 1.02 | 1.01 | 1.37 | 1.13 |
| 124 | 16.82 | O 90% | 1.03 | 1.00 | 1.38 | 1.13 |
| 125 | 16.91 | O 94% | 1.13 | 1.08 | 1.30 | 1.17 |
| 126 | 16.98 | O 92% | 1.04 | 1.05 | 1.43 | 1.17 |
| 127 | 17.22 | O 90% | 1.00 | 1.04 | 1.45 | 1.16 |
| 128 | 17.37 | O 90% | 0.99 | 0.96 | 1.43 | 1.13 |
| 129 | 18.25 | O 95% | 1.08 | 1.06 | 2.81 | 1.65 |
| 130 | 18.42 | O 96% | 1.10 | 1.01 | 2.74 | 1.62 |
| 131 | 18.53 | O 96% | 1.06 | 1.10 | 2.61 | 1.59 |
| 132 | 18.81 | O 96% | 1.07 | 1.12 | 2.60 | 1.60 |
| 133 | 18.90 | O 95% | 1.11 | 1.06 | 2.52 | 1.56 |
| 134 | 18.96 | O 97% | 1.05 | 1.09 | 2.41 | 1.51 |
| 135 | 19.12 | O 97% | 1.02 | 1.02 | 2.32 | 1.45 |
| 136 | 19.81 | O 83% | 1.08 | 1.11 | 3.08 | 1.76 |
| 137 | 19.88 | O 85% | 1.11 | 1.06 | 2.88 | 1.68 |
| 138 | 19.95 | O 83% | 1.12 | 1.12 | 2.92 | 1.72 |
| 139 | 20.18 | O 83% | 1.10 | 1.11 | 2.91 | 1.71 |
| 140 | 20.33 | O 84% | 1.10 | 1.06 | 2.71 | 1.62 |
| 141 | 20.41 | O 84% | 1.10 | 1.09 | 2.68 | 1.62 |
| 142 | 20.49 | O 84% | 1.04 | 1.02 | 2.67 | 1.58 |
| 143 | 20.71 | O 92% | 1.07 | 1.06 | 2.01 | 1.38 |
| 144 | 21.06 | O 86% | 1.10 | 1.07 | 2.48 | 1.55 |

Over the whole mesh, with the branches numbered by frequency at each wave vector:

| Branch | Range (THz) | Mean γ | Its standard deviation | Heat capacity at 300 K (k) | Mostly |
| --- | --- | --- | --- | --- | --- |
| 1 | 0.41 to 2.44 | −0.08 | 1.07 | 0.994 | Cu 30% |
| 2 | 0.43 to 2.53 | 0.24 | 0.67 | 0.992 | Cu 41% |
| 3 | 0.80 to 2.66 | 0.61 | 0.60 | 0.988 | Cu 58% |
| 4 | 2.13 to 2.73 | 0.35 | 0.45 | 0.986 | Cu 65% |
| 5 | 2.44 to 2.75 | 0.36 | 0.34 | 0.985 | Cu 74% |
| 6 | 2.45 to 2.78 | 0.40 | 0.24 | 0.985 | Cu 79% |
| 7 | 2.56 to 2.81 | 0.46 | 0.21 | 0.984 | Cu 83% |
| 8 | 2.66 to 2.83 | 0.54 | 0.20 | 0.984 | Cu 87% |
| 9 | 2.74 to 2.84 | 0.58 | 0.18 | 0.983 | Cu 88% |
| 10 | 2.79 to 2.87 | 0.58 | 0.18 | 0.983 | Cu 90% |
| 11 | 2.82 to 2.89 | 0.52 | 0.17 | 0.983 | Cu 90% |
| 12 | 2.83 to 2.91 | 0.40 | 0.17 | 0.983 | Cu 90% |
| 13 | 2.85 to 2.93 | 0.32 | 0.15 | 0.982 | Cu 90% |
| 14 | 2.88 to 2.96 | 0.23 | 0.11 | 0.982 | Cu 91% |
| 15 | 2.89 to 2.97 | 0.17 | 0.12 | 0.982 | Cu 91% |
| 16 | 2.93 to 3.01 | 0.16 | 0.14 | 0.982 | Cu 90% |
| 17 | 2.94 to 3.12 | 0.19 | 0.16 | 0.981 | Cu 87% |
| 18 | 2.95 to 3.42 | 0.51 | 0.46 | 0.980 | Cu 57% |
| 19 | 3.02 to 3.72 | 0.71 | 0.42 | 0.977 | Cu 42% |
| 20 | 3.10 to 3.84 | 0.82 | 0.38 | 0.974 | Cu 32% |
| 21 | 3.29 to 4.02 | 0.78 | 0.44 | 0.971 | Fe 33% |
| 22 | 3.62 to 4.09 | 0.64 | 0.39 | 0.969 | Fe 33% |
| 23 | 3.74 to 4.19 | 0.67 | 0.32 | 0.967 | Fe 34% |
| 24 | 3.78 to 4.25 | 0.74 | 0.28 | 0.966 | Fe 37% |
| 25 | 3.98 to 4.28 | 0.76 | 0.23 | 0.964 | Fe 37% |
| 26 | 4.04 to 4.39 | 0.75 | 0.22 | 0.963 | Fe 37% |
| 27 | 4.13 to 4.48 | 0.81 | 0.18 | 0.961 | Fe 39% |
| 28 | 4.21 to 4.54 | 0.80 | 0.17 | 0.960 | Fe 36% |
| 29 | 4.25 to 4.56 | 0.79 | 0.17 | 0.959 | Fe 37% |
| 30 | 4.36 to 4.64 | 0.79 | 0.14 | 0.958 | Fe 38% |
| 31 | 4.40 to 4.70 | 0.79 | 0.15 | 0.956 | Fe 40% |
| 32 | 4.45 to 4.77 | 0.79 | 0.13 | 0.955 | Fe 39% |
| 33 | 4.56 to 4.85 | 0.81 | 0.12 | 0.954 | Fe 39% |
| 34 | 4.63 to 4.92 | 0.82 | 0.13 | 0.953 | Fe 37% |
| 35 | 4.73 to 4.97 | 0.83 | 0.10 | 0.952 | Ni 38% |
| 36 | 4.80 to 5.03 | 0.82 | 0.09 | 0.950 | Ni 40% |
| 37 | 4.87 to 5.13 | 0.84 | 0.09 | 0.949 | Ni 42% |
| 38 | 4.92 to 5.18 | 0.86 | 0.09 | 0.948 | Ni 44% |
| 39 | 4.96 to 5.23 | 0.89 | 0.10 | 0.947 | Ni 46% |
| 40 | 4.99 to 5.36 | 0.90 | 0.12 | 0.946 | Ni 46% |
| 41 | 5.08 to 5.43 | 0.93 | 0.09 | 0.944 | Ni 48% |
| 42 | 5.12 to 5.50 | 0.94 | 0.11 | 0.942 | Ni 50% |
| 43 | 5.23 to 5.59 | 0.97 | 0.12 | 0.940 | Ni 50% |
| 44 | 5.30 to 5.67 | 0.99 | 0.11 | 0.939 | Ni 49% |
| 45 | 5.39 to 5.72 | 1.01 | 0.09 | 0.937 | Ni 53% |
| 46 | 5.45 to 5.85 | 1.06 | 0.11 | 0.935 | Ni 53% |
| 47 | 5.54 to 5.95 | 1.08 | 0.13 | 0.933 | Ni 53% |
| 48 | 5.62 to 6.04 | 1.18 | 0.15 | 0.930 | Ni 51% |
| 49 | 5.77 to 6.20 | 1.26 | 0.16 | 0.927 | Ni 51% |
| 50 | 5.96 to 6.28 | 1.27 | 0.15 | 0.924 | Ni 48% |
| 51 | 6.03 to 6.56 | 1.29 | 0.15 | 0.921 | Ni 50% |
| 52 | 6.10 to 6.68 | 1.31 | 0.17 | 0.917 | Ni 50% |
| 53 | 6.26 to 6.82 | 1.35 | 0.18 | 0.914 | Ni 48% |
| 54 | 6.34 to 6.95 | 1.37 | 0.18 | 0.910 | Ni 45% |
| 55 | 6.51 to 7.14 | 1.36 | 0.17 | 0.906 | Ni 44% |
| 56 | 6.67 to 7.33 | 1.37 | 0.19 | 0.902 | Ni 40% |
| 57 | 6.74 to 7.73 | 1.36 | 0.28 | 0.897 | Ni 39% |
| 58 | 7.10 to 7.86 | 1.59 | 0.43 | 0.890 | Fe 43% |
| 59 | 7.28 to 8.12 | 1.76 | 0.49 | 0.884 | Fe 39% |
| 60 | 7.50 to 8.23 | 1.99 | 0.45 | 0.878 | O 33% |
| 61 | 7.69 to 8.31 | 2.07 | 0.39 | 0.873 | O 36% |
| 62 | 7.88 to 8.50 | 2.09 | 0.33 | 0.868 | O 37% |
| 63 | 8.08 to 8.61 | 2.04 | 0.34 | 0.864 | O 38% |
| 64 | 8.21 to 8.70 | 2.05 | 0.25 | 0.859 | O 41% |
| 65 | 8.36 to 8.81 | 1.94 | 0.27 | 0.856 | O 36% |
| 66 | 8.50 to 8.96 | 1.80 | 0.26 | 0.852 | O 31% |
| 67 | 8.67 to 9.03 | 1.75 | 0.25 | 0.849 | O 31% |
| 68 | 8.77 to 9.09 | 1.70 | 0.23 | 0.846 | O 29% |
| 69 | 8.85 to 9.18 | 1.73 | 0.21 | 0.843 | O 30% |
| 70 | 8.90 to 9.30 | 1.73 | 0.21 | 0.840 | O 33% |
| 71 | 9.01 to 9.38 | 1.75 | 0.22 | 0.837 | O 35% |
| 72 | 9.11 to 9.44 | 1.78 | 0.23 | 0.835 | O 39% |
| 73 | 9.23 to 9.57 | 1.79 | 0.19 | 0.831 | O 43% |
| 74 | 9.34 to 9.67 | 1.77 | 0.21 | 0.827 | O 45% |
| 75 | 9.48 to 9.81 | 1.76 | 0.23 | 0.824 | O 48% |
| 76 | 9.55 to 9.97 | 1.71 | 0.22 | 0.820 | O 48% |
| 77 | 9.67 to 10.45 | 1.56 | 0.18 | 0.813 | O 41% |
| 78 | 9.80 to 10.66 | 1.62 | 0.22 | 0.807 | O 52% |
| 79 | 9.94 to 10.78 | 1.55 | 0.25 | 0.802 | O 50% |
| 80 | 10.15 to 10.86 | 1.60 | 0.28 | 0.796 | O 60% |
| 81 | 10.41 to 11.11 | 1.91 | 0.07 | 0.786 | O 89% |
| 82 | 10.78 to 11.20 | 1.97 | 0.08 | 0.775 | O 91% |
| 83 | 11.20 to 11.33 | 2.02 | 0.05 | 0.769 | O 91% |
| 84 | 11.31 to 11.36 | 1.98 | 0.04 | 0.766 | O 91% |
| 85 | 11.35 to 11.52 | 2.04 | 0.05 | 0.763 | O 91% |
| 86 | 11.46 to 11.57 | 2.02 | 0.03 | 0.759 | O 92% |
| 87 | 11.54 to 11.72 | 2.00 | 0.04 | 0.755 | O 91% |
| 88 | 11.65 to 11.83 | 2.05 | 0.05 | 0.751 | O 91% |
| 89 | 11.75 to 12.10 | 2.04 | 0.06 | 0.746 | O 90% |
| 90 | 11.92 to 12.23 | 1.93 | 0.09 | 0.741 | O 91% |
| 91 | 11.99 to 12.30 | 1.88 | 0.07 | 0.738 | O 92% |
| 92 | 12.13 to 12.37 | 1.82 | 0.08 | 0.733 | O 92% |
| 93 | 12.21 to 12.56 | 1.79 | 0.07 | 0.729 | O 92% |
| 94 | 12.33 to 12.67 | 1.72 | 0.04 | 0.724 | O 92% |
| 95 | 12.53 to 12.83 | 1.67 | 0.04 | 0.717 | O 88% |
| 96 | 12.62 to 12.93 | 1.63 | 0.04 | 0.714 | O 87% |
| 97 | 12.73 to 13.11 | 1.62 | 0.03 | 0.709 | O 88% |
| 98 | 12.95 to 13.17 | 1.57 | 0.03 | 0.704 | O 85% |
| 99 | 13.05 to 13.25 | 1.54 | 0.02 | 0.700 | O 84% |
| 100 | 13.13 to 13.32 | 1.53 | 0.02 | 0.697 | O 85% |
| 101 | 13.25 to 13.41 | 1.53 | 0.02 | 0.694 | O 85% |
| 102 | 13.33 to 13.51 | 1.52 | 0.02 | 0.691 | O 85% |
| 103 | 13.42 to 13.61 | 1.51 | 0.03 | 0.687 | O 85% |
| 104 | 13.51 to 13.79 | 1.50 | 0.02 | 0.683 | O 86% |
| 105 | 13.63 to 13.91 | 1.48 | 0.02 | 0.678 | O 86% |
| 106 | 13.79 to 14.03 | 1.46 | 0.02 | 0.673 | O 87% |
| 107 | 13.95 to 14.24 | 1.45 | 0.02 | 0.665 | O 87% |
| 108 | 14.12 to 14.50 | 1.42 | 0.02 | 0.658 | O 87% |
| 109 | 14.25 to 14.58 | 1.41 | 0.02 | 0.653 | O 87% |
| 110 | 14.40 to 14.67 | 1.40 | 0.03 | 0.649 | O 88% |
| 111 | 14.50 to 14.80 | 1.38 | 0.04 | 0.645 | O 89% |
| 112 | 14.58 to 14.99 | 1.35 | 0.06 | 0.640 | O 89% |
| 113 | 14.74 to 15.20 | 1.33 | 0.06 | 0.632 | O 89% |
| 114 | 14.88 to 15.45 | 1.23 | 0.06 | 0.622 | O 89% |
| 115 | 15.24 to 15.62 | 1.17 | 0.03 | 0.616 | O 91% |
| 116 | 15.32 to 15.73 | 1.16 | 0.03 | 0.612 | O 91% |
| 117 | 15.46 to 15.83 | 1.15 | 0.02 | 0.608 | O 92% |
| 118 | 15.61 to 16.00 | 1.15 | 0.03 | 0.603 | O 90% |
| 119 | 15.82 to 16.08 | 1.15 | 0.03 | 0.597 | O 90% |
| 120 | 16.08 to 16.34 | 1.14 | 0.02 | 0.587 | O 89% |
| 121 | 16.29 to 16.55 | 1.17 | 0.02 | 0.579 | O 92% |
| 122 | 16.44 to 16.67 | 1.18 | 0.02 | 0.574 | O 92% |
| 123 | 16.56 to 16.80 | 1.16 | 0.02 | 0.569 | O 92% |
| 124 | 16.69 to 16.88 | 1.16 | 0.02 | 0.565 | O 92% |
| 125 | 16.75 to 17.01 | 1.16 | 0.02 | 0.562 | O 91% |
| 126 | 16.93 to 17.10 | 1.16 | 0.02 | 0.558 | O 91% |
| 127 | 17.02 to 17.25 | 1.17 | 0.03 | 0.553 | O 91% |
| 128 | 17.22 to 17.56 | 1.12 | 0.03 | 0.547 | O 88% |
| 129 | 18.12 to 18.31 | 1.65 | 0.01 | 0.515 | O 96% |
| 130 | 18.28 to 18.48 | 1.64 | 0.01 | 0.509 | O 96% |
| 131 | 18.42 to 18.69 | 1.61 | 0.01 | 0.503 | O 96% |
| 132 | 18.57 to 18.86 | 1.57 | 0.01 | 0.497 | O 95% |
| 133 | 18.75 to 19.21 | 1.54 | 0.01 | 0.490 | O 95% |
| 134 | 18.98 to 19.42 | 1.50 | 0.02 | 0.481 | O 95% |
| 135 | 19.14 to 19.63 | 1.50 | 0.05 | 0.473 | O 93% |
| 136 | 19.67 to 19.83 | 1.73 | 0.04 | 0.462 | O 84% |
| 137 | 19.72 to 19.92 | 1.61 | 0.06 | 0.458 | O 87% |
| 138 | 19.90 to 20.05 | 1.68 | 0.05 | 0.455 | O 85% |
| 139 | 19.95 to 20.18 | 1.68 | 0.04 | 0.451 | O 84% |
| 140 | 19.99 to 20.32 | 1.60 | 0.06 | 0.448 | O 86% |
| 141 | 20.18 to 20.49 | 1.58 | 0.07 | 0.443 | O 86% |
| 142 | 20.36 to 20.73 | 1.58 | 0.06 | 0.437 | O 85% |
| 143 | 20.52 to 20.98 | 1.55 | 0.05 | 0.430 | O 85% |
| 144 | 20.79 to 21.48 | 1.53 | 0.02 | 0.418 | O 84% |

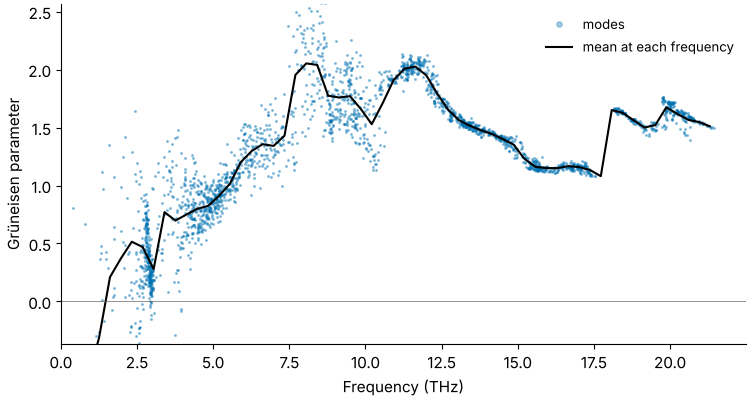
The volume Grüneisen parameters of 2,500 modes of ordering F2-9 picked at random from the mesh, of which 18 lie outside the plot. A positive one softens as the crystal swells. Modes with a negative one hold 1.6% of the heat capacity at 300 K.

#### Expansion to first order

Warming at a fixed cell builds up a thermal pressure, positive in compression, whose slope with temperature is Σ c·γᵢ/V over the modes, where c is a mode's heat capacity. Letting the cell yield turns that into α = S·Σ c·γ/V. At 300 K, Cv = 2.3662 k per atom and V = 10.508 Å³ per atom, so Cv/V = 3.1089 MPa/K.

| Direction | γ, weighted by heat capacity | Thermal pressure's slope (MPa/K) | α (10⁻⁶/K) |
| --- | --- | --- | --- |
| xx | 1.215 | 3.777 | 9.48 |
| yy | 1.203 | 3.738 | 9.36 |
| zz | 1.233 | 3.832 | 3.68 |
| yz | 0.000 | 0.001 | 0.01 |
| xz | −0.008 | −0.026 | −1.05 |
| xy | −0.023 | −0.071 | −0.66 |

The first three add up to a volume coefficient of 22.5×10⁻⁶/K, and the shears are engineering strains. The tensor's principal values are 3.6, 9.1, 9.8×10⁻⁶/K. Zero-point motion alone swells the static cell by 0.77% in volume. The heat capacity at constant pressure adds T·V·α·C·α, which is 0.0194 k per atom at 300 K.

| T (K) | γ = αBV/Cv | α along a (10⁻⁶/K) | along b | along c | α volume | Volume over the static one (%) | Cp (J/(K mol of atoms)) |
| --- | --- | --- | --- | --- | --- | --- | --- |
| 30 | 0.576 | 0.48 | 0.47 | −0.24 | 0.57 | 0.768 | 1.049 |
| 40 | 0.650 | 0.97 | 0.94 | −0.35 | 1.30 | 0.769 | 2.116 |
| 50 | 0.713 | 1.50 | 1.45 | −0.36 | 2.20 | 0.771 | 3.268 |
| 75 | 0.854 | 2.82 | 2.76 | −0.06 | 4.86 | 0.780 | 6.029 |
| 100 | 0.968 | 4.07 | 4.03 | 0.51 | 7.76 | 0.795 | 8.504 |
| 125 | 1.049 | 5.21 | 5.19 | 1.18 | 10.61 | 0.818 | 10.727 |
| 150 | 1.103 | 6.21 | 6.19 | 1.86 | 13.20 | 0.848 | 12.699 |
| 200 | 1.165 | 7.73 | 7.74 | 3.09 | 17.41 | 0.925 | 15.888 |
| 250 | 1.196 | 8.76 | 8.78 | 4.05 | 20.41 | 1.020 | 18.191 |
| 300 | 1.212 | 9.46 | 9.48 | 4.77 | 22.52 | 1.128 | 19.835 |
| 350 | 1.222 | 9.93 | 9.96 | 5.29 | 24.01 | 1.244 | 21.022 |
| 400 | 1.228 | 10.28 | 10.30 | 5.68 | 25.09 | 1.367 | 21.898 |
| 450 | 1.232 | 10.52 | 10.55 | 5.97 | 25.88 | 1.495 | 22.561 |
| 500 | 1.235 | 10.71 | 10.74 | 6.20 | 26.49 | 1.626 | 23.075 |
| 600 | 1.239 | 10.96 | 11.00 | 6.51 | 27.31 | 1.895 | 23.813 |
| 700 | 1.242 | 11.12 | 11.16 | 6.71 | 27.84 | 2.171 | 24.317 |
| 800 | 1.243 | 11.23 | 11.26 | 6.84 | 28.19 | 2.451 | 24.687 |
| 900 | 1.244 | 11.30 | 11.34 | 6.94 | 28.43 | 2.735 | 24.975 |
| 1000 | 1.245 | 11.35 | 11.39 | 7.01 | 28.61 | 3.020 | 25.209 |

Under 30 K the mesh is too coarse for the few modes that count.

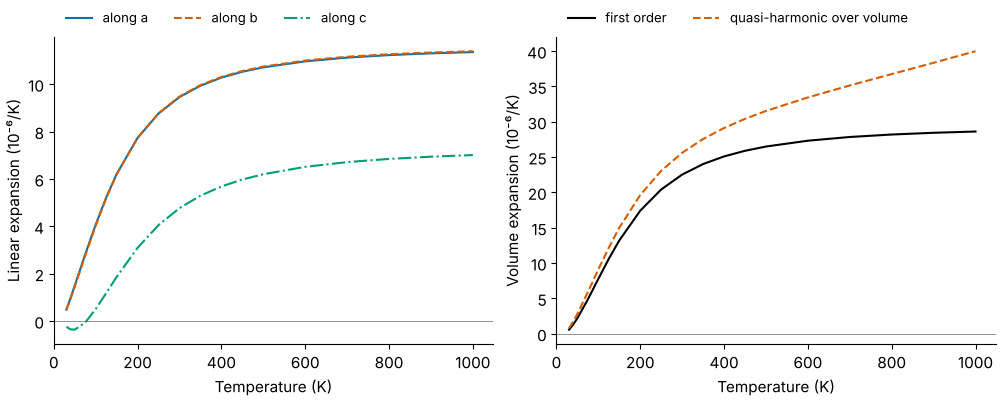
The coefficients of thermal expansion of ordering F2-9, along the conventional cell's axes to first order (left) and of its volume (right). The quasi-harmonic curve ends where its least free energy leaves the volumes in the fit, or at 1,000 K.

#### The quasi-harmonic approximation over volume

At each of these volumes the cell's shape and the atoms were relaxed in the static potential, and the phonons were calculated again. Energies are in meV per atom, the static one being measured from the static minimum.

| Change (%) | Volume (Å³/atom) | Static energy | Static pressure (GPa) | Lowest mode (THz) | Mean (THz) | Phonons' free energy at 0 K | 300 K | 600 K | 900 K | In the fit |
| --- | --- | --- | --- | --- | --- | --- | --- | --- | --- | --- |
| −3.5 | 10.140 | 7.13 | 6.410 | 0.41 | 10.483 | 65.03 | 36.59 | −51.03 | −175.74 | yes |
| −2.0 | 10.298 | 2.27 | 3.520 | 0.41 | 10.271 | 63.72 | 34.71 | −54.13 | −180.19 | yes |
| −1.0 | 10.403 | 0.56 | 1.715 | 0.41 | 10.132 | 62.85 | 33.47 | −56.22 | −183.19 | yes |
| 0.0 | 10.508 | 0.00 | 0.000 | 0.41 | 9.995 | 62.00 | 32.23 | −58.28 | −186.18 | yes |
| 1.0 | 10.613 | 0.54 | −1.632 | 0.41 | 9.860 | 61.17 | 30.99 | −60.38 | −189.20 | yes |
| 2.0 | 10.718 | 2.12 | −3.181 | 0.40 | 9.725 | 60.33 | 29.71 | −62.55 | −192.34 | yes |
| 3.5 | 10.876 | 6.34 | −5.355 | 0.38 | 9.527 | 59.10 | 27.78 | −65.87 | −197.16 | yes |
| 5.0 | 11.034 | 12.60 | −7.358 | 0.37 | 9.331 | 57.89 | 25.81 | −69.28 | −202.12 | yes |
| 7.0 | 11.244 | 23.87 | −9.779 | 0.35 | 9.077 | 56.31 | 23.13 | −73.98 | −208.97 | yes |
| 9.5 | 11.506 | 42.13 | −12.423 | 0.31 | 8.774 | 54.43 | 19.71 | −80.07 | −217.89 | yes |

The static energy is fitted by a third-order Birch–Murnaghan curve, which gives the calculated pressures within 0.04 GPa, and the phonons' free energy by a parabola, which misses it at 300 K by at most 0.029 meV per atom. Their sum F is least at the equilibrium volume. There B = V·∂²F/∂V², α = (∂s/∂V)/B with s the entropy, and Cp = Cv + T·V·B·α².

| T (K) | Volume (Å³/atom) | B (GPa) | α volume (10⁻⁶/K) | The same to first order | Cp (J/(K mol of atoms)) |
| --- | --- | --- | --- | --- | --- |
| 0 | 10.5895 | 163.4 | 0.0 | 0.0 | 0.000 |
| 50 | 10.5898 | 163.2 | 2.8 | 2.2 | 3.306 |
| 75 | 10.5912 | 162.9 | 5.9 | 4.9 | 6.105 |
| 100 | 10.5932 | 162.4 | 9.1 | 7.8 | 8.611 |
| 125 | 10.5960 | 161.9 | 12.2 | 10.6 | 10.857 |
| 150 | 10.5994 | 161.3 | 15.0 | 13.2 | 12.845 |
| 200 | 10.6090 | 159.9 | 19.6 | 17.4 | 16.049 |
| 250 | 10.6202 | 158.4 | 23.1 | 20.4 | 18.357 |
| 300 | 10.6332 | 156.8 | 25.6 | 22.5 | 20.004 |
| 350 | 10.6472 | 155.2 | 27.6 | 24.0 | 21.195 |
| 400 | 10.6622 | 153.5 | 29.1 | 25.1 | 22.078 |
| 450 | 10.6783 | 151.8 | 30.4 | 25.9 | 22.751 |
| 500 | 10.6947 | 150.1 | 31.5 | 26.5 | 23.279 |
| 600 | 10.7295 | 146.7 | 33.4 | 27.3 | 24.056 |
| 700 | 10.7664 | 143.1 | 35.1 | 27.8 | 24.615 |
| 800 | 10.8053 | 139.5 | 36.7 | 28.2 | 25.056 |
| 900 | 10.8460 | 135.8 | 38.3 | 28.4 | 25.433 |
| 1000 | 10.8883 | 132.0 | 40.0 | 28.6 | 25.776 |

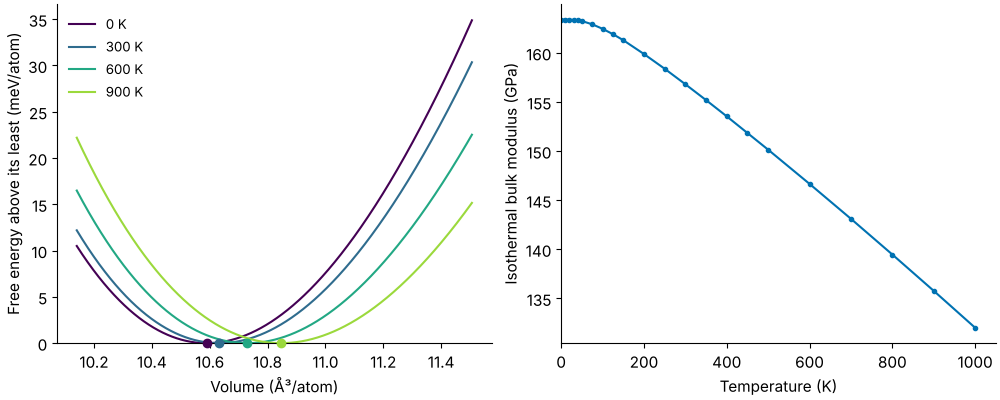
The fitted quasi-harmonic free energy of ordering F2-9 against volume, each curve measured from its own lowest value, with a dot on each minimum that lies inside the range (left). The bulk modulus is the curvature at the minimum (right).

#### Error bars

The first-order calculation was repeated with a supercell of 1680 atoms, a mesh of 6×6×4 and strains of ±1.0%. Its lowest mode is 0.56 THz. At 300 K the two runs give the following.

| Run | α along a (10⁻⁶/K) | along b | along c | α volume | γ = αBV/Cv | Static B (GPa) | Cp (J/(K mol of atoms)) | Entropy (J/(K mol of atoms)) |
| --- | --- | --- | --- | --- | --- | --- | --- | --- |
| Main | 9.46 | 9.48 | 4.77 | 22.52 | 1.21 | 167.33 | 19.83 | 20.90 |
| Repeated | 9.58 | 9.67 | 4.68 | 22.71 | 1.22 | 167.30 | 19.84 | 20.89 |

The fit over volume was repeated without an outer volume.

| Fit | B (GPa) | α volume (10⁻⁶/K) |
| --- | --- | --- |
| All volumes | 156.80 | 25.60 |
| Without the smallest | 156.97 | 25.39 |
| Without the largest | 156.97 | 25.57 |

| Value | Source | Arithmetic | Change |
| --- | --- | --- | --- |
| Volume expansion, first order (10⁻⁶/K) | supercell, mesh and strain | 22.71 − 22.52 | 0.19 |
| Volume expansion, first order (10⁻⁶/K) | the two theories | 25.60 − 22.52 | 3.08 |
| Volume expansion, quasi-harmonic over volume (10⁻⁶/K) | the two theories | 22.52 − 25.60 | −3.08 |
| Volume expansion, quasi-harmonic over volume (10⁻⁶/K) | the fit's range | 25.39 − 25.60 | −0.21 |
| Grüneisen parameter, αBV/Cv | supercell, mesh and strain | 1.22 − 1.21 | 0.01 |
| Grüneisen parameter, αBV/Cv | the two theories | 3.08 × 0.0538, which is BV/Cv in 10⁶ K | 0.17 |
| Cp (J/(K mol of atoms)) | supercell, mesh and strain | 19.84 − 19.83 | 0.01 |
| Cp (J/(K mol of atoms)) | the expansion's bar | 2 × 3.09/22.52 × 0.16, which is Cp − Cv | 0.04 |
| Vibrational entropy (J/(K mol of atoms)) | supercell, mesh and strain | 20.89 − 20.90 | −0.01 |
| Static bulk modulus (GPa) | supercell, mesh and strain | 167.30 − 167.33 | −0.03 |
| Bulk modulus, quasi-harmonic over volume (GPa) | the fit's range | 156.97 − 156.80 | 0.17 |

A value's bar is the root of the sum of the squares of its changes, and at least one in the last place that is printed.

### Ordering F2-1

The ordering (P2_1/m, 12 atoms) was taken from DFT and relaxed again in the learned potential, since phonons need a structure at rest in the forces that are used. Its volume went from 10.491 to 10.505 Å³ per atom, a change of 0.1%, and the furthest that an atom moved within the cell was 0.032 Å. The conventional cell is then a = 5.189, b = 3.005 and c = 8.267 Å, with α = 90.0°, β = 102.1° and γ = 90.0°.

The force constants come from moving each of the 12 atoms of the primitive cell by ±0.02 Å along three axes, in a supercell of 3132 atoms. On a mesh of 18×10×6 wave vectors, which avoids Γ, the frequencies reach 21.42 THz and average 10.01 THz. The lowest is 0.47 THz, so none is imaginary.

The mesh's modes are spread as follows, per atom of the crystal. Each mode is divided among the elements by their shares of its kinetic energy.

| Frequency (THz) | All | O | Fe | Ni | Cu |
| --- | --- | --- | --- | --- | --- |
| 0.00 to 0.71 | 0.0012 | 0.0003 | 0.0003 | 0.0003 | 0.0004 |
| 0.71 to 1.43 | 0.0091 | 0.0020 | 0.0024 | 0.0025 | 0.0022 |
| 1.43 to 2.14 | 0.0231 | 0.0044 | 0.0056 | 0.0055 | 0.0076 |
| 2.14 to 2.86 | 0.1819 | 0.0102 | 0.0181 | 0.0134 | 0.1402 |
| 2.86 to 3.57 | 0.1935 | 0.0104 | 0.0164 | 0.0152 | 0.1515 |
| 3.57 to 4.28 | 0.1281 | 0.0187 | 0.0422 | 0.0303 | 0.0369 |
| 4.28 to 5.00 | 0.2375 | 0.0292 | 0.0908 | 0.0760 | 0.0415 |
| 5.00 to 5.71 | 0.1846 | 0.0198 | 0.0557 | 0.0911 | 0.0179 |
| 5.71 to 6.43 | 0.1159 | 0.0125 | 0.0323 | 0.0596 | 0.0115 |
| 6.43 to 7.14 | 0.0951 | 0.0109 | 0.0328 | 0.0441 | 0.0072 |
| 7.14 to 7.85 | 0.0571 | 0.0104 | 0.0264 | 0.0174 | 0.0029 |
| 7.85 to 8.57 | 0.1034 | 0.0379 | 0.0293 | 0.0318 | 0.0044 |
| 8.57 to 9.28 | 0.1537 | 0.0542 | 0.0361 | 0.0380 | 0.0254 |
| 9.28 to 10.00 | 0.1247 | 0.0585 | 0.0316 | 0.0223 | 0.0122 |
| 10.00 to 10.71 | 0.0636 | 0.0330 | 0.0166 | 0.0109 | 0.0031 |
| 10.71 to 11.43 | 0.0603 | 0.0563 | 0.0019 | 0.0014 | 0.0007 |
| 11.43 to 12.14 | 0.1417 | 0.1282 | 0.0068 | 0.0043 | 0.0024 |
| 12.14 to 12.85 | 0.1148 | 0.1060 | 0.0039 | 0.0036 | 0.0013 |
| 12.85 to 13.57 | 0.1596 | 0.1352 | 0.0103 | 0.0127 | 0.0014 |
| 13.57 to 14.28 | 0.0903 | 0.0779 | 0.0072 | 0.0047 | 0.0005 |
| 14.28 to 15.00 | 0.1015 | 0.0893 | 0.0076 | 0.0040 | 0.0007 |
| 15.00 to 15.71 | 0.1028 | 0.0933 | 0.0049 | 0.0040 | 0.0006 |
| 15.71 to 16.42 | 0.0636 | 0.0573 | 0.0038 | 0.0022 | 0.0003 |
| 16.42 to 17.14 | 0.1285 | 0.1180 | 0.0073 | 0.0025 | 0.0008 |
| 17.14 to 17.85 | 0.0310 | 0.0275 | 0.0029 | 0.0005 | 0.0002 |
| 17.85 to 18.57 | 0.0529 | 0.0507 | 0.0017 | 0.0003 | 0.0001 |
| 18.57 to 19.28 | 0.0727 | 0.0699 | 0.0021 | 0.0004 | 0.0004 |
| 19.28 to 19.99 | 0.0904 | 0.0784 | 0.0015 | 0.0004 | 0.0101 |
| 19.99 to 20.71 | 0.0904 | 0.0771 | 0.0012 | 0.0005 | 0.0117 |
| 20.71 to 21.42 | 0.0269 | 0.0226 | 0.0004 | 0.0002 | 0.0037 |

#### Heat capacity and entropy

With x = hν/kT, a mode adds k·x²eˣ/(eˣ − 1)² to the heat capacity, k[x/(eˣ − 1) − ln(1 − e⁻ˣ)] to the entropy, and hν/2 + kT ln(1 − e⁻ˣ) to the free energy. These are averaged over the mesh, and given per atom. The mean square frequency is 130.45 THz², which corresponds to a Debye temperature of (h/k)·√(5⟨ν²⟩/3) = 708 K.

| T (K) | Free energy (meV) | Energy (meV) | Entropy (k) | Cv (k) | Cv (J/(g K)) |
| --- | --- | --- | --- | --- | --- |
| 0 | 62.07 | 62.07 | 0.0000 | 0.0000 | 0.0000 |
| 30 | 62.05 | 62.15 | 0.0378 | 0.1248 | 0.0275 |
| 40 | 61.99 | 62.31 | 0.0907 | 0.2524 | 0.0557 |
| 50 | 61.89 | 62.58 | 0.1617 | 0.3904 | 0.0861 |
| 75 | 61.31 | 63.79 | 0.3838 | 0.7219 | 0.1593 |
| 100 | 60.21 | 65.67 | 0.6330 | 1.0191 | 0.2249 |
| 125 | 58.57 | 68.16 | 0.8896 | 1.2857 | 0.2837 |
| 150 | 56.38 | 71.19 | 1.1453 | 1.5217 | 0.3358 |
| 200 | 50.37 | 78.60 | 1.6380 | 1.9015 | 0.4196 |
| 250 | 42.32 | 87.42 | 2.0933 | 2.1735 | 0.4796 |
| 300 | 32.39 | 97.22 | 2.5075 | 2.3654 | 0.5219 |
| 350 | 20.77 | 107.72 | 2.8830 | 2.5020 | 0.5521 |
| 400 | 7.60 | 118.73 | 3.2239 | 2.6012 | 0.5740 |
| 450 | −6.97 | 130.10 | 3.5347 | 2.6746 | 0.5902 |
| 500 | −22.82 | 141.75 | 3.8195 | 2.7301 | 0.6024 |
| 600 | −57.97 | 165.63 | 4.3246 | 2.8066 | 0.6193 |
| 700 | −97.16 | 190.04 | 4.7611 | 2.8551 | 0.6300 |
| 800 | −139.87 | 214.79 | 5.1446 | 2.8876 | 0.6372 |
| 900 | −185.70 | 239.78 | 5.4861 | 2.9104 | 0.6422 |
| 1000 | −234.33 | 264.93 | 5.7937 | 2.9269 | 0.6459 |

#### Stiffness

The cell was strained by ±0.6% in each of the six Voigt directions, with shears as engineering strains, and its atoms were relaxed each time. x, y and z are the Cartesian axes in which the conventional cell's unit vectors are a = (1.000, 0.000, 0.000), b = (0.000, 1.000, 0.000), c = (−0.209, 0.000, 0.978). Stresses are in GPa, and positive in tension.

| Strain | xx | yy | zz | yz | xz | xy | Energy (meV/atom) | Largest shift (Å) |
| --- | --- | --- | --- | --- | --- | --- | --- | --- |
| +xx | 1.388 | 0.657 | 0.737 | 0.000 | 0.003 | 0.000 | 0.275 | 0.005 |
| −xx | −1.429 | −0.672 | −0.764 | 0.000 | 0.002 | 0.000 | 0.279 | 0.004 |
| +yy | 0.657 | 1.456 | 0.737 | 0.000 | −0.004 | 0.000 | 0.288 | 0.006 |
| −yy | −0.672 | −1.504 | −0.766 | 0.000 | 0.000 | 0.000 | 0.294 | 0.005 |
| +zz | 0.730 | 0.733 | 2.397 | 0.000 | 0.001 | 0.000 | 0.474 | 0.006 |
| −zz | −0.770 | −0.772 | −2.453 | 0.000 | −0.003 | 0.000 | 0.480 | 0.006 |
| +yz | 0.001 | 0.002 | 0.004 | 0.167 | 0.000 | −0.001 | 0.033 | 0.010 |
| −yz | 0.001 | 0.002 | 0.004 | −0.167 | 0.000 | 0.001 | 0.033 | 0.010 |
| +xz | 0.002 | −0.001 | 0.008 | 0.000 | 0.167 | 0.000 | 0.033 | 0.010 |
| −xz | 0.002 | 0.004 | 0.003 | 0.000 | −0.168 | 0.000 | 0.033 | 0.010 |
| +xy | −0.002 | −0.003 | −0.002 | −0.001 | 0.000 | 0.398 | 0.078 | 0.004 |
| −xy | −0.002 | −0.003 | −0.002 | 0.002 | 0.000 | −0.398 | 0.078 | 0.004 |

Each column of the stiffness is the difference between two such stresses over 0.012. So C₁₁ = (1.388 − (−1.429))/0.012 = 234.7 GPa. Making the matrix symmetric and giving it the relaxed structure's symmetry changes no entry by more than 0.1 GPa.

| C (GPa) | xx | yy | zz | yz | xz | xy |
| --- | --- | --- | --- | --- | --- | --- |
| xx | 234.7 | 110.7 | 125.0 | 0.0 | 0.0 | 0.0 |
| yy | 110.7 | 246.6 | 125.3 | 0.0 | −0.4 | 0.0 |
| zz | 125.0 | 125.3 | 404.2 | 0.0 | 0.3 | 0.0 |
| yz | 0.0 | 0.0 | 0.0 | 27.9 | 0.0 | −0.2 |
| xz | 0.0 | −0.4 | 0.3 | 0.0 | 27.9 | 0.0 |
| xy | 0.0 | 0.0 | 0.0 | −0.2 | 0.0 | 66.3 |

Its least eigenvalue is 27.9 GPa, so it resists every strain. Its inverse is the compliance S, and one over the sum of S's upper left nine entries is the static bulk modulus under even pressure, 167.9 GPa.

#### Grüneisen parameters

The force constants were calculated again in each of the twelve strained cells. A mode with eigenvector e and angular frequency ω then has γᵢ = −⟨e|∂D/∂εᵢ|e⟩/(2ω²) = −∂ln ω/∂εᵢ, where D is the dynamical matrix, and its volume parameter is the mean of γ along x, y and z. The optical modes at Γ are these. Each tensor is given the relaxed structure's symmetry, since a supercell can have less. Modes within 0.005 THz share their mean. No separate long-range electric term is added to the phonons, so the splitting of longitudinal from transverse optical modes is missing at Γ and rough near it.

| Mode | THz | Mostly | γ xx | γ yy | γ zz | γ volume |
| --- | --- | --- | --- | --- | --- | --- |
| 4 | 2.81 | Cu 54% | 0.38 | 2.97 | 1.13 | 1.50 |
| 5 | 2.83 | Cu 94% | 2.94 | 1.06 | −0.52 | 1.16 |
| 6 | 3.06 | Fe 44% | 2.87 | 0.28 | 2.18 | 1.78 |
| 7 | 3.12 | Cu 36% | 0.71 | 2.03 | 1.64 | 1.46 |
| 8 | 3.68 | Cu 71% | −0.37 | −0.48 | −0.48 | −0.44 |
| 9 | 3.70 | Cu 71% | −0.63 | −0.35 | −0.68 | −0.55 |
| 10 | 4.29 | Cu 44% | 0.94 | 0.76 | 0.54 | 0.75 |
| 11 | 4.40 | Fe 45% | 0.09 | 1.92 | 0.24 | 0.75 |
| 12 | 5.00 | Ni 49% | 0.87 | 1.18 | 0.87 | 0.97 |
| 13 | 5.12 | Ni 50% | 1.39 | 0.96 | 1.13 | 1.16 |
| 14 | 6.07 | Ni 54% | 2.84 | 0.05 | 1.68 | 1.52 |
| 15 | 7.90 | O 89% | 0.78 | 6.56 | 4.71 | 4.02 |
| 16 | 8.03 | O 86% | 6.07 | 0.51 | 4.25 | 3.61 |
| 17 | 8.55 | Fe 64% | 1.13 | 0.90 | 1.43 | 1.15 |
| 18 | 8.72 | Cu 54% | 1.17 | 1.16 | 1.04 | 1.13 |
| 19 | 9.36 | O 99% | 1.29 | 3.61 | 2.68 | 2.53 |
| 20 | 9.47 | Ni 43% | 1.73 | 1.37 | 1.86 | 1.65 |
| 21 | 10.18 | Fe 47% | 0.59 | 0.57 | 1.40 | 0.85 |
| 22 | 11.50 | O 92% | 1.35 | 2.19 | 2.65 | 2.07 |
| 23 | 12.71 | O 80% | 1.33 | 1.39 | 1.94 | 1.55 |
| 24 | 13.07 | O 83% | 1.47 | 0.98 | 1.49 | 1.31 |
| 25 | 13.19 | O 82% | 1.17 | 1.27 | 1.89 | 1.44 |
| 26 | 13.29 | O 84% | 1.18 | 1.28 | 1.78 | 1.41 |
| 27 | 13.32 | O 92% | 2.37 | 0.84 | 1.61 | 1.61 |
| 28 | 13.34 | O 86% | 1.74 | 1.18 | 1.79 | 1.57 |
| 29 | 13.98 | O 87% | 1.51 | 1.15 | 1.86 | 1.51 |
| 30 | 14.29 | O 85% | 1.37 | 1.65 | 2.27 | 1.76 |
| 31 | 16.33 | O 94% | 1.26 | 0.98 | 1.08 | 1.11 |
| 32 | 17.11 | O 96% | 0.95 | 1.03 | 1.35 | 1.11 |
| 33 | 18.30 | O 95% | 0.95 | 1.29 | 2.79 | 1.67 |
| 34 | 19.88 | O 84% | 0.99 | 1.14 | 3.01 | 1.71 |
| 35 | 20.62 | O 93% | 0.99 | 1.03 | 2.03 | 1.35 |
| 36 | 20.99 | O 86% | 1.10 | 1.08 | 2.54 | 1.57 |

Over the whole mesh, with the branches numbered by frequency at each wave vector:

| Branch | Range (THz) | Mean γ | Its standard deviation | Heat capacity at 300 K (k) | Mostly |
| --- | --- | --- | --- | --- | --- |
| 1 | 0.47 to 2.88 | 0.27 | 0.66 | 0.987 | Cu 67% |
| 2 | 0.59 to 2.90 | 0.37 | 0.47 | 0.986 | Cu 72% |
| 3 | 0.97 to 2.98 | 0.42 | 0.43 | 0.983 | Cu 84% |
| 4 | 2.30 to 2.99 | 0.19 | 0.36 | 0.982 | Cu 90% |
| 5 | 2.74 to 4.51 | 0.68 | 0.41 | 0.973 | Cu 47% |
| 6 | 2.85 to 4.66 | 0.63 | 0.38 | 0.968 | Fe 35% |
| 7 | 2.94 to 4.96 | 0.65 | 0.32 | 0.962 | Fe 37% |
| 8 | 3.73 to 5.10 | 0.66 | 0.26 | 0.957 | Fe 38% |
| 9 | 3.76 to 5.66 | 0.73 | 0.25 | 0.952 | Ni 36% |
| 10 | 4.23 to 5.74 | 0.86 | 0.17 | 0.947 | Ni 48% |
| 11 | 4.33 to 5.99 | 0.98 | 0.18 | 0.942 | Ni 53% |
| 12 | 4.85 to 6.51 | 1.10 | 0.23 | 0.933 | Ni 54% |
| 13 | 5.02 to 7.10 | 1.21 | 0.22 | 0.921 | Ni 46% |
| 14 | 5.76 to 7.62 | 1.35 | 0.24 | 0.911 | Ni 50% |
| 15 | 5.96 to 9.15 | 1.43 | 0.53 | 0.880 | Fe 45% |
| 16 | 7.34 to 9.26 | 2.05 | 0.78 | 0.866 | Ni 34% |
| 17 | 7.79 to 9.77 | 2.27 | 0.63 | 0.851 | O 57% |
| 18 | 8.35 to 9.96 | 1.68 | 0.43 | 0.838 | O 33% |
| 19 | 8.88 to 10.63 | 1.56 | 0.34 | 0.826 | Fe 33% |
| 20 | 9.29 to 11.04 | 1.86 | 0.44 | 0.809 | O 68% |
| 21 | 10.05 to 11.60 | 1.86 | 0.26 | 0.773 | O 86% |
| 22 | 11.39 to 11.61 | 2.09 | 0.12 | 0.760 | O 90% |
| 23 | 11.68 to 12.95 | 1.92 | 0.19 | 0.734 | O 89% |
| 24 | 12.07 to 13.10 | 1.68 | 0.08 | 0.724 | O 94% |
| 25 | 12.79 to 14.14 | 1.53 | 0.05 | 0.697 | O 84% |
| 26 | 13.20 to 14.17 | 1.49 | 0.04 | 0.688 | O 85% |
| 27 | 13.33 to 15.00 | 1.44 | 0.08 | 0.661 | O 88% |
| 28 | 13.44 to 15.27 | 1.41 | 0.07 | 0.652 | O 88% |
| 29 | 13.87 to 15.85 | 1.20 | 0.11 | 0.622 | O 90% |
| 30 | 14.47 to 16.34 | 1.16 | 0.09 | 0.603 | O 90% |
| 31 | 16.26 to 17.11 | 1.17 | 0.04 | 0.568 | O 92% |
| 32 | 16.57 to 17.71 | 1.16 | 0.05 | 0.556 | O 90% |
| 33 | 18.23 to 19.24 | 1.62 | 0.05 | 0.503 | O 96% |
| 34 | 18.50 to 19.97 | 1.55 | 0.09 | 0.479 | O 94% |
| 35 | 19.78 to 20.58 | 1.67 | 0.12 | 0.453 | O 85% |
| 36 | 19.88 to 21.42 | 1.63 | 0.06 | 0.437 | O 84% |

#### Expansion to first order

Warming at a fixed cell builds up a thermal pressure, positive in compression, whose slope with temperature is Σ c·γᵢ/V over the modes, where c is a mode's heat capacity. Letting the cell yield turns that into α = S·Σ c·γ/V. At 300 K, Cv = 2.3654 k per atom and V = 10.505 Å³ per atom, so Cv/V = 3.1088 MPa/K.

| Direction | γ, weighted by heat capacity | Thermal pressure's slope (MPa/K) | α (10⁻⁶/K) |
| --- | --- | --- | --- |
| xx | 1.150 | 3.574 | 8.66 |
| yy | 1.225 | 3.809 | 9.63 |
| zz | 1.231 | 3.826 | 3.80 |
| yz | 0.000 | 0.000 | 0.00 |
| xz | 0.014 | 0.044 | 1.67 |
| xy | 0.000 | 0.000 | 0.00 |

The first three add up to a volume coefficient of 22.1×10⁻⁶/K, and the shears are engineering strains. The tensor's principal values are 3.7, 8.8, 9.6×10⁻⁶/K. Zero-point motion alone swells the static cell by 0.76% in volume. The heat capacity at constant pressure adds T·V·α·C·α, which is 0.0188 k per atom at 300 K.

| T (K) | γ = αBV/Cv | α along a (10⁻⁶/K) | along b | along c | α volume | Volume over the static one (%) | Cp (J/(K mol of atoms)) |
| --- | --- | --- | --- | --- | --- | --- | --- |
| 30 | 0.528 | 0.41 | 0.47 | −0.35 | 0.52 | 0.765 | 1.038 |
| 40 | 0.599 | 0.81 | 0.95 | −0.57 | 1.18 | 0.766 | 2.099 |
| 50 | 0.662 | 1.25 | 1.47 | −0.71 | 2.02 | 0.767 | 3.246 |
| 75 | 0.809 | 2.41 | 2.79 | −0.69 | 4.57 | 0.775 | 6.004 |
| 100 | 0.929 | 3.56 | 4.08 | −0.31 | 7.42 | 0.790 | 8.480 |
| 125 | 1.016 | 4.62 | 5.26 | 0.23 | 10.22 | 0.813 | 10.704 |
| 150 | 1.074 | 5.55 | 6.29 | 0.84 | 12.80 | 0.841 | 12.679 |
| 200 | 1.141 | 7.00 | 7.87 | 2.00 | 16.99 | 0.916 | 15.872 |
| 250 | 1.174 | 7.99 | 8.92 | 2.95 | 19.99 | 1.009 | 18.178 |
| 300 | 1.193 | 8.66 | 9.63 | 3.67 | 22.09 | 1.115 | 19.823 |
| 350 | 1.203 | 9.12 | 10.12 | 4.20 | 23.58 | 1.229 | 21.011 |
| 400 | 1.211 | 9.45 | 10.47 | 4.60 | 24.65 | 1.350 | 21.887 |
| 450 | 1.215 | 9.69 | 10.72 | 4.90 | 25.45 | 1.475 | 22.549 |
| 500 | 1.219 | 9.88 | 10.91 | 5.13 | 26.05 | 1.604 | 23.062 |
| 600 | 1.223 | 10.12 | 11.16 | 5.45 | 26.88 | 1.869 | 23.799 |
| 700 | 1.226 | 10.28 | 11.32 | 5.66 | 27.40 | 2.141 | 24.302 |
| 800 | 1.227 | 10.38 | 11.43 | 5.80 | 27.75 | 2.417 | 24.670 |
| 900 | 1.229 | 10.45 | 11.50 | 5.89 | 28.00 | 2.695 | 24.955 |
| 1000 | 1.229 | 10.50 | 11.56 | 5.96 | 28.18 | 2.976 | 25.188 |

Under 30 K the mesh is too coarse for the few modes that count.

#### The quasi-harmonic approximation over volume

At each of these volumes the cell's shape and the atoms were relaxed in the static potential, and the phonons were calculated again. Energies are in meV per atom, the static one being measured from the static minimum.

| Change (%) | Volume (Å³/atom) | Static energy | Static pressure (GPa) | Lowest mode (THz) | Mean (THz) | Phonons' free energy at 0 K | 300 K | 600 K | 900 K | In the fit |
| --- | --- | --- | --- | --- | --- | --- | --- | --- | --- | --- |
| −3.5 | 10.137 | 7.16 | 6.435 | 0.48 | 10.494 | 65.10 | 36.74 | −50.74 | −175.31 | yes |
| −2.0 | 10.295 | 2.28 | 3.532 | 0.48 | 10.282 | 63.78 | 34.87 | −53.83 | −179.74 | yes |
| −1.0 | 10.400 | 0.56 | 1.720 | 0.48 | 10.142 | 62.92 | 33.62 | −55.92 | −182.75 | yes |
| 0.0 | 10.505 | 0.00 | 0.000 | 0.47 | 10.006 | 62.07 | 32.39 | −57.97 | −185.71 | yes |
| 1.0 | 10.610 | 0.54 | −1.640 | 0.47 | 9.871 | 61.23 | 31.16 | −60.04 | −188.69 | yes |
| 2.0 | 10.715 | 2.13 | −3.193 | 0.46 | 9.736 | 60.40 | 29.89 | −62.20 | −191.82 | yes |
| 3.5 | 10.873 | 6.36 | −5.375 | 0.45 | 9.536 | 59.16 | 27.97 | −65.50 | −196.61 | yes |
| 5.0 | 11.030 | 12.65 | −7.385 | 0.43 | 9.340 | 57.94 | 26.00 | −68.90 | −201.55 | yes |
| 7.0 | 11.240 | 23.96 | −9.821 | 0.41 | 9.083 | 56.35 | 23.34 | −73.57 | −208.35 | yes |
| 9.5 | 11.503 | 42.31 | −12.501 | 0.36 | 8.772 | 54.42 | 19.89 | −79.68 | −217.29 | yes |

The static energy is fitted by a third-order Birch–Murnaghan curve, which gives the calculated pressures within 0.03 GPa, and the phonons' free energy by a parabola, which misses it at 300 K by at most 0.036 meV per atom. Their sum F is least at the equilibrium volume. There B = V·∂²F/∂V², α = (∂s/∂V)/B with s the entropy, and Cp = Cv + T·V·B·α².

| T (K) | Volume (Å³/atom) | B (GPa) | α volume (10⁻⁶/K) | The same to first order | Cp (J/(K mol of atoms)) |
| --- | --- | --- | --- | --- | --- |
| 0 | 10.5861 | 163.8 | 0.0 | 0.0 | 0.000 |
| 50 | 10.5865 | 163.6 | 2.7 | 2.0 | 3.282 |
| 75 | 10.5878 | 163.3 | 5.6 | 4.6 | 6.076 |
| 100 | 10.5895 | 162.9 | 8.8 | 7.4 | 8.584 |
| 125 | 10.5923 | 162.4 | 11.9 | 10.2 | 10.833 |
| 150 | 10.5960 | 161.8 | 14.7 | 12.8 | 12.824 |
| 200 | 10.6049 | 160.4 | 19.3 | 17.0 | 16.032 |
| 250 | 10.6162 | 158.9 | 22.7 | 20.0 | 18.343 |
| 300 | 10.6288 | 157.4 | 25.3 | 22.1 | 19.992 |
| 350 | 10.6428 | 155.8 | 27.2 | 23.6 | 21.184 |
| 400 | 10.6578 | 154.1 | 28.8 | 24.7 | 22.067 |
| 450 | 10.6735 | 152.4 | 30.1 | 25.5 | 22.740 |
| 500 | 10.6899 | 150.8 | 31.2 | 26.1 | 23.267 |
| 600 | 10.7244 | 147.3 | 33.1 | 26.9 | 24.043 |
| 700 | 10.7609 | 143.8 | 34.8 | 27.4 | 24.600 |
| 800 | 10.7992 | 140.2 | 36.3 | 27.8 | 25.038 |
| 900 | 10.8391 | 136.5 | 37.9 | 28.0 | 25.411 |
| 1000 | 10.8814 | 132.7 | 39.5 | 28.2 | 25.751 |

#### Error bars

The first-order calculation was repeated with a supercell of 1320 atoms, a mesh of 14×8×6 and strains of ±1.0%. Its lowest mode is 0.58 THz. At 300 K the two runs give the following.

| Run | α along a (10⁻⁶/K) | along b | along c | α volume | γ = αBV/Cv | Static B (GPa) | Cp (J/(K mol of atoms)) | Entropy (J/(K mol of atoms)) |
| --- | --- | --- | --- | --- | --- | --- | --- | --- |
| Main | 8.66 | 9.63 | 3.67 | 22.09 | 1.19 | 167.85 | 19.82 | 20.85 |
| Repeated | 8.98 | 9.80 | 3.47 | 22.37 | 1.21 | 167.87 | 19.83 | 20.85 |

The fit over volume was repeated without an outer volume.

| Fit | B (GPa) | α volume (10⁻⁶/K) |
| --- | --- | --- |
| All volumes | 157.38 | 25.28 |
| Without the smallest | 157.39 | 25.07 |
| Without the largest | 157.66 | 25.22 |

| Value | Source | Arithmetic | Change |
| --- | --- | --- | --- |
| Volume expansion, first order (10⁻⁶/K) | supercell, mesh and strain | 22.37 − 22.09 | 0.28 |
| Volume expansion, first order (10⁻⁶/K) | the two theories | 25.28 − 22.09 | 3.19 |
| Volume expansion, quasi-harmonic over volume (10⁻⁶/K) | the two theories | 22.09 − 25.28 | −3.19 |
| Volume expansion, quasi-harmonic over volume (10⁻⁶/K) | the fit's range | 25.07 − 25.28 | −0.21 |
| Grüneisen parameter, αBV/Cv | supercell, mesh and strain | 1.21 − 1.19 | 0.02 |
| Grüneisen parameter, αBV/Cv | the two theories | 3.19 × 0.0540, which is BV/Cv in 10⁶ K | 0.17 |
| Cp (J/(K mol of atoms)) | supercell, mesh and strain | 19.83 − 19.82 | 0.01 |
| Cp (J/(K mol of atoms)) | the expansion's bar | 2 × 3.20/22.09 × 0.16, which is Cp − Cv | 0.05 |
| Vibrational entropy (J/(K mol of atoms)) | supercell, mesh and strain | 20.85 − 20.85 | 0.00 |
| Static bulk modulus (GPa) | supercell, mesh and strain | 167.87 − 167.85 | 0.02 |
| Bulk modulus, quasi-harmonic over volume (GPa) | the fit's range | 157.66 − 157.38 | 0.28 |

A value's bar is the root of the sum of the squares of its changes, and at least one in the last place that is printed.

### Ordering F2-48

The ordering (P1, 48 atoms) was taken from DFT and relaxed again in the learned potential, since phonons need a structure at rest in the forces that are used. Its volume went from 10.507 to 10.518 Å³ per atom, a change of 0.1%, and the furthest that an atom moved within the cell was 0.043 Å. The conventional cell is then a = 7.948, b = 7.932 and c = 8.803 Å, with α = 104.9°, β = 105.0° and γ = 98.2°.

The force constants come from moving each of the 48 atoms of the primitive cell by ±0.02 Å along three axes, in a supercell of 3600 atoms whose shortest repeat is 35.1 Å. On a mesh of 8×8×6 wave vectors, which avoids Γ, the frequencies reach 21.51 THz and average 9.99 THz. The lowest is 0.41 THz, so none is imaginary.

The mesh's modes are spread as follows, per atom of the crystal. Each mode is divided among the elements by their shares of its kinetic energy.

| Frequency (THz) | All | Fe | Ni | Cu | O |
| --- | --- | --- | --- | --- | --- |
| 0.00 to 0.72 | 0.0014 | 0.0004 | 0.0004 | 0.0004 | 0.0003 |
| 0.72 to 1.43 | 0.0095 | 0.0025 | 0.0026 | 0.0024 | 0.0021 |
| 1.43 to 2.15 | 0.0237 | 0.0057 | 0.0056 | 0.0079 | 0.0044 |
| 2.15 to 2.87 | 0.2128 | 0.0190 | 0.0145 | 0.1684 | 0.0108 |
| 2.87 to 3.58 | 0.1656 | 0.0174 | 0.0153 | 0.1222 | 0.0107 |
| 3.58 to 4.30 | 0.1416 | 0.0485 | 0.0320 | 0.0403 | 0.0208 |
| 4.30 to 5.02 | 0.2348 | 0.0871 | 0.0787 | 0.0396 | 0.0295 |
| 5.02 to 5.74 | 0.1842 | 0.0552 | 0.0917 | 0.0170 | 0.0203 |
| 5.74 to 6.45 | 0.1157 | 0.0335 | 0.0561 | 0.0116 | 0.0144 |
| 6.45 to 7.17 | 0.0892 | 0.0311 | 0.0381 | 0.0067 | 0.0133 |
| 7.17 to 7.89 | 0.0696 | 0.0249 | 0.0230 | 0.0033 | 0.0183 |
| 7.89 to 8.60 | 0.0935 | 0.0266 | 0.0298 | 0.0055 | 0.0316 |
| 8.60 to 9.32 | 0.1503 | 0.0379 | 0.0389 | 0.0261 | 0.0473 |
| 9.32 to 10.04 | 0.1115 | 0.0300 | 0.0197 | 0.0103 | 0.0516 |
| 10.04 to 10.75 | 0.0681 | 0.0150 | 0.0101 | 0.0029 | 0.0402 |
| 10.75 to 11.47 | 0.0959 | 0.0061 | 0.0026 | 0.0014 | 0.0859 |
| 11.47 to 12.19 | 0.1228 | 0.0048 | 0.0042 | 0.0021 | 0.1116 |
| 12.19 to 12.91 | 0.1230 | 0.0062 | 0.0055 | 0.0013 | 0.1100 |
| 12.91 to 13.62 | 0.1446 | 0.0084 | 0.0109 | 0.0012 | 0.1241 |
| 13.62 to 14.34 | 0.0911 | 0.0062 | 0.0055 | 0.0006 | 0.0788 |
| 14.34 to 15.06 | 0.0995 | 0.0067 | 0.0040 | 0.0007 | 0.0881 |
| 15.06 to 15.77 | 0.0841 | 0.0044 | 0.0032 | 0.0004 | 0.0761 |
| 15.77 to 16.49 | 0.0867 | 0.0058 | 0.0028 | 0.0005 | 0.0775 |
| 16.49 to 17.21 | 0.1131 | 0.0066 | 0.0025 | 0.0011 | 0.1029 |
| 17.21 to 17.92 | 0.0342 | 0.0025 | 0.0005 | 0.0003 | 0.0310 |
| 17.92 to 18.64 | 0.0688 | 0.0022 | 0.0003 | 0.0005 | 0.0657 |
| 18.64 to 19.36 | 0.0548 | 0.0017 | 0.0003 | 0.0005 | 0.0523 |
| 19.36 to 20.08 | 0.0913 | 0.0018 | 0.0004 | 0.0095 | 0.0796 |
| 20.08 to 20.79 | 0.0901 | 0.0014 | 0.0006 | 0.0112 | 0.0770 |
| 20.79 to 21.51 | 0.0284 | 0.0004 | 0.0002 | 0.0038 | 0.0239 |

#### Heat capacity and entropy

With x = hν/kT, a mode adds k·x²eˣ/(eˣ − 1)² to the heat capacity, k[x/(eˣ − 1) − ln(1 − e⁻ˣ)] to the entropy, and hν/2 + kT ln(1 − e⁻ˣ) to the free energy. These are averaged over the mesh, and given per atom. The mean square frequency is 130.48 THz², which corresponds to a Debye temperature of (h/k)·√(5⟨ν²⟩/3) = 708 K.

| T (K) | Free energy (meV) | Energy (meV) | Entropy (k) | Cv (k) | Cv (J/(g K)) |
| --- | --- | --- | --- | --- | --- |
| 0 | 62.00 | 62.00 | 0.0000 | 0.0000 | 0.0000 |
| 30 | 61.97 | 62.07 | 0.0388 | 0.1275 | 0.0281 |
| 40 | 61.92 | 62.24 | 0.0927 | 0.2564 | 0.0566 |
| 50 | 61.81 | 62.52 | 0.1648 | 0.3953 | 0.0872 |
| 75 | 61.22 | 63.73 | 0.3891 | 0.7275 | 0.1605 |
| 100 | 60.11 | 65.63 | 0.6398 | 1.0241 | 0.2260 |
| 125 | 58.46 | 68.12 | 0.8974 | 1.2898 | 0.2846 |
| 150 | 56.25 | 71.16 | 1.1538 | 1.5249 | 0.3365 |
| 200 | 50.20 | 78.59 | 1.6472 | 1.9034 | 0.4200 |
| 250 | 42.11 | 87.41 | 2.1028 | 2.1745 | 0.4798 |
| 300 | 32.14 | 97.22 | 2.5172 | 2.3660 | 0.5221 |
| 350 | 20.47 | 107.72 | 2.8927 | 2.5024 | 0.5522 |
| 400 | 7.26 | 118.73 | 3.2337 | 2.6014 | 0.5740 |
| 450 | −7.35 | 130.10 | 3.5445 | 2.6747 | 0.5902 |
| 500 | −23.24 | 141.75 | 3.8293 | 2.7302 | 0.6024 |
| 600 | −58.48 | 165.63 | 4.3344 | 2.8066 | 0.6193 |
| 700 | −97.75 | 190.04 | 4.7710 | 2.8551 | 0.6300 |
| 800 | −140.55 | 214.79 | 5.1545 | 2.8876 | 0.6372 |
| 900 | −186.47 | 239.78 | 5.4960 | 2.9104 | 0.6422 |
| 1000 | −235.17 | 264.93 | 5.8035 | 2.9269 | 0.6459 |

#### Stiffness

The cell was strained by ±0.6% in each of the six Voigt directions, with shears as engineering strains, and its atoms were relaxed each time. x, y and z are the Cartesian axes in which the conventional cell's unit vectors are a = (1.000, 0.000, 0.000), b = (−0.143, 0.990, 0.000), c = (−0.258, −0.298, 0.919). Stresses are in GPa, and positive in tension.

| Strain | xx | yy | zz | yz | xz | xy | Energy (meV/atom) | Largest shift (Å) |
| --- | --- | --- | --- | --- | --- | --- | --- | --- |
| +xx | 1.381 | 0.647 | 0.727 | −0.002 | 0.004 | −0.002 | 0.275 | 0.006 |
| −xx | −1.431 | −0.664 | −0.758 | 0.000 | −0.001 | 0.002 | 0.282 | 0.005 |
| +yy | 0.647 | 1.421 | 0.730 | 0.003 | −0.004 | −0.008 | 0.283 | 0.007 |
| −yy | −0.664 | −1.468 | −0.761 | 0.000 | 0.000 | 0.008 | 0.289 | 0.006 |
| +zz | 0.723 | 0.725 | 2.397 | −0.002 | −0.001 | −0.005 | 0.476 | 0.006 |
| −zz | −0.763 | −0.766 | −2.455 | 0.002 | −0.001 | 0.005 | 0.483 | 0.006 |
| +yz | 0.000 | 0.003 | 0.002 | 0.168 | −0.001 | −0.001 | 0.034 | 0.011 |
| −yz | 0.002 | 0.001 | 0.007 | −0.168 | −0.001 | 0.002 | 0.035 | 0.011 |
| +xz | 0.004 | −0.001 | 0.004 | −0.001 | 0.167 | −0.002 | 0.034 | 0.010 |
| −xz | −0.001 | 0.003 | 0.005 | 0.000 | −0.168 | 0.002 | 0.035 | 0.010 |
| +xy | −0.006 | −0.012 | −0.007 | −0.002 | −0.003 | 0.385 | 0.077 | 0.005 |
| −xy | −0.002 | 0.005 | 0.003 | 0.001 | 0.001 | −0.385 | 0.077 | 0.005 |

Each column of the stiffness is the difference between two such stresses over 0.012. So C₁₁ = (1.381 − (−1.431))/0.012 = 234.3 GPa. Making the matrix symmetric and giving it the relaxed structure's symmetry changes no entry by more than 0.1 GPa.

| C (GPa) | xx | yy | zz | yz | xz | xy |
| --- | --- | --- | --- | --- | --- | --- |
| xx | 234.3 | 109.3 | 123.8 | −0.2 | 0.4 | −0.3 |
| yy | 109.3 | 240.7 | 124.2 | 0.2 | −0.3 | −1.4 |
| zz | 123.8 | 124.2 | 404.3 | −0.4 | 0.0 | −0.9 |
| yz | −0.2 | 0.2 | −0.4 | 28.0 | −0.1 | −0.2 |
| xz | 0.4 | −0.3 | 0.0 | −0.1 | 27.9 | −0.4 |
| xy | −0.3 | −1.4 | −0.9 | −0.2 | −0.4 | 64.1 |

Its least eigenvalue is 27.9 GPa, so it resists every strain. Its inverse is the compliance S, and one over the sum of S's upper left nine entries is the static bulk modulus under even pressure, 166.0 GPa.

#### Grüneisen parameters

The force constants were calculated again in each of the twelve strained cells. A mode with eigenvector e and angular frequency ω then has γᵢ = −⟨e|∂D/∂εᵢ|e⟩/(2ω²) = −∂ln ω/∂εᵢ, where D is the dynamical matrix, and its volume parameter is the mean of γ along x, y and z. The optical modes at Γ are these. Modes within 0.005 THz share their mean. No separate long-range electric term is added to the phonons, so the splitting of longitudinal from transverse optical modes is missing at Γ and rough near it.

| Mode | THz | Mostly | γ xx | γ yy | γ zz | γ volume |
| --- | --- | --- | --- | --- | --- | --- |
| 4 | 2.70 | Cu 84% | 1.42 | 0.76 | −0.42 | 0.59 |
| 5 | 2.72 | Cu 85% | 1.61 | 0.55 | −0.55 | 0.53 |
| 6 | 2.73 | Cu 88% | −0.03 | 1.50 | −0.85 | 0.21 |
| 7 | 2.76 | Cu 83% | 0.69 | 1.46 | −0.48 | 0.56 |
| 8 | 2.78 | Cu 89% | 1.80 | 1.56 | −0.43 | 0.98 |
| 9 | 2.81 | Cu 86% | 0.61 | 1.17 | −0.40 | 0.46 |
| 10 | 2.83 | Cu 89% | 0.56 | 0.41 | −0.53 | 0.14 |
| 11 | 2.85 | Cu 90% | 0.61 | 0.96 | −0.53 | 0.35 |
| 12 | 2.88 | Cu 94% | 1.11 | 0.51 | −0.71 | 0.30 |
| 13 | 2.88 | Cu 87% | 0.74 | 0.20 | −0.36 | 0.19 |
| 14 | 2.91 | Cu 81% | 0.78 | 0.64 | −0.14 | 0.43 |
| 15 | 2.92 | Cu 91% | 0.59 | 1.21 | −0.29 | 0.50 |
| 16 | 2.96 | Cu 92% | 0.28 | 0.84 | −0.46 | 0.22 |
| 17 | 2.97 | Cu 91% | 0.77 | 0.36 | −0.38 | 0.25 |
| 18 | 3.03 | Fe 31% | 1.97 | 0.88 | 1.62 | 1.49 |
| 19 | 3.10 | Ni 30% | 0.76 | 2.01 | 1.71 | 1.49 |
| 20 | 3.67 | Cu 66% | −0.06 | −0.23 | −0.31 | −0.20 |
| 21 | 3.68 | Cu 71% | −0.59 | −0.33 | −0.45 | −0.45 |
| 22 | 3.74 | Cu 45% | 1.08 | 0.65 | 0.35 | 0.69 |
| 23 | 3.88 | Cu 38% | 0.74 | 1.30 | 0.92 | 0.99 |
| 24 | 3.90 | Cu 38% | 0.93 | 1.06 | 0.98 | 0.99 |
| 25 | 4.02 | Cu 38% | 0.76 | 0.93 | 1.00 | 0.90 |
| 26 | 4.22 | Fe 38% | 0.72 | 1.00 | 0.72 | 0.82 |
| 27 | 4.31 | Fe 45% | 1.38 | 0.90 | 1.45 | 1.24 |
| 28 | 4.39 | Fe 46% | 0.82 | 1.12 | 0.12 | 0.69 |
| 29 | 4.46 | Fe 54% | 0.72 | 1.15 | 0.49 | 0.79 |
| 30 | 4.53 | Fe 38% | 1.03 | 0.93 | 0.45 | 0.80 |
| 31 | 4.55 | Ni 35% | 1.14 | 1.14 | 1.28 | 1.19 |
| 32 | 4.56 | Fe 42% | 0.81 | 1.21 | 0.61 | 0.88 |
| 33 | 4.65 | Ni 45% | 0.81 | 1.05 | 0.21 | 0.69 |
| 34 | 4.77 | Fe 57% | 0.91 | 0.56 | 0.00 | 0.49 |
| 35 | 4.79 | Ni 43% | 1.33 | 1.34 | 0.36 | 1.01 |
| 36 | 4.81 | Fe 53% | 0.97 | 0.61 | 0.16 | 0.58 |
| 37 | 4.87 | Ni 40% | 0.70 | 0.96 | 0.41 | 0.69 |
| 38 | 4.93 | Ni 45% | 0.96 | 0.93 | 0.45 | 0.78 |
| 39 | 5.07 | Ni 50% | 0.85 | 1.01 | 0.65 | 0.84 |
| 40 | 5.12 | Ni 46% | 1.24 | 1.20 | 1.12 | 1.19 |
| 41 | 5.17 | Ni 41% | 0.69 | 1.14 | 0.74 | 0.86 |
| 42 | 5.22 | Ni 50% | 0.99 | 1.04 | 0.70 | 0.91 |
| 43 | 5.31 | Ni 60% | 1.55 | 0.97 | 1.14 | 1.22 |
| 44 | 5.35 | Ni 59% | 0.92 | 1.02 | 0.88 | 0.94 |
| 45 | 5.49 | Ni 67% | 0.90 | 1.37 | 0.95 | 1.07 |
| 46 | 5.71 | Ni 53% | 1.45 | 0.58 | 1.00 | 1.01 |
| 47 | 5.73 | Ni 56% | 0.63 | 1.53 | 1.08 | 1.08 |
| 48 | 5.83 | Ni 46% | 0.94 | 1.63 | 1.11 | 1.23 |
| 49 | 5.94 | Ni 43% | 1.20 | 1.04 | 0.79 | 1.01 |
| 50 | 6.07 | Ni 52% | 1.17 | 1.36 | 1.24 | 1.25 |
| 51 | 6.36 | Ni 42% | 1.71 | 1.54 | 1.58 | 1.61 |
| 52 | 6.45 | Ni 46% | 1.05 | 1.23 | 1.19 | 1.16 |
| 53 | 6.52 | Ni 57% | 1.87 | 1.19 | 1.63 | 1.57 |
| 54 | 6.73 | Ni 48% | 1.26 | 1.76 | 1.58 | 1.53 |
| 55 | 6.78 | Ni 55% | 2.24 | 0.75 | 1.65 | 1.55 |
| 56 | 6.84 | Fe 44% | 0.75 | 2.25 | 1.65 | 1.55 |
| 57 | 7.33 | O 61% | 1.87 | 4.19 | 3.37 | 3.14 |
| 58 | 7.72 | O 54% | 2.15 | 2.94 | 2.99 | 2.69 |
| 59 | 7.98 | Ni 52% | 1.98 | 1.57 | 2.01 | 1.86 |
| 60 | 8.17 | Ni 47% | 1.23 | 1.22 | 1.59 | 1.35 |
| 61 | 8.30 | Ni 45% | 1.20 | 1.07 | 1.55 | 1.27 |
| 62 | 8.48 | Fe 47% | 1.47 | 0.84 | 1.59 | 1.30 |
| 63 | 8.59 | Fe 44% | 1.16 | 0.99 | 1.57 | 1.24 |
| 64 | 8.64 | Fe 39% | 1.10 | 1.36 | 1.62 | 1.36 |
| 65 | 8.69 | Cu 47% | 1.19 | 1.35 | 1.16 | 1.23 |
| 66 | 8.73 | O 47% | 2.36 | 1.69 | 2.22 | 2.09 |
| 67 | 8.80 | Fe 33% | 1.83 | 1.10 | 1.78 | 1.57 |
| 68 | 8.87 | Fe 35% | 1.07 | 1.11 | 1.37 | 1.18 |
| 69 | 8.89 | Ni 32% | 1.58 | 1.52 | 1.73 | 1.61 |
| 70 | 8.92 | Ni 31% | 1.47 | 1.24 | 1.63 | 1.45 |
| 71 | 8.96 | Fe 31% | 1.53 | 1.29 | 1.74 | 1.52 |
| 72 | 9.10 | O 86% | 2.10 | 2.42 | 2.59 | 2.37 |
| 73 | 9.26 | O 58% | 1.81 | 1.95 | 2.09 | 1.95 |
| 74 | 9.37 | O 33% | 1.59 | 1.55 | 1.91 | 1.68 |
| 75 | 9.46 | O 44% | 1.39 | 2.01 | 2.04 | 1.81 |
| 76 | 9.55 | Fe 49% | 1.55 | 0.89 | 1.47 | 1.31 |
| 77 | 9.66 | O 60% | 2.24 | 1.59 | 2.18 | 2.00 |
| 78 | 9.86 | O 78% | 0.62 | 3.20 | 2.37 | 2.06 |
| 79 | 10.28 | Fe 38% | 0.86 | 1.23 | 1.55 | 1.21 |
| 80 | 10.60 | O 89% | 1.61 | 2.39 | 1.85 | 1.95 |
| 81 | 10.69 | O 92% | 2.29 | 1.86 | 2.04 | 2.06 |
| 82 | 11.03 | O 90% | 1.91 | 1.59 | 2.38 | 1.96 |
| 83 | 11.15 | O 88% | 1.57 | 1.80 | 2.48 | 1.95 |
| 84 | 11.29 | O 91% | 1.86 | 1.78 | 2.60 | 2.08 |
| 85 | 11.48 | O 90% | 1.60 | 2.05 | 2.58 | 2.08 |
| 86 | 11.54 | O 90% | 1.29 | 2.43 | 2.27 | 2.00 |
| 87 | 11.81 | O 92% | 1.66 | 1.97 | 2.58 | 2.07 |
| 88 | 11.84 | O 93% | 1.81 | 2.15 | 1.90 | 1.95 |
| 89 | 11.98 | O 92% | 2.70 | 1.01 | 1.99 | 1.90 |
| 90 | 12.01 | O 92% | 1.59 | 2.00 | 2.47 | 2.02 |
| 91 | 12.13 | O 92% | 1.73 | 1.82 | 1.57 | 1.71 |
| 92 | 12.17 | O 93% | 1.78 | 1.69 | 1.62 | 1.70 |
| 93 | 12.23 | O 93% | 2.55 | 1.20 | 1.76 | 1.84 |
| 94 | 12.40 | O 94% | 1.34 | 2.15 | 1.48 | 1.66 |
| 95 | 12.65 | O 85% | 1.69 | 1.16 | 1.90 | 1.58 |
| 96 | 12.82 | O 83% | 1.24 | 1.60 | 1.93 | 1.59 |
| 97 | 12.96 | O 83% | 1.38 | 1.34 | 1.90 | 1.54 |
| 98 | 13.03 | O 86% | 1.39 | 1.42 | 1.79 | 1.53 |
| 99 | 13.13 | O 84% | 1.30 | 1.55 | 1.72 | 1.52 |
| 100 | 13.20 | O 89% | 1.81 | 1.21 | 1.63 | 1.55 |
| 101 | 13.23 | O 88% | 1.29 | 1.65 | 1.72 | 1.55 |
| 102 | 13.28 | O 88% | 1.16 | 1.86 | 1.61 | 1.54 |
| 103 | 13.53 | O 85% | 1.39 | 1.33 | 1.85 | 1.52 |
| 104 | 13.63 | O 86% | 1.46 | 1.31 | 1.81 | 1.53 |
| 105 | 13.78 | O 85% | 1.41 | 1.41 | 1.73 | 1.52 |
| 106 | 13.99 | O 86% | 1.25 | 1.42 | 1.82 | 1.50 |
| 107 | 14.09 | O 87% | 1.37 | 1.36 | 1.81 | 1.51 |
| 108 | 14.25 | O 88% | 1.26 | 1.33 | 1.63 | 1.41 |
| 109 | 14.31 | O 87% | 1.27 | 1.32 | 1.79 | 1.46 |
| 110 | 14.36 | O 87% | 1.44 | 1.43 | 1.90 | 1.59 |
| 111 | 14.44 | O 86% | 1.36 | 1.28 | 1.86 | 1.50 |
| 112 | 14.64 | O 87% | 1.29 | 1.31 | 1.64 | 1.41 |
| 113 | 14.77 | O 91% | 1.14 | 1.29 | 1.62 | 1.35 |
| 114 | 14.91 | O 90% | 1.11 | 1.24 | 1.72 | 1.36 |
| 115 | 15.19 | O 92% | 1.16 | 1.08 | 1.17 | 1.13 |
| 116 | 15.53 | O 93% | 1.12 | 1.14 | 1.34 | 1.20 |
| 117 | 15.76 | O 91% | 1.02 | 1.13 | 1.31 | 1.15 |
| 118 | 15.82 | O 91% | 0.93 | 1.07 | 1.29 | 1.10 |
| 119 | 16.03 | O 91% | 1.03 | 1.02 | 1.33 | 1.12 |
| 120 | 16.21 | O 89% | 1.02 | 0.99 | 1.34 | 1.12 |
| 121 | 16.39 | O 87% | 1.01 | 0.99 | 1.33 | 1.11 |
| 122 | 16.61 | O 94% | 1.07 | 1.05 | 1.37 | 1.16 |
| 123 | 16.74 | O 90% | 1.02 | 1.10 | 1.35 | 1.16 |
| 124 | 16.85 | O 93% | 1.02 | 1.03 | 1.36 | 1.14 |
| 125 | 16.99 | O 90% | 0.96 | 1.01 | 1.47 | 1.15 |
| 126 | 17.13 | O 89% | 1.06 | 0.99 | 1.53 | 1.19 |
| 127 | 17.16 | O 90% | 1.05 | 1.04 | 1.44 | 1.18 |
| 128 | 17.50 | O 92% | 0.97 | 1.05 | 1.52 | 1.18 |
| 129 | 18.23 | O 96% | 0.99 | 1.04 | 2.94 | 1.66 |
| 130 | 18.30 | O 96% | 1.11 | 1.05 | 2.71 | 1.62 |
| 131 | 18.46 | O 96% | 1.05 | 1.08 | 2.71 | 1.62 |
| 132 | 18.71 | O 95% | 1.06 | 1.04 | 2.54 | 1.54 |
| 133 | 18.90 | O 97% | 1.07 | 1.00 | 2.49 | 1.52 |
| 134 | 19.10 | O 96% | 0.97 | 1.14 | 2.29 | 1.47 |
| 135 | 19.27 | O 96% | 1.05 | 1.10 | 2.17 | 1.44 |
| 136 | 19.75 | O 83% | 1.10 | 1.10 | 3.10 | 1.77 |
| 137 | 19.83 | O 82% | 1.12 | 1.08 | 3.11 | 1.77 |
| 138 | 20.08 | O 85% | 1.11 | 1.10 | 2.78 | 1.66 |
| 139 | 20.21 | O 86% | 0.99 | 1.07 | 2.65 | 1.57 |
| 140 | 20.28 | O 84% | 1.15 | 1.02 | 2.79 | 1.66 |
| 141 | 20.38 | O 84% | 1.04 | 1.11 | 2.74 | 1.63 |
| 142 | 20.56 | O 84% | 1.08 | 1.12 | 2.59 | 1.59 |
| 143 | 20.82 | O 91% | 1.05 | 1.05 | 2.07 | 1.39 |
| 144 | 21.09 | O 86% | 1.07 | 1.11 | 2.48 | 1.55 |

Over the whole mesh, with the branches numbered by frequency at each wave vector:

| Branch | Range (THz) | Mean γ | Its standard deviation | Heat capacity at 300 K (k) | Mostly |
| --- | --- | --- | --- | --- | --- |
| 1 | 0.41 to 2.45 | −0.03 | 1.09 | 0.994 | Cu 30% |
| 2 | 0.43 to 2.51 | 0.28 | 0.68 | 0.992 | Cu 41% |
| 3 | 0.80 to 2.64 | 0.68 | 0.56 | 0.988 | Cu 57% |
| 4 | 2.12 to 2.71 | 0.40 | 0.42 | 0.987 | Cu 64% |
| 5 | 2.43 to 2.74 | 0.39 | 0.31 | 0.985 | Cu 74% |
| 6 | 2.45 to 2.77 | 0.41 | 0.23 | 0.985 | Cu 78% |
| 7 | 2.56 to 2.79 | 0.45 | 0.21 | 0.984 | Cu 84% |
| 8 | 2.66 to 2.82 | 0.57 | 0.18 | 0.984 | Cu 88% |
| 9 | 2.75 to 2.84 | 0.59 | 0.16 | 0.984 | Cu 89% |
| 10 | 2.77 to 2.85 | 0.57 | 0.18 | 0.983 | Cu 90% |
| 11 | 2.81 to 2.88 | 0.52 | 0.15 | 0.983 | Cu 89% |
| 12 | 2.83 to 2.90 | 0.44 | 0.16 | 0.983 | Cu 89% |
| 13 | 2.85 to 2.92 | 0.35 | 0.15 | 0.982 | Cu 90% |
| 14 | 2.88 to 2.95 | 0.26 | 0.11 | 0.982 | Cu 90% |
| 15 | 2.90 to 2.97 | 0.25 | 0.10 | 0.982 | Cu 90% |
| 16 | 2.92 to 2.99 | 0.23 | 0.10 | 0.982 | Cu 90% |
| 17 | 2.94 to 3.12 | 0.21 | 0.13 | 0.981 | Cu 88% |
| 18 | 2.96 to 3.38 | 0.49 | 0.43 | 0.980 | Cu 59% |
| 19 | 3.00 to 3.67 | 0.72 | 0.38 | 0.977 | Cu 42% |
| 20 | 3.09 to 3.79 | 0.83 | 0.34 | 0.974 | Cu 33% |
| 21 | 3.29 to 4.01 | 0.81 | 0.40 | 0.971 | Fe 33% |
| 22 | 3.63 to 4.07 | 0.64 | 0.36 | 0.969 | Fe 33% |
| 23 | 3.75 to 4.17 | 0.70 | 0.34 | 0.967 | Fe 33% |
| 24 | 3.81 to 4.22 | 0.73 | 0.31 | 0.966 | Fe 36% |
| 25 | 3.97 to 4.26 | 0.78 | 0.24 | 0.964 | Fe 36% |
| 26 | 4.01 to 4.36 | 0.77 | 0.24 | 0.963 | Fe 36% |
| 27 | 4.10 to 4.48 | 0.79 | 0.18 | 0.962 | Fe 37% |
| 28 | 4.19 to 4.52 | 0.78 | 0.18 | 0.960 | Fe 39% |
| 29 | 4.28 to 4.58 | 0.80 | 0.18 | 0.959 | Fe 38% |
| 30 | 4.35 to 4.63 | 0.79 | 0.14 | 0.958 | Fe 38% |
| 31 | 4.39 to 4.70 | 0.78 | 0.15 | 0.957 | Fe 39% |
| 32 | 4.46 to 4.74 | 0.79 | 0.13 | 0.955 | Fe 37% |
| 33 | 4.56 to 4.83 | 0.82 | 0.13 | 0.954 | Fe 37% |
| 34 | 4.66 to 4.87 | 0.80 | 0.12 | 0.953 | Fe 38% |
| 35 | 4.73 to 4.93 | 0.82 | 0.10 | 0.952 | Ni 38% |
| 36 | 4.77 to 5.01 | 0.85 | 0.10 | 0.951 | Ni 40% |
| 37 | 4.83 to 5.09 | 0.88 | 0.10 | 0.950 | Ni 42% |
| 38 | 4.89 to 5.16 | 0.91 | 0.10 | 0.948 | Ni 44% |
| 39 | 4.94 to 5.26 | 0.91 | 0.10 | 0.947 | Ni 45% |
| 40 | 4.99 to 5.36 | 0.92 | 0.10 | 0.946 | Ni 49% |
| 41 | 5.08 to 5.43 | 0.93 | 0.09 | 0.944 | Ni 49% |
| 42 | 5.16 to 5.47 | 0.97 | 0.11 | 0.943 | Ni 50% |
| 43 | 5.21 to 5.55 | 1.00 | 0.11 | 0.941 | Ni 51% |
| 44 | 5.27 to 5.63 | 1.03 | 0.12 | 0.939 | Ni 51% |
| 45 | 5.32 to 5.72 | 1.05 | 0.11 | 0.937 | Ni 51% |
| 46 | 5.41 to 5.81 | 1.06 | 0.11 | 0.935 | Ni 51% |
| 47 | 5.51 to 5.85 | 1.07 | 0.12 | 0.933 | Ni 51% |
| 48 | 5.62 to 6.01 | 1.17 | 0.15 | 0.931 | Ni 50% |
| 49 | 5.75 to 6.17 | 1.25 | 0.16 | 0.928 | Ni 50% |
| 50 | 5.90 to 6.25 | 1.26 | 0.14 | 0.925 | Ni 48% |
| 51 | 6.00 to 6.41 | 1.29 | 0.16 | 0.922 | Ni 48% |
| 52 | 6.09 to 6.62 | 1.32 | 0.18 | 0.918 | Ni 47% |
| 53 | 6.24 to 6.74 | 1.36 | 0.17 | 0.915 | Ni 47% |
| 54 | 6.37 to 6.95 | 1.41 | 0.20 | 0.911 | Ni 46% |
| 55 | 6.43 to 7.04 | 1.41 | 0.19 | 0.907 | Ni 43% |
| 56 | 6.65 to 7.37 | 1.38 | 0.21 | 0.903 | Fe 39% |
| 57 | 6.74 to 7.47 | 1.38 | 0.32 | 0.898 | Ni 38% |
| 58 | 7.08 to 7.77 | 1.66 | 0.54 | 0.891 | Fe 37% |
| 59 | 7.23 to 7.97 | 1.74 | 0.47 | 0.886 | Fe 37% |
| 60 | 7.48 to 8.17 | 1.82 | 0.39 | 0.880 | Fe 33% |
| 61 | 7.62 to 8.36 | 1.86 | 0.30 | 0.874 | Ni 33% |
| 62 | 7.76 to 8.46 | 1.94 | 0.26 | 0.868 | O 35% |
| 63 | 8.03 to 8.63 | 1.89 | 0.29 | 0.864 | O 35% |
| 64 | 8.19 to 8.70 | 1.88 | 0.26 | 0.860 | O 34% |
| 65 | 8.33 to 8.83 | 1.82 | 0.23 | 0.856 | O 32% |
| 66 | 8.49 to 8.92 | 1.77 | 0.22 | 0.852 | O 30% |
| 67 | 8.67 to 9.00 | 1.74 | 0.23 | 0.849 | O 31% |
| 68 | 8.75 to 9.06 | 1.69 | 0.22 | 0.847 | O 29% |
| 69 | 8.82 to 9.20 | 1.70 | 0.17 | 0.844 | O 30% |
| 70 | 8.89 to 9.30 | 1.70 | 0.18 | 0.841 | O 31% |
| 71 | 8.97 to 9.39 | 1.76 | 0.18 | 0.837 | O 33% |
| 72 | 9.12 to 9.46 | 1.78 | 0.22 | 0.834 | O 41% |
| 73 | 9.27 to 9.57 | 1.76 | 0.19 | 0.831 | O 43% |
| 74 | 9.32 to 9.68 | 1.77 | 0.21 | 0.827 | O 50% |
| 75 | 9.44 to 9.81 | 1.68 | 0.22 | 0.823 | O 48% |
| 76 | 9.53 to 10.07 | 1.59 | 0.23 | 0.818 | O 44% |
| 77 | 9.65 to 10.50 | 1.54 | 0.24 | 0.812 | O 44% |
| 78 | 9.86 to 10.60 | 1.59 | 0.29 | 0.807 | O 51% |
| 79 | 10.02 to 10.66 | 1.58 | 0.28 | 0.802 | O 56% |
| 80 | 10.21 to 10.87 | 1.75 | 0.22 | 0.795 | O 70% |
| 81 | 10.56 to 11.12 | 1.97 | 0.07 | 0.783 | O 90% |
| 82 | 10.89 to 11.15 | 1.92 | 0.05 | 0.776 | O 88% |
| 83 | 11.13 to 11.28 | 1.97 | 0.06 | 0.771 | O 88% |
| 84 | 11.19 to 11.32 | 2.00 | 0.05 | 0.768 | O 90% |
| 85 | 11.25 to 11.53 | 1.96 | 0.05 | 0.764 | O 91% |
| 86 | 11.42 to 11.61 | 2.00 | 0.06 | 0.758 | O 90% |
| 87 | 11.60 to 11.81 | 1.98 | 0.06 | 0.753 | O 91% |
| 88 | 11.69 to 11.93 | 2.03 | 0.06 | 0.749 | O 91% |
| 89 | 11.85 to 12.07 | 1.99 | 0.06 | 0.744 | O 91% |
| 90 | 11.95 to 12.15 | 1.95 | 0.09 | 0.741 | O 90% |
| 91 | 12.03 to 12.30 | 1.87 | 0.10 | 0.736 | O 92% |
| 92 | 12.17 to 12.43 | 1.78 | 0.06 | 0.732 | O 92% |
| 93 | 12.25 to 12.54 | 1.78 | 0.10 | 0.728 | O 90% |
| 94 | 12.39 to 12.65 | 1.69 | 0.04 | 0.723 | O 91% |
| 95 | 12.53 to 12.72 | 1.66 | 0.04 | 0.720 | O 88% |
| 96 | 12.64 to 12.91 | 1.63 | 0.04 | 0.714 | O 87% |
| 97 | 12.74 to 13.02 | 1.61 | 0.04 | 0.710 | O 88% |
| 98 | 12.81 to 13.07 | 1.58 | 0.03 | 0.707 | O 86% |
| 99 | 12.98 to 13.18 | 1.56 | 0.03 | 0.703 | O 86% |
| 100 | 13.07 to 13.27 | 1.56 | 0.03 | 0.700 | O 86% |
| 101 | 13.18 to 13.39 | 1.55 | 0.02 | 0.696 | O 86% |
| 102 | 13.29 to 13.45 | 1.54 | 0.03 | 0.692 | O 86% |
| 103 | 13.38 to 13.60 | 1.50 | 0.02 | 0.688 | O 85% |
| 104 | 13.51 to 13.72 | 1.49 | 0.03 | 0.683 | O 86% |
| 105 | 13.63 to 13.89 | 1.48 | 0.03 | 0.678 | O 86% |
| 106 | 13.86 to 14.10 | 1.46 | 0.03 | 0.669 | O 86% |
| 107 | 14.05 to 14.22 | 1.43 | 0.03 | 0.664 | O 87% |
| 108 | 14.20 to 14.37 | 1.42 | 0.02 | 0.658 | O 87% |
| 109 | 14.29 to 14.56 | 1.40 | 0.02 | 0.654 | O 88% |
| 110 | 14.36 to 14.71 | 1.39 | 0.03 | 0.649 | O 88% |
| 111 | 14.55 to 14.86 | 1.38 | 0.04 | 0.644 | O 89% |
| 112 | 14.63 to 15.07 | 1.35 | 0.04 | 0.639 | O 89% |
| 113 | 14.71 to 15.23 | 1.31 | 0.07 | 0.632 | O 89% |
| 114 | 14.90 to 15.44 | 1.20 | 0.06 | 0.621 | O 90% |
| 115 | 15.21 to 15.64 | 1.18 | 0.03 | 0.616 | O 91% |
| 116 | 15.45 to 15.78 | 1.17 | 0.03 | 0.610 | O 91% |
| 117 | 15.57 to 15.88 | 1.16 | 0.02 | 0.605 | O 90% |
| 118 | 15.74 to 16.02 | 1.14 | 0.02 | 0.600 | O 90% |
| 119 | 15.94 to 16.16 | 1.13 | 0.02 | 0.593 | O 89% |
| 120 | 16.09 to 16.38 | 1.14 | 0.02 | 0.587 | O 89% |
| 121 | 16.30 to 16.53 | 1.15 | 0.02 | 0.580 | O 89% |
| 122 | 16.48 to 16.67 | 1.17 | 0.02 | 0.573 | O 91% |
| 123 | 16.65 to 16.78 | 1.15 | 0.02 | 0.569 | O 92% |
| 124 | 16.76 to 16.97 | 1.16 | 0.02 | 0.564 | O 91% |
| 125 | 16.90 to 17.09 | 1.17 | 0.02 | 0.559 | O 90% |
| 126 | 17.00 to 17.20 | 1.15 | 0.02 | 0.554 | O 91% |
| 127 | 17.13 to 17.37 | 1.17 | 0.02 | 0.550 | O 91% |
| 128 | 17.31 to 17.59 | 1.16 | 0.02 | 0.543 | O 90% |
| 129 | 18.04 to 18.26 | 1.67 | 0.02 | 0.517 | O 96% |
| 130 | 18.24 to 18.46 | 1.63 | 0.01 | 0.510 | O 95% |
| 131 | 18.38 to 18.61 | 1.60 | 0.01 | 0.505 | O 96% |
| 132 | 18.57 to 18.82 | 1.57 | 0.02 | 0.499 | O 95% |
| 133 | 18.85 to 19.17 | 1.51 | 0.02 | 0.489 | O 96% |
| 134 | 19.11 to 19.44 | 1.45 | 0.02 | 0.479 | O 96% |
| 135 | 19.28 to 19.67 | 1.52 | 0.08 | 0.470 | O 92% |
| 136 | 19.63 to 19.75 | 1.69 | 0.07 | 0.464 | O 86% |
| 137 | 19.75 to 19.90 | 1.71 | 0.04 | 0.459 | O 84% |
| 138 | 19.83 to 20.08 | 1.61 | 0.05 | 0.454 | O 87% |
| 139 | 19.99 to 20.21 | 1.61 | 0.03 | 0.450 | O 86% |
| 140 | 20.16 to 20.28 | 1.63 | 0.02 | 0.446 | O 85% |
| 141 | 20.30 to 20.55 | 1.60 | 0.04 | 0.441 | O 85% |
| 142 | 20.43 to 20.73 | 1.58 | 0.03 | 0.435 | O 85% |
| 143 | 20.62 to 21.02 | 1.55 | 0.04 | 0.428 | O 86% |
| 144 | 20.82 to 21.51 | 1.53 | 0.02 | 0.417 | O 84% |

#### Expansion to first order

Warming at a fixed cell builds up a thermal pressure, positive in compression, whose slope with temperature is Σ c·γᵢ/V over the modes, where c is a mode's heat capacity. Letting the cell yield turns that into α = S·Σ c·γ/V. At 300 K, Cv = 2.3660 k per atom and V = 10.518 Å³ per atom, so Cv/V = 3.1056 MPa/K.

| Direction | γ, weighted by heat capacity | Thermal pressure's slope (MPa/K) | α (10⁻⁶/K) |
| --- | --- | --- | --- |
| xx | 1.180 | 3.664 | 9.09 |
| yy | 1.238 | 3.844 | 10.01 |
| zz | 1.225 | 3.805 | 3.55 |
| yz | −0.011 | −0.033 | −1.14 |
| xz | 0.001 | 0.003 | 0.11 |
| xy | −0.010 | −0.030 | −0.17 |

The first three add up to a volume coefficient of 22.6×10⁻⁶/K, and the shears are engineering strains. The tensor's principal values are 3.5, 9.1, 10.1×10⁻⁶/K. Zero-point motion alone swells the static cell by 0.77% in volume. The heat capacity at constant pressure adds T·V·α·C·α, which is 0.0195 k per atom at 300 K.

| T (K) | γ = αBV/Cv | α along a (10⁻⁶/K) | along b | along c | α volume | Volume over the static one (%) | Cp (J/(K mol of atoms)) |
| --- | --- | --- | --- | --- | --- | --- | --- |
| 30 | 0.618 | 0.49 | 0.53 | −0.25 | 0.62 | 0.767 | 1.060 |
| 40 | 0.688 | 0.97 | 1.07 | −0.35 | 1.39 | 0.768 | 2.132 |
| 50 | 0.746 | 1.49 | 1.64 | −0.37 | 2.33 | 0.770 | 3.287 |
| 75 | 0.877 | 2.76 | 3.07 | −0.08 | 5.05 | 0.779 | 6.051 |
| 100 | 0.982 | 3.96 | 4.41 | 0.48 | 7.96 | 0.795 | 8.522 |
| 125 | 1.058 | 5.04 | 5.62 | 1.15 | 10.79 | 0.818 | 10.740 |
| 150 | 1.109 | 5.99 | 6.66 | 1.83 | 13.38 | 0.849 | 12.708 |
| 200 | 1.167 | 7.44 | 8.24 | 3.07 | 17.57 | 0.927 | 15.891 |
| 250 | 1.195 | 8.42 | 9.30 | 4.04 | 20.55 | 1.022 | 18.191 |
| 300 | 1.210 | 9.09 | 10.01 | 4.76 | 22.65 | 1.131 | 19.834 |
| 350 | 1.220 | 9.55 | 10.51 | 5.29 | 24.14 | 1.248 | 21.021 |
| 400 | 1.225 | 9.88 | 10.86 | 5.69 | 25.21 | 1.371 | 21.897 |
| 450 | 1.229 | 10.12 | 11.11 | 5.98 | 26.01 | 1.500 | 22.560 |
| 500 | 1.232 | 10.30 | 11.30 | 6.21 | 26.60 | 1.631 | 23.074 |
| 600 | 1.236 | 10.54 | 11.56 | 6.52 | 27.43 | 1.902 | 23.813 |
| 700 | 1.238 | 10.69 | 11.72 | 6.72 | 27.95 | 2.179 | 24.317 |
| 800 | 1.239 | 10.79 | 11.83 | 6.86 | 28.30 | 2.460 | 24.687 |
| 900 | 1.240 | 10.87 | 11.91 | 6.95 | 28.55 | 2.744 | 24.975 |
| 1000 | 1.241 | 10.92 | 11.96 | 7.02 | 28.72 | 3.031 | 25.210 |

Under 30 K the mesh is too coarse for the few modes that count.

#### The quasi-harmonic approximation over volume

At each of these volumes the cell's shape and the atoms were relaxed in the static potential, and the phonons were calculated again. Energies are in meV per atom, the static one being measured from the static minimum.

| Change (%) | Volume (Å³/atom) | Static energy | Static pressure (GPa) | Lowest mode (THz) | Mean (THz) | Phonons' free energy at 0 K | 300 K | 600 K | 900 K | In the fit |
| --- | --- | --- | --- | --- | --- | --- | --- | --- | --- | --- |
| −3.5 | 10.150 | 7.09 | 6.366 | 0.41 | 10.477 | 64.99 | 36.46 | −51.28 | −176.11 | yes |
| −2.0 | 10.308 | 2.26 | 3.496 | 0.41 | 10.267 | 63.69 | 34.61 | −54.35 | −180.53 | yes |
| −1.0 | 10.413 | 0.55 | 1.703 | 0.41 | 10.129 | 62.84 | 33.37 | −56.41 | −183.49 | yes |
| 0.0 | 10.518 | 0.00 | 0.000 | 0.40 | 9.994 | 62.00 | 32.14 | −58.48 | −186.47 | yes |
| 1.0 | 10.624 | 0.54 | −1.618 | 0.40 | 9.860 | 61.17 | 30.91 | −60.56 | −189.47 | yes |
| 2.0 | 10.729 | 2.11 | −3.153 | 0.39 | 9.727 | 60.34 | 29.65 | −62.70 | −192.57 | yes |
| 3.5 | 10.887 | 6.29 | −5.307 | 0.38 | 9.531 | 59.13 | 27.74 | −65.97 | −197.31 | yes |
| 5.0 | 11.044 | 12.50 | −7.290 | 0.36 | 9.339 | 57.94 | 25.81 | −69.32 | −202.18 | yes |
| 7.0 | 11.255 | 23.68 | −9.686 | 0.34 | 9.090 | 56.39 | 23.19 | −73.90 | −208.87 | yes |
| 9.5 | 11.518 | 41.78 | −12.300 | 0.30 | 8.794 | 54.56 | 19.89 | −79.77 | −217.45 | yes |

The static energy is fitted by a third-order Birch–Murnaghan curve, which gives the calculated pressures within 0.04 GPa, and the phonons' free energy by a parabola, which misses it at 300 K by at most 0.018 meV per atom. Their sum F is least at the equilibrium volume. There B = V·∂²F/∂V², α = (∂s/∂V)/B with s the entropy, and Cp = Cv + T·V·B·α².

| T (K) | Volume (Å³/atom) | B (GPa) | α volume (10⁻⁶/K) | The same to first order | Cp (J/(K mol of atoms)) |
| --- | --- | --- | --- | --- | --- |
| 0 | 10.5995 | 162.2 | 0.0 | 0.0 | 0.000 |
| 50 | 10.6002 | 162.1 | 2.9 | 2.3 | 3.328 |
| 75 | 10.6012 | 161.8 | 5.9 | 5.0 | 6.126 |
| 100 | 10.6033 | 161.4 | 9.1 | 8.0 | 8.628 |
| 125 | 10.6060 | 160.8 | 12.1 | 10.8 | 10.867 |
| 150 | 10.6094 | 160.3 | 14.9 | 13.4 | 12.850 |
| 200 | 10.6187 | 159.0 | 19.5 | 17.6 | 16.047 |
| 250 | 10.6299 | 157.6 | 22.9 | 20.6 | 18.351 |
| 300 | 10.6429 | 156.1 | 25.4 | 22.6 | 19.995 |
| 350 | 10.6569 | 154.5 | 27.3 | 24.1 | 21.185 |
| 400 | 10.6720 | 153.0 | 28.8 | 25.2 | 22.066 |
| 450 | 10.6877 | 151.4 | 30.0 | 26.0 | 22.737 |
| 500 | 10.7041 | 149.8 | 31.1 | 26.6 | 23.262 |
| 600 | 10.7383 | 146.5 | 32.9 | 27.4 | 24.033 |
| 700 | 10.7745 | 143.2 | 34.5 | 28.0 | 24.584 |
| 800 | 10.8125 | 139.8 | 35.9 | 28.3 | 25.015 |
| 900 | 10.8521 | 136.3 | 37.4 | 28.5 | 25.379 |
| 1000 | 10.8938 | 132.8 | 38.9 | 28.7 | 25.706 |

#### Error bars

The first-order calculation was repeated with a supercell of 1680 atoms, a mesh of 6×6×4 and strains of ±1.0%. Its lowest mode is 0.55 THz. At 300 K the two runs give the following.

| Run | α along a (10⁻⁶/K) | along b | along c | α volume | γ = αBV/Cv | Static B (GPa) | Cp (J/(K mol of atoms)) | Entropy (J/(K mol of atoms)) |
| --- | --- | --- | --- | --- | --- | --- | --- | --- |
| Main | 9.09 | 10.01 | 4.76 | 22.65 | 1.21 | 165.97 | 19.83 | 20.93 |
| Repeated | 9.22 | 10.11 | 4.59 | 22.77 | 1.22 | 165.95 | 19.84 | 20.93 |

The fit over volume was repeated without an outer volume.

| Fit | B (GPa) | α volume (10⁻⁶/K) |
| --- | --- | --- |
| All volumes | 156.06 | 25.36 |
| Without the smallest | 156.28 | 25.22 |
| Without the largest | 156.09 | 25.36 |

| Value | Source | Arithmetic | Change |
| --- | --- | --- | --- |
| Volume expansion, first order (10⁻⁶/K) | supercell, mesh and strain | 22.77 − 22.65 | 0.12 |
| Volume expansion, first order (10⁻⁶/K) | the two theories | 25.36 − 22.65 | 2.71 |
| Volume expansion, quasi-harmonic over volume (10⁻⁶/K) | the two theories | 22.65 − 25.36 | −2.71 |
| Volume expansion, quasi-harmonic over volume (10⁻⁶/K) | the fit's range | 25.22 − 25.36 | −0.14 |
| Grüneisen parameter, αBV/Cv | supercell, mesh and strain | 1.22 − 1.21 | 0.01 |
| Grüneisen parameter, αBV/Cv | the two theories | 2.71 × 0.0534, which is BV/Cv in 10⁶ K | 0.14 |
| Cp (J/(K mol of atoms)) | supercell, mesh and strain | 19.84 − 19.83 | 0.01 |
| Cp (J/(K mol of atoms)) | the expansion's bar | 2 × 2.71/22.65 × 0.16, which is Cp − Cv | 0.04 |
| Vibrational entropy (J/(K mol of atoms)) | supercell, mesh and strain | 20.93 − 20.93 | 0.00 |
| Static bulk modulus (GPa) | supercell, mesh and strain | 165.95 − 165.97 | −0.02 |
| Bulk modulus, quasi-harmonic over volume (GPa) | the fit's range | 156.28 − 156.06 | 0.22 |

A value's bar is the root of the sum of the squares of its changes, and at least one in the last place that is printed.

### The polymorph's values

| At 300 K | Value | Error bar | The bar covers | Spread among orderings |
| --- | --- | --- | --- | --- |
| Volume expansion, first order (10⁻⁶/K) | 22.4 | ±3.1 | supercell, mesh and strain; the two theories | 0.2 |
| Volume expansion, quasi-harmonic over volume (10⁻⁶/K) | 25.5 | ±3.1 | the two theories; the fit's range | 0.1 |
| Grüneisen parameter, αBV/Cv | 1.21 | ±0.17 | supercell, mesh and strain; the two theories | 0.01 |
| Cp (J/(K mol of atoms)) | 19.83 | ±0.04 | supercell, mesh and strain; the expansion's bar | 0.00 |
| Vibrational entropy (J/(K mol of atoms)) | 20.89 | ±0.01 | supercell, mesh and strain | 0.02 |
| Static bulk modulus (GPa) | 167.3 | ±0.1 | supercell, mesh and strain | 0.6 |
| Bulk modulus, quasi-harmonic over volume (GPa) | 156.8 | ±0.2 | the fit's range | 0.4 |
| Cp (J/(g K)) | 0.526 | ±0.001 | supercell, mesh and strain; the expansion's bar | 0.000 |
| Debye temperature of the hot limit, from the mean square frequency (K) | 708 | not calculated | nothing | 0 |

The linear expansion of ordering F2-9 at 300 K, to first order and in 10⁻⁶/K, is:

| Run | Along a | Along b | Along c | Least principal value | Middle | Greatest |
| --- | --- | --- | --- | --- | --- | --- |
| Main | 9.5 | 9.5 | 4.8 | 3.6 | 9.1 | 9.8 |
| Repeated with other settings | 9.6 | 9.7 | 4.7 | 3.5 | 9.2 | 9.9 |

Each error bar is the weighted mean of the orderings' own. No bar covers anharmonicity beyond the quasi-harmonic level or the functional's error. The potential has no spins, so magnetic order, its heat capacity and its coupling to the lattice are left out. No separate long-range electric term is added to the phonons, so the splitting of longitudinal from transverse optical modes is missing at Γ and rough near it. Values above room temperature assume that the phase survives.

## Thermal conductivity of the lattice of polymorph F2

The phonons here are calculated in the learned interatomic potential that was used for the structure search.

Phonons carry heat in two ways. Each mode travels as a particle until it is scattered, which gives κ = Σ c·v·v·τ/V from its heat capacity c, group velocity v and lifetime τ. Where branches lie closer together than their widths, heat also passes between them like a wave. That second part, the coherence, comes from the terms of the Green–Kubo formula that join two different branches at one wave vector, each weighted by a Lorentzian of their difference in frequency with the sum of their widths. It is negligible in simple crystals, but its share grows with temperature, and it can dominate in large or soft cells. Both need the modes' widths, and so the cubic part of the energy.

Polymorph F2 is an ensemble of orderings. The values are for ordering F2-9 (P1, 48 atoms), ordering F2-1 (P2_1/m, 12 atoms) and ordering F2-48 (P1, 48 atoms), which stand for 63%, 23% and 13% of its weight at 300 K, each for itself and for any uncalculated orderings that are assigned to it. Its values are their averages with those weights, scaled to add up to one, at every temperature, and a spread is their weighted standard deviation. Each is a periodic ordering, so disorder within a crystal isn't included.

### Ordering F2-9

The structure (48 atoms in the primitive cell) is at rest in the potential, and its harmonic constants come from a supercell of 3600 atoms.

#### How anharmonic it is

Six supercells were drawn at each temperature from the harmonic phonons' own distribution of displacements, with zero-point motion and without modes under 0.3 THz. The measure is the rms of the force that the harmonic constants miss, over the rms of the whole force. The test's supercell is smaller than the phonons', and has harmonic constants of its own. Perturbation theory is taken here to be rough where that passes 0.4.

| T (K) | All atoms | O | Fe | Ni | Cu |
| --- | --- | --- | --- | --- | --- |
| 100 | 0.194 | 0.180 | 0.228 | 0.203 | 0.200 |
| 300 | 0.237 | 0.224 | 0.277 | 0.255 | 0.207 |
| 600 | 0.319 | 0.310 | 0.358 | 0.327 | 0.276 |

#### Third-order force constants

Each atom of the primitive cell was moved by ±0.03 Å along each axis, together with each atom within 4.99 Å of it, in a supercell of 192 atoms. That took 85,968 supercells. From the force F on a third atom, Φ = −[F(+,+) − F(+,−) − F(−,+) + F(−,−)]/(4h²), where h is the step. The constants were kept for the 57,882 ordered sets of three atoms, the first in the primitive cell, that all lie within that range of one another. They should not depend on the order of the three, and averaging over the orders changed them by 0.75%. They should also sum to zero over any one atom, since moving the whole crystal costs nothing. The cut-off breaks that rule slightly, and restoring it changed them by 0.79%.

#### Widths

A mode decays into two others, or merges with one, at a rate given by the golden rule, and its width is that rate over 2π. The sum runs over a mesh of 100 wave vectors, of which 51 are distinct, with tetrahedra for the conservation of energy. Natural isotopes add a width that doesn't depend on temperature. Widths here are full widths in THz, and a lifetime is τ = 1/(2π × width). These are the optical modes at Γ. The rule fails for a mode that is wider than its frequency, and overstates the isotopes' width in a flat branch. No separate long-range electric term is added to the phonons, so the splitting of longitudinal from transverse optical modes is missing at Γ and rough near it.

| Mode | THz | Width at 100 K | 300 K | 600 K | From isotopes | Lifetime at 300 K (ps) |
| --- | --- | --- | --- | --- | --- | --- |
| 4 | 2.70 | 0.0028 | 0.0187 | 0.0417 | 0.0026 | 7.47 |
| 5 | 2.73 | 0.0024 | 0.0161 | 0.0359 | 0.0032 | 8.26 |
| 6 | 2.76 | 0.0020 | 0.0124 | 0.0276 | 0.0044 | 9.50 |
| 7 | 2.78 | 0.0029 | 0.0193 | 0.0432 | 0.0048 | 6.62 |
| 8 | 2.80 | 0.0049 | 0.0324 | 0.0725 | 0.0052 | 4.23 |
| 9 | 2.82 | 0.0025 | 0.0150 | 0.0333 | 0.0068 | 7.30 |
| 10 | 2.84 | 0.0021 | 0.0149 | 0.0335 | 0.0055 | 7.84 |
| 11 | 2.86 | 0.0025 | 0.0169 | 0.0379 | 0.0049 | 7.28 |
| 12 | 2.88 | 0.0014 | 0.0087 | 0.0195 | 0.0056 | 11.1 |
| 13 | 2.89 | 0.0019 | 0.0131 | 0.0294 | 0.0099 | 6.95 |
| 14 | 2.90 | 0.0015 | 0.0095 | 0.0213 | 0.0050 | 11.0 |
| 15 | 2.93 | 0.0015 | 0.0097 | 0.0220 | 0.0073 | 9.33 |
| 16 | 2.94 | 0.0018 | 0.0120 | 0.0272 | 0.0092 | 7.51 |
| 17 | 2.99 | 0.0017 | 0.0111 | 0.0248 | 0.0099 | 7.60 |
| 18 | 3.06 | 0.0121 | 0.0886 | 0.2000 | 0.0002 | 1.79 |
| 19 | 3.10 | 0.0091 | 0.0649 | 0.1461 | 0.0003 | 2.44 |
| 20 | 3.68 | 0.0014 | 0.0112 | 0.0259 | 0.0002 | 14.0 |
| 21 | 3.69 | 0.0017 | 0.0127 | 0.0294 | 0.0002 | 12.3 |
| 22 | 3.73 | 0.0092 | 0.0653 | 0.1467 | 0.0002 | 2.43 |
| 23 | 3.81 | 0.0105 | 0.0718 | 0.1608 | 0.0005 | 2.20 |
| 24 | 3.99 | 0.0098 | 0.0657 | 0.1466 | 0.0007 | 2.40 |
| 25 | 4.08 | 0.0092 | 0.0635 | 0.1422 | 0.0007 | 2.48 |
| 26 | 4.25 | 0.0126 | 0.0726 | 0.1586 | 0.0011 | 2.16 |
| 27 | 4.34 | 0.0128 | 0.0833 | 0.1857 | 0.0010 | 1.89 |
| 28 | 4.35 | 0.0132 | 0.0929 | 0.2092 | 0.0010 | 1.70 |
| 29 | 4.40 | 0.0142 | 0.0922 | 0.2049 | 0.0011 | 1.71 |
| 30 | 4.50 | 0.0168 | 0.1071 | 0.2373 | 0.0015 | 1.47 |
| 31 | 4.60 | 0.0135 | 0.0867 | 0.1927 | 0.0012 | 1.81 |
| 32 | 4.67 | 0.0112 | 0.0796 | 0.1794 | 0.0017 | 1.96 |
| 33 | 4.68 | 0.0114 | 0.0719 | 0.1588 | 0.0019 | 2.16 |
| 34 | 4.77 | 0.0126 | 0.0806 | 0.1802 | 0.0011 | 1.95 |
| 35 | 4.80 | 0.0124 | 0.0803 | 0.1791 | 0.0014 | 1.95 |
| 36 | 4.84 | 0.0108 | 0.0694 | 0.1541 | 0.0024 | 2.22 |
| 37 | 4.91 | 0.0091 | 0.0595 | 0.1334 | 0.0035 | 2.52 |
| 38 | 4.98 | 0.0091 | 0.0581 | 0.1295 | 0.0046 | 2.54 |
| 39 | 4.98 | 0.0101 | 0.0663 | 0.1483 | 0.0034 | 2.29 |
| 40 | 5.09 | 0.0123 | 0.0805 | 0.1800 | 0.0029 | 1.91 |
| 41 | 5.21 | 0.0115 | 0.0781 | 0.1760 | 0.0030 | 1.96 |
| 42 | 5.26 | 0.0100 | 0.0627 | 0.1400 | 0.0028 | 2.43 |
| 43 | 5.29 | 0.0130 | 0.0794 | 0.1770 | 0.0021 | 1.95 |
| 44 | 5.46 | 0.0130 | 0.0744 | 0.1647 | 0.0030 | 2.05 |
| 45 | 5.50 | 0.0152 | 0.0865 | 0.1913 | 0.0027 | 1.79 |
| 46 | 5.68 | 0.0151 | 0.0836 | 0.1834 | 0.0046 | 1.81 |
| 47 | 5.80 | 0.0160 | 0.0881 | 0.1932 | 0.0040 | 1.73 |
| 48 | 5.84 | 0.0238 | 0.1195 | 0.2586 | 0.0017 | 1.31 |
| 49 | 6.01 | 0.0200 | 0.1088 | 0.2377 | 0.0034 | 1.42 |
| 50 | 6.06 | 0.0200 | 0.1059 | 0.2299 | 0.0016 | 1.48 |
| 51 | 6.35 | 0.0248 | 0.1248 | 0.2717 | 0.0019 | 1.26 |
| 52 | 6.50 | 0.0308 | 0.1449 | 0.3122 | 0.0026 | 1.08 |
| 53 | 6.59 | 0.0311 | 0.1480 | 0.3180 | 0.0032 | 1.05 |
| 54 | 6.69 | 0.0379 | 0.1714 | 0.3664 | 0.0024 | 0.915 |
| 55 | 6.74 | 0.0405 | 0.1824 | 0.3895 | 0.0024 | 0.861 |
| 56 | 6.94 | 0.0477 | 0.2075 | 0.4417 | 0.0017 | 0.761 |
| 57 | 7.65 | 0.1339 | 0.5420 | 1.1390 | 0.0008 | 0.293 |
| 58 | 7.81 | 0.0971 | 0.4041 | 0.8537 | 0.0014 | 0.393 |
| 59 | 8.16 | 0.0642 | 0.2444 | 0.5129 | 0.0025 | 0.645 |
| 60 | 8.22 | 0.0654 | 0.2487 | 0.5219 | 0.0020 | 0.635 |
| 61 | 8.30 | 0.0480 | 0.1837 | 0.3861 | 0.0025 | 0.855 |
| 62 | 8.40 | 0.0550 | 0.1988 | 0.4153 | 0.0025 | 0.791 |
| 63 | 8.40 | 0.0652 | 0.2237 | 0.4637 | 0.0015 | 0.707 |
| 64 | 8.52 | 0.0550 | 0.1947 | 0.4070 | 0.0028 | 0.806 |
| 65 | 8.69 | 0.0795 | 0.2835 | 0.5898 | 0.0037 | 0.554 |
| 66 | 8.72 | 0.0262 | 0.1260 | 0.2744 | 0.0032 | 1.23 |
| 67 | 8.77 | 0.0533 | 0.2059 | 0.4347 | 0.0040 | 0.758 |
| 68 | 8.84 | 0.0686 | 0.2436 | 0.5077 | 0.0037 | 0.644 |
| 69 | 8.92 | 0.0563 | 0.2114 | 0.4449 | 0.0043 | 0.738 |
| 70 | 8.97 | 0.0366 | 0.1532 | 0.3281 | 0.0049 | 1.01 |
| 71 | 9.00 | 0.0465 | 0.1829 | 0.3881 | 0.0046 | 0.849 |
| 72 | 9.21 | 0.1176 | 0.3861 | 0.7931 | 0.0022 | 0.410 |
| 73 | 9.27 | 0.1399 | 0.4423 | 0.9040 | 0.0019 | 0.358 |
| 74 | 9.39 | 0.1154 | 0.3781 | 0.7769 | 0.0020 | 0.419 |
| 75 | 9.53 | 0.0858 | 0.2890 | 0.5976 | 0.0018 | 0.547 |
| 76 | 9.59 | 0.0880 | 0.2964 | 0.6133 | 0.0030 | 0.532 |
| 77 | 9.68 | 0.0778 | 0.2615 | 0.5412 | 0.0023 | 0.603 |
| 78 | 9.80 | 0.1387 | 0.4118 | 0.8351 | 0.0013 | 0.385 |
| 79 | 10.15 | 0.1316 | 0.3574 | 0.7165 | 0.0015 | 0.443 |
| 80 | 10.30 | 0.1300 | 0.3483 | 0.6970 | 0.0012 | 0.455 |
| 81 | 10.58 | 0.1788 | 0.4744 | 0.9470 | 0.0013 | 0.335 |
| 82 | 11.18 | 0.2332 | 0.5823 | 1.1515 | 0.0164 | 0.266 |
| 83 | 11.24 | 0.2550 | 0.6201 | 1.2208 | 0.0088 | 0.253 |
| 84 | 11.34 | 0.2565 | 0.6244 | 1.2294 | 0.0412 | 0.239 |
| 85 | 11.48 | 0.2758 | 0.6634 | 1.3041 | 0.0136 | 0.235 |
| 86 | 11.57 | 0.2210 | 0.5391 | 1.0626 | 0.0041 | 0.293 |
| 87 | 11.70 | 0.2172 | 0.5339 | 1.0540 | 0.0077 | 0.294 |
| 88 | 11.82 | 0.2406 | 0.5860 | 1.1538 | 0.0073 | 0.268 |
| 89 | 11.93 | 0.2000 | 0.4871 | 0.9612 | 0.0006 | 0.326 |
| 90 | 11.97 | 0.1709 | 0.4304 | 0.8547 | 0.0014 | 0.369 |
| 91 | 12.08 | 0.1720 | 0.4294 | 0.8519 | 0.0023 | 0.369 |
| 92 | 12.11 | 0.2015 | 0.4948 | 0.9782 | 0.0018 | 0.320 |
| 93 | 12.30 | 0.1836 | 0.4520 | 0.8936 | 0.0017 | 0.351 |
| 94 | 12.33 | 0.1875 | 0.4460 | 0.8752 | 0.0017 | 0.356 |
| 95 | 12.70 | 0.0876 | 0.2210 | 0.4393 | 0.0016 | 0.715 |
| 96 | 12.82 | 0.0987 | 0.2409 | 0.4760 | 0.0022 | 0.655 |
| 97 | 13.11 | 0.0894 | 0.2115 | 0.4163 | 0.0026 | 0.743 |
| 98 | 13.16 | 0.0727 | 0.1674 | 0.3274 | 0.0036 | 0.931 |
| 99 | 13.21 | 0.1199 | 0.2755 | 0.5381 | 0.0025 | 0.573 |
| 100 | 13.22 | 0.2074 | 0.4516 | 0.8710 | 0.0021 | 0.351 |
| 101 | 13.25 | 0.1053 | 0.2406 | 0.4693 | 0.0039 | 0.651 |
| 102 | 13.31 | 0.0928 | 0.2114 | 0.4125 | 0.0047 | 0.736 |
| 103 | 13.46 | 0.1021 | 0.2332 | 0.4550 | 0.0022 | 0.676 |
| 104 | 13.59 | 0.1238 | 0.2759 | 0.5349 | 0.0017 | 0.573 |
| 105 | 13.81 | 0.1231 | 0.2783 | 0.5417 | 0.0048 | 0.562 |
| 106 | 13.87 | 0.1332 | 0.2964 | 0.5750 | 0.0023 | 0.533 |
| 107 | 14.16 | 0.1395 | 0.3057 | 0.5914 | 0.0014 | 0.518 |
| 108 | 14.27 | 0.1502 | 0.3268 | 0.6305 | 0.0019 | 0.484 |
| 109 | 14.35 | 0.3076 | 0.6354 | 1.2110 | 0.0010 | 0.250 |
| 110 | 14.38 | 0.1318 | 0.2943 | 0.5718 | 0.0018 | 0.538 |
| 111 | 14.40 | 0.1504 | 0.3283 | 0.6347 | 0.0016 | 0.482 |
| 112 | 14.57 | 0.1078 | 0.2354 | 0.4557 | 0.0059 | 0.659 |
| 113 | 14.75 | 0.0985 | 0.2110 | 0.4066 | 0.0039 | 0.741 |
| 114 | 15.03 | 0.0899 | 0.1973 | 0.3827 | 0.0022 | 0.798 |
| 115 | 15.29 | 0.1232 | 0.2459 | 0.4652 | 0.0026 | 0.640 |
| 116 | 15.30 | 0.1129 | 0.2235 | 0.4221 | 0.0033 | 0.702 |
| 117 | 15.59 | 0.1114 | 0.2233 | 0.4230 | 0.0034 | 0.702 |
| 118 | 15.63 | 0.1054 | 0.2176 | 0.4150 | 0.0034 | 0.720 |
| 119 | 16.08 | 0.1353 | 0.2666 | 0.5019 | 0.0000 | 0.597 |
| 120 | 16.12 | 0.1460 | 0.2854 | 0.5358 | 0.0007 | 0.556 |
| 121 | 16.48 | 0.1154 | 0.2273 | 0.4275 | 0.0074 | 0.678 |
| 122 | 16.57 | 0.1368 | 0.2674 | 0.5019 | 0.0094 | 0.575 |
| 123 | 16.75 | 0.1074 | 0.2107 | 0.3961 | 0.0102 | 0.721 |
| 124 | 16.82 | 0.1199 | 0.2301 | 0.4302 | 0.0192 | 0.638 |
| 125 | 16.91 | 0.1458 | 0.2899 | 0.5460 | 0.0063 | 0.537 |
| 126 | 16.98 | 0.1499 | 0.2922 | 0.5481 | 0.0039 | 0.537 |
| 127 | 17.22 | 0.1403 | 0.2725 | 0.5103 | 0.0033 | 0.577 |
| 128 | 17.37 | 0.1596 | 0.3045 | 0.5679 | 0.0024 | 0.519 |
| 129 | 18.25 | 0.1204 | 0.2153 | 0.3942 | 0.0233 | 0.667 |
| 130 | 18.42 | 0.1137 | 0.2027 | 0.3707 | 0.0162 | 0.727 |
| 131 | 18.53 | 0.1100 | 0.1960 | 0.3583 | 0.0112 | 0.768 |
| 132 | 18.81 | 0.1254 | 0.2191 | 0.3984 | 0.0069 | 0.704 |
| 133 | 18.90 | 0.1131 | 0.1956 | 0.3549 | 0.0103 | 0.773 |
| 134 | 18.96 | 0.1196 | 0.2065 | 0.3746 | 0.0038 | 0.756 |
| 135 | 19.12 | 0.1158 | 0.1983 | 0.3589 | 0.0095 | 0.766 |
| 136 | 19.81 | 0.1096 | 0.1889 | 0.3417 | 0.0098 | 0.801 |
| 137 | 19.88 | 0.1074 | 0.1834 | 0.3310 | 0.0430 | 0.703 |
| 138 | 19.95 | 0.1046 | 0.1811 | 0.3276 | 0.0225 | 0.782 |
| 139 | 20.18 | 0.0949 | 0.1599 | 0.2875 | 0.0053 | 0.963 |
| 140 | 20.33 | 0.0820 | 0.1344 | 0.2400 | 0.0135 | 1.08 |
| 141 | 20.41 | 0.0780 | 0.1261 | 0.2244 | 0.0161 | 1.12 |
| 142 | 20.49 | 0.0766 | 0.1242 | 0.2212 | 0.0082 | 1.20 |
| 143 | 20.71 | 0.1041 | 0.1652 | 0.2924 | 0.0063 | 0.928 |
| 144 | 21.06 | 0.0862 | 0.1356 | 0.2393 | 0.0048 | 1.13 |

Over the whole mesh at 300 K, with the branches numbered by frequency and the means weighted by heat capacity:

| Branch | Mean THz | Heat capacity (kJ/(m³ K)) | Mean speed (km/s) | Mean width (THz) | Particle conductivity (mW/(m K)) |
| --- | --- | --- | --- | --- | --- |
| 1 | 1.69 | 26.9 | 2.760 | 0.0160 | 1534.4 |
| 2 | 1.89 | 26.9 | 2.642 | 0.0137 | 1701.1 |
| 3 | 2.38 | 26.8 | 2.000 | 0.0215 | 1076.7 |
| 4 | 2.53 | 27.0 | 1.112 | 0.0205 | 164.5 |
| 5 | 2.65 | 27.0 | 0.901 | 0.0255 | 65.1 |
| 6 | 2.71 | 26.9 | 0.450 | 0.0213 | 19.9 |
| 7 | 2.75 | 26.9 | 0.367 | 0.0208 | 13.2 |
| 8 | 2.78 | 26.9 | 0.227 | 0.0212 | 4.7 |
| 9 | 2.80 | 26.9 | 0.204 | 0.0202 | 4.5 |
| 10 | 2.82 | 26.9 | 0.233 | 0.0196 | 6.6 |
| 11 | 2.85 | 26.9 | 0.152 | 0.0188 | 2.6 |
| 12 | 2.87 | 26.9 | 0.205 | 0.0189 | 5.5 |
| 13 | 2.89 | 26.9 | 0.231 | 0.0189 | 13.8 |
| 14 | 2.91 | 26.9 | 0.193 | 0.0186 | 5.6 |
| 15 | 2.94 | 26.9 | 0.215 | 0.0184 | 12.5 |
| 16 | 2.96 | 26.9 | 0.143 | 0.0191 | 3.4 |
| 17 | 2.99 | 26.9 | 0.366 | 0.0197 | 25.4 |
| 18 | 3.11 | 26.8 | 1.150 | 0.0330 | 124.8 |
| 19 | 3.30 | 26.7 | 1.786 | 0.0535 | 119.4 |
| 20 | 3.53 | 26.7 | 1.925 | 0.0546 | 295.4 |
| 21 | 3.73 | 26.6 | 1.576 | 0.0674 | 78.4 |
| 22 | 3.88 | 26.5 | 1.136 | 0.0649 | 38.0 |
| 23 | 3.97 | 26.5 | 1.045 | 0.0631 | 51.2 |
| 24 | 4.04 | 26.4 | 1.064 | 0.0619 | 49.0 |
| 25 | 4.14 | 26.4 | 0.730 | 0.0692 | 14.2 |
| 26 | 4.24 | 26.3 | 0.688 | 0.0685 | 14.3 |
| 27 | 4.30 | 26.3 | 0.675 | 0.0709 | 11.4 |
| 28 | 4.37 | 26.3 | 0.731 | 0.0689 | 15.5 |
| 29 | 4.45 | 26.2 | 0.726 | 0.0685 | 14.7 |
| 30 | 4.52 | 26.2 | 0.631 | 0.0696 | 10.5 |
| 31 | 4.58 | 26.2 | 0.542 | 0.0689 | 8.6 |
| 32 | 4.64 | 26.1 | 0.595 | 0.0730 | 10.4 |
| 33 | 4.71 | 26.1 | 0.598 | 0.0730 | 14.1 |
| 34 | 4.77 | 26.1 | 0.591 | 0.0752 | 8.6 |
| 35 | 4.84 | 26.0 | 0.535 | 0.0781 | 7.1 |
| 36 | 4.90 | 26.0 | 0.424 | 0.0789 | 5.5 |
| 37 | 4.96 | 26.0 | 0.525 | 0.0798 | 9.9 |
| 38 | 5.02 | 26.0 | 0.512 | 0.0808 | 6.1 |
| 39 | 5.07 | 25.9 | 0.528 | 0.0815 | 6.6 |
| 40 | 5.13 | 25.9 | 0.698 | 0.0803 | 10.7 |
| 41 | 5.21 | 25.8 | 0.761 | 0.0802 | 19.5 |
| 42 | 5.29 | 25.8 | 0.783 | 0.0834 | 11.9 |
| 43 | 5.38 | 25.7 | 0.839 | 0.0841 | 15.6 |
| 44 | 5.47 | 25.7 | 0.901 | 0.0869 | 15.4 |
| 45 | 5.57 | 25.6 | 1.032 | 0.0916 | 18.8 |
| 46 | 5.65 | 25.6 | 0.889 | 0.0912 | 13.5 |
| 47 | 5.74 | 25.5 | 1.001 | 0.0931 | 17.6 |
| 48 | 5.85 | 25.5 | 1.046 | 0.0963 | 21.2 |
| 49 | 5.98 | 25.4 | 1.058 | 0.0977 | 29.4 |
| 50 | 6.09 | 25.3 | 0.885 | 0.1037 | 14.1 |
| 51 | 6.24 | 25.2 | 1.289 | 0.1113 | 30.5 |
| 52 | 6.38 | 25.1 | 1.211 | 0.1259 | 20.1 |
| 53 | 6.52 | 25.0 | 1.438 | 0.1311 | 32.9 |
| 54 | 6.66 | 24.9 | 1.581 | 0.1414 | 31.3 |
| 55 | 6.83 | 24.8 | 1.269 | 0.1529 | 18.9 |
| 56 | 6.98 | 24.7 | 1.397 | 0.1586 | 23.8 |
| 57 | 7.18 | 24.6 | 1.547 | 0.1675 | 25.4 |
| 58 | 7.43 | 24.4 | 1.558 | 0.2186 | 28.9 |
| 59 | 7.64 | 24.2 | 1.366 | 0.2388 | 18.2 |
| 60 | 7.85 | 24.0 | 1.314 | 0.2923 | 15.6 |
| 61 | 8.03 | 23.9 | 0.968 | 0.3086 | 5.5 |
| 62 | 8.20 | 23.8 | 1.024 | 0.3062 | 6.5 |
| 63 | 8.35 | 23.6 | 1.080 | 0.3393 | 7.0 |
| 64 | 8.49 | 23.5 | 0.794 | 0.3618 | 2.9 |
| 65 | 8.62 | 23.4 | 0.673 | 0.3288 | 2.7 |
| 66 | 8.73 | 23.3 | 0.725 | 0.2899 | 3.1 |
| 67 | 8.83 | 23.2 | 0.585 | 0.2860 | 2.1 |
| 68 | 8.92 | 23.2 | 0.777 | 0.2573 | 4.3 |
| 69 | 9.01 | 23.1 | 0.660 | 0.2777 | 2.7 |
| 70 | 9.11 | 23.0 | 0.786 | 0.2915 | 3.6 |
| 71 | 9.20 | 22.9 | 0.653 | 0.2939 | 2.6 |
| 72 | 9.30 | 22.8 | 0.750 | 0.3069 | 3.3 |
| 73 | 9.40 | 22.8 | 0.705 | 0.3248 | 2.6 |
| 74 | 9.51 | 22.7 | 0.566 | 0.3303 | 1.8 |
| 75 | 9.62 | 22.6 | 0.689 | 0.3351 | 2.4 |
| 76 | 9.76 | 22.4 | 0.832 | 0.3395 | 3.1 |
| 77 | 9.96 | 22.2 | 0.997 | 0.2869 | 4.9 |
| 78 | 10.12 | 22.1 | 1.097 | 0.3212 | 5.5 |
| 79 | 10.27 | 22.0 | 1.296 | 0.3254 | 8.0 |
| 80 | 10.45 | 21.8 | 1.329 | 0.3254 | 7.3 |
| 81 | 10.76 | 21.5 | 1.321 | 0.4605 | 4.9 |
| 82 | 11.08 | 21.2 | 0.953 | 0.5168 | 3.6 |
| 83 | 11.25 | 21.0 | 0.186 | 0.5700 | 0.1 |
| 84 | 11.34 | 21.0 | 0.100 | 0.5968 | 0.0 |
| 85 | 11.43 | 20.9 | 0.229 | 0.5873 | 0.2 |
| 86 | 11.51 | 20.8 | 0.253 | 0.5836 | 0.2 |
| 87 | 11.63 | 20.7 | 0.227 | 0.5406 | 0.2 |
| 88 | 11.75 | 20.6 | 0.263 | 0.5592 | 0.2 |
| 89 | 11.88 | 20.4 | 0.564 | 0.5699 | 0.9 |
| 90 | 12.03 | 20.3 | 0.531 | 0.5184 | 0.7 |
| 91 | 12.13 | 20.2 | 0.611 | 0.4893 | 0.9 |
| 92 | 12.24 | 20.1 | 0.548 | 0.4977 | 0.8 |
| 93 | 12.36 | 20.0 | 0.731 | 0.4912 | 1.5 |
| 94 | 12.52 | 19.8 | 0.830 | 0.4495 | 1.8 |
| 95 | 12.68 | 19.6 | 0.557 | 0.3822 | 1.1 |
| 96 | 12.78 | 19.5 | 0.518 | 0.3396 | 1.0 |
| 97 | 12.91 | 19.4 | 0.609 | 0.3558 | 1.2 |
| 98 | 13.06 | 19.3 | 0.343 | 0.2531 | 0.6 |
| 99 | 13.16 | 19.2 | 0.311 | 0.2319 | 0.5 |
| 100 | 13.24 | 19.1 | 0.280 | 0.2319 | 0.4 |
| 101 | 13.32 | 19.0 | 0.328 | 0.2284 | 0.6 |
| 102 | 13.42 | 18.9 | 0.311 | 0.2430 | 0.6 |
| 103 | 13.51 | 18.8 | 0.368 | 0.2473 | 0.7 |
| 104 | 13.63 | 18.7 | 0.456 | 0.2666 | 1.0 |
| 105 | 13.75 | 18.6 | 0.566 | 0.2699 | 1.6 |
| 106 | 13.89 | 18.4 | 0.551 | 0.2913 | 1.5 |
| 107 | 14.11 | 18.2 | 0.540 | 0.2958 | 1.2 |
| 108 | 14.29 | 18.0 | 0.556 | 0.2828 | 1.3 |
| 109 | 14.44 | 17.9 | 0.530 | 0.2776 | 1.4 |
| 110 | 14.54 | 17.8 | 0.465 | 0.2606 | 1.0 |
| 111 | 14.65 | 17.7 | 0.458 | 0.2475 | 1.1 |
| 112 | 14.80 | 17.5 | 0.754 | 0.2576 | 2.7 |
| 113 | 15.00 | 17.3 | 0.712 | 0.2525 | 2.2 |
| 114 | 15.26 | 17.0 | 0.768 | 0.2706 | 2.6 |
| 115 | 15.44 | 16.9 | 0.556 | 0.2503 | 1.4 |
| 116 | 15.55 | 16.7 | 0.546 | 0.2445 | 1.3 |
| 117 | 15.66 | 16.6 | 0.491 | 0.2365 | 1.1 |
| 118 | 15.78 | 16.5 | 0.559 | 0.2685 | 1.3 |
| 119 | 15.96 | 16.3 | 0.432 | 0.2893 | 0.7 |
| 120 | 16.21 | 16.1 | 0.422 | 0.2740 | 0.6 |
| 121 | 16.44 | 15.8 | 0.405 | 0.2373 | 0.7 |
| 122 | 16.58 | 15.7 | 0.355 | 0.2409 | 0.6 |
| 123 | 16.72 | 15.6 | 0.297 | 0.2383 | 0.4 |
| 124 | 16.81 | 15.5 | 0.284 | 0.2586 | 0.4 |
| 125 | 16.91 | 15.4 | 0.344 | 0.2780 | 0.5 |
| 126 | 17.03 | 15.3 | 0.277 | 0.2951 | 0.2 |
| 127 | 17.16 | 15.1 | 0.340 | 0.2998 | 0.4 |
| 128 | 17.33 | 15.0 | 0.337 | 0.3158 | 0.4 |
| 129 | 18.22 | 14.1 | 0.248 | 0.2367 | 0.2 |
| 130 | 18.39 | 13.9 | 0.272 | 0.2176 | 0.3 |
| 131 | 18.56 | 13.8 | 0.350 | 0.2264 | 0.4 |
| 132 | 18.72 | 13.6 | 0.392 | 0.2095 | 0.6 |
| 133 | 18.93 | 13.4 | 0.614 | 0.2007 | 1.6 |
| 134 | 19.18 | 13.2 | 0.653 | 0.2076 | 1.7 |
| 135 | 19.44 | 12.9 | 0.723 | 0.2103 | 1.9 |
| 136 | 19.75 | 12.6 | 0.175 | 0.2441 | 0.1 |
| 137 | 19.86 | 12.5 | 0.234 | 0.2150 | 0.3 |
| 138 | 19.97 | 12.4 | 0.232 | 0.1953 | 0.2 |
| 139 | 20.08 | 12.3 | 0.314 | 0.1833 | 0.4 |
| 140 | 20.19 | 12.3 | 0.481 | 0.1722 | 1.2 |
| 141 | 20.34 | 12.1 | 0.507 | 0.1565 | 1.3 |
| 142 | 20.50 | 12.0 | 0.573 | 0.1476 | 1.7 |
| 143 | 20.71 | 11.8 | 0.688 | 0.1451 | 2.4 |
| 144 | 21.09 | 11.4 | 0.888 | 0.1554 | 3.3 |

The heat capacity comes to 3.11 MJ/(m³ K), and the last column to 6.16 W/(m K). The mean mode moves at 0.75 km/s and has a width of 0.20 THz, against a mean spacing between branches of 21.48/144 = 0.15 THz. Weighted by the particle conductivity, the median speed is 3.16 km/s, the median lifetime 17 ps and the median mean free path 69 nm.

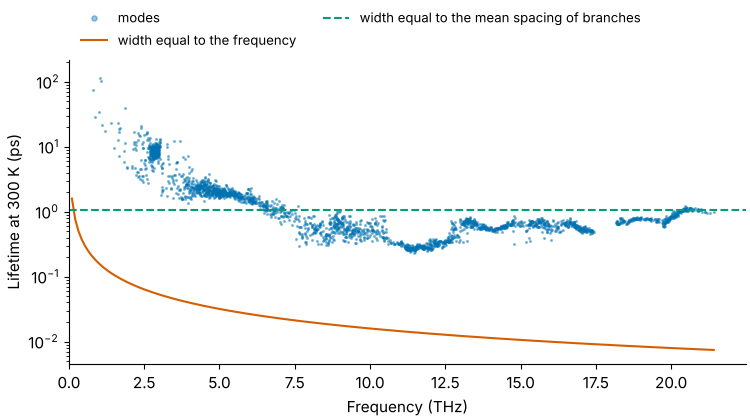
The lifetimes at 300 K of 2,500 modes of ordering F2-9, picked at random from the mesh's distinct wave vectors. Modes below the dashed line overlap their neighbours, as do some above it where branches crowd. Below the solid line a mode would hardly oscillate, and none of those drawn lies there.

#### The conductivity

Conductivities are in W/(m K). x, y and z are the Cartesian axes in which the conventional cell's unit vectors are a = (0.144, −0.990, 0.000), b = (−1.000, 0.000, −0.001), c = (0.258, 0.298, −0.919).

| T (K) | xx | yy | zz | yz | xz | xy | Mean as particles | Mean between branches | Mean in total | Width ÷ frequency, capped at 100%, mean by heat capacity |
| --- | --- | --- | --- | --- | --- | --- | --- | --- | --- | --- |
| 50 | 109.048 | 110.365 | 182.368 | 10.962 | 8.184 | 1.218 | 133.863 | 0.064 | 133.927 | 0.0% |
| 100 | 26.063 | 26.265 | 46.736 | 1.670 | 1.395 | 0.526 | 32.622 | 0.399 | 33.021 | 0.4% |
| 150 | 13.391 | 13.455 | 23.615 | 0.703 | 0.613 | 0.239 | 16.073 | 0.747 | 16.820 | 0.8% |
| 200 | 9.233 | 9.241 | 15.698 | 0.410 | 0.363 | 0.106 | 10.431 | 0.959 | 11.391 | 1.3% |
| 300 | 6.095 | 6.062 | 9.717 | 0.212 | 0.190 | 0.002 | 6.156 | 1.135 | 7.291 | 2.0% |
| 400 | 4.760 | 4.718 | 7.274 | 0.143 | 0.129 | −0.031 | 4.407 | 1.177 | 5.584 | 2.8% |
| 500 | 3.992 | 3.949 | 5.931 | 0.109 | 0.099 | −0.041 | 3.449 | 1.175 | 4.624 | 3.5% |
| 600 | 3.481 | 3.440 | 5.075 | 0.090 | 0.081 | −0.043 | 2.840 | 1.158 | 3.999 | 4.2% |
| 750 | 2.964 | 2.926 | 4.241 | 0.072 | 0.065 | −0.042 | 2.251 | 1.126 | 3.377 | 5.2% |
| 900 | 2.611 | 2.577 | 3.694 | 0.060 | 0.055 | −0.038 | 1.866 | 1.095 | 2.961 | 6.3% |

At 300 K the principal values are 6.05, 6.09 and 9.74, and the terms between branches give 16% of the mean. From 300 to 600 K the mean goes as T to the power −0.87, where particles with a classical heat capacity would give −1. The value at 50 K hangs on few modes, and is the least sure.

With the heat capacity C, the mean conductivity gives the diffusivity κ/C, which sets how fast a change of temperature spreads, and the effusivity √(κC), which sets how much heat a surface takes up.

| T (K) | κ (W/(m K)) | C (MJ/(m³ K)) | Diffusivity (mm²/s) | Effusivity (W √s/(m² K)) |
| --- | --- | --- | --- | --- |
| 100 | 33.0 | 1.34 | 24.6 | 6660 |
| 300 | 7.29 | 3.11 | 2.35 | 4760 |
| 600 | 4.00 | 3.69 | 1.08 | 3840 |

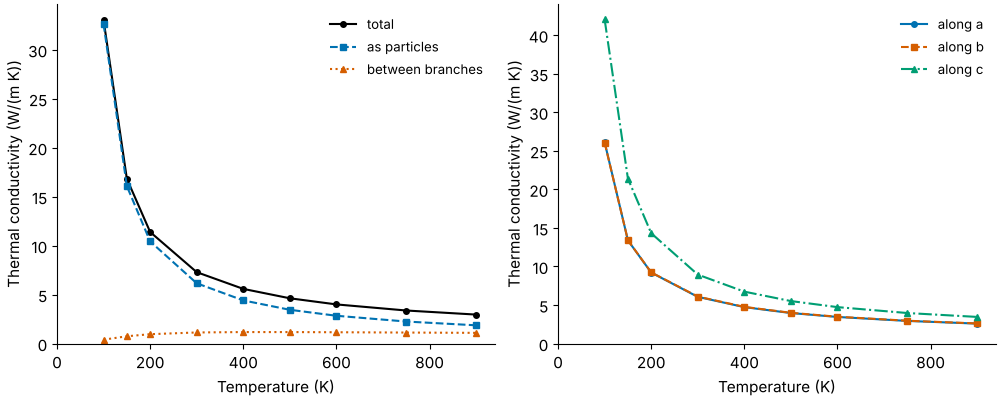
The lattice's thermal conductivity of ordering F2-9, from the first run (on a mesh, with Lorentzian lines), as the mean over directions with its two parts (left), and in total along the conventional cell's axes (right).

#### Which phonons carry it

| Frequency (THz) | Particle conductivity at 300 K (mW/(m K)) |
| --- | --- |
| 0.00 to 1.08 | 1057.4 |
| 1.08 to 2.15 | 2200.6 |
| 2.15 to 3.23 | 1514.2 |
| 3.23 to 4.30 | 677.0 |
| 4.30 to 5.38 | 169.8 |
| 5.38 to 6.45 | 198.3 |
| 6.45 to 7.53 | 158.0 |
| 7.53 to 8.60 | 53.2 |
| 8.60 to 9.68 | 30.7 |
| 9.68 to 10.75 | 31.8 |
| 10.75 to 11.83 | 6.7 |
| 11.83 to 12.90 | 8.9 |
| 12.90 to 13.98 | 8.3 |
| 13.98 to 15.05 | 10.7 |
| 15.05 to 16.13 | 8.7 |
| 16.13 to 17.21 | 3.8 |
| 17.21 to 18.28 | 0.7 |
| 18.28 to 19.36 | 5.2 |
| 19.36 to 20.43 | 4.8 |
| 20.43 to 21.51 | 7.3 |

| Mean free path up to (nm) | Share of the particle conductivity |
| --- | --- |
| 0.48 | 0.8% |
| 0.96 | 2.5% |
| 1.9 | 5.9% |
| 3.9 | 11.6% |
| 7.7 | 17.1% |
| 15 | 24.8% |
| 31 | 33.3% |
| 62 | 46.9% |
| 124 | 65.9% |
| 247 | 83.3% |

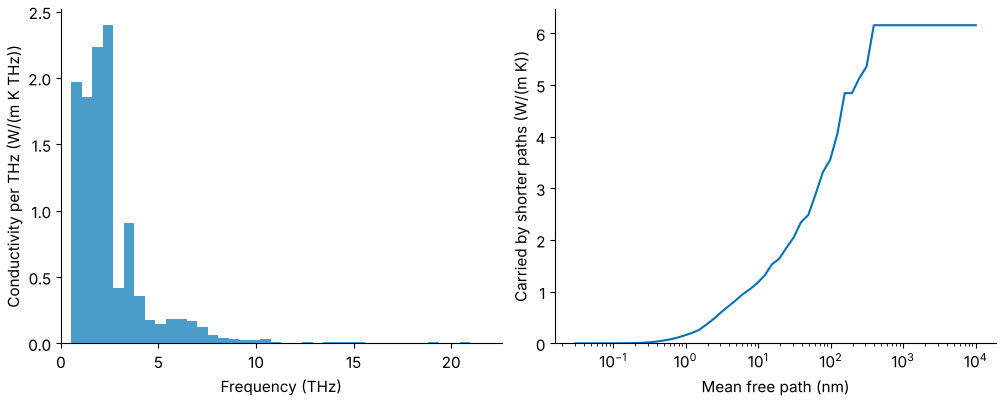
Which phonons of ordering F2-9 carry the particle part of the conductivity at 300 K, by frequency (left) and accumulated over mean free path (right). Half of it comes from under 2.0 THz, and half from paths shorter than 69 nm.

Walls a distance L apart add a rate of about v/L to each mode. This is the mean conductivity with them, taking the terms between branches as unchanged, beside that of an isotopically pure crystal.

| T (K) | Large crystal | L = 10 nm | L = 30 nm | L = 100 nm | L = 1,000 nm | No isotopes |
| --- | --- | --- | --- | --- | --- | --- |
| 100 | 33.0 | 2.58 | 4.88 | 9.16 | 22.1 | 34.9 |
| 300 | 7.29 | 2.71 | 3.63 | 4.87 | 6.74 | 7.37 |
| 600 | 4.00 | 2.22 | 2.71 | 3.27 | 3.88 | 4.02 |

#### Convergence

At 300 K, as means over directions in W/(m K):

| Run | Wave vectors | Range of the constants (Å) | As particles | Between branches | Total |
| --- | --- | --- | --- | --- | --- |
| Main | 100 | 4.99 | 6.156 | 1.135 | 7.291 |
| Coarser mesh | 48 | 4.99 | 5.172 | 1.211 | 6.384 |
| Coarser mesh and shorter range | 48 | 4.09 | 4.854 | 1.212 | 6.065 |

The runs' differences give an error bar on the mean at 300 K. Where the finer mesh gives more, what a mesh misses is taken to go as its spacing.

| Source | Arithmetic | Change (W/(m K)) |
| --- | --- | --- |
| Mesh, carried on to an endless one | (7.291 − 6.384)/(∛(100/48) − 1) | 3.272 |
| Range of the constants | 6.065 − 6.384 | −0.319 |

The root of the sum of their squares is 3.288 W/(m K).

A finite mesh misses the longest sound waves, and relaxation times treat collisions that keep the crystal momentum as if they resisted the flow. Both tend to make the value too low, and leaving out four-phonon scattering and defects makes it too high.

### Ordering F2-1

The structure (12 atoms in the primitive cell) is at rest in the potential, and its harmonic constants come from a supercell of 3132 atoms.

#### How anharmonic it is

Six supercells were drawn at each temperature from the harmonic phonons' own distribution of displacements, with zero-point motion and without modes under 0.3 THz. The measure is the rms of the force that the harmonic constants miss, over the rms of the whole force. The test's supercell is smaller than the phonons', and has harmonic constants of its own. Perturbation theory is taken here to be rough where that passes 0.4.

| T (K) | All atoms | O | Fe | Ni | Cu |
| --- | --- | --- | --- | --- | --- |
| 100 | 0.196 | 0.182 | 0.228 | 0.217 | 0.191 |
| 300 | 0.226 | 0.218 | 0.252 | 0.243 | 0.205 |
| 600 | 0.337 | 0.328 | 0.374 | 0.344 | 0.295 |

#### Third-order force constants

Each atom of the primitive cell was moved by ±0.03 Å along each axis, together with each atom within 5.05 Å of it, in a supercell of 144 atoms. That took 22,032 supercells. From the force F on a third atom, Φ = −[F(+,+) − F(+,−) − F(−,+) + F(−,−)]/(4h²), where h is the step. The constants were kept for the 15,708 ordered sets of three atoms, the first in the primitive cell, that all lie within that range of one another. They should not depend on the order of the three, and averaging over the orders changed them by 0.72%. They should also sum to zero over any one atom, since moving the whole crystal costs nothing. The cut-off breaks that rule slightly, and restoring it changed them by 0.76%.

#### Widths

A mode decays into two others, or merges with one, at a rate given by the golden rule, and its width is that rate over 2π. The sum runs over a mesh of 810 wave vectors, of which 224 are distinct, with tetrahedra for the conservation of energy. Natural isotopes add a width that doesn't depend on temperature. Widths here are full widths in THz, and a lifetime is τ = 1/(2π × width). These are the optical modes at Γ. The rule fails for a mode that is wider than its frequency, and overstates the isotopes' width in a flat branch. No separate long-range electric term is added to the phonons, so the splitting of longitudinal from transverse optical modes is missing at Γ and rough near it.

| Mode | THz | Width at 100 K | 300 K | 600 K | From isotopes | Lifetime at 300 K (ps) |
| --- | --- | --- | --- | --- | --- | --- |
| 4 | 2.81 | 0.0077 | 0.0579 | 0.1308 | 0.0047 | 2.54 |
| 5 | 2.83 | 0.0011 | 0.0068 | 0.0154 | 0.0054 | 13.1 |
| 6 | 3.06 | 0.0107 | 0.0810 | 0.1835 | 0.0001 | 1.96 |
| 7 | 3.12 | 0.0080 | 0.0595 | 0.1352 | 0.0003 | 2.66 |
| 8 | 3.68 | 0.0009 | 0.0078 | 0.0184 | 0.0002 | 19.9 |
| 9 | 3.70 | 0.0010 | 0.0074 | 0.0173 | 0.0002 | 21.0 |
| 10 | 4.29 | 0.0095 | 0.0566 | 0.1243 | 0.0014 | 2.74 |
| 11 | 4.40 | 0.0165 | 0.1144 | 0.2561 | 0.0012 | 1.38 |
| 12 | 5.00 | 0.0093 | 0.0597 | 0.1328 | 0.0027 | 2.55 |
| 13 | 5.12 | 0.0150 | 0.1028 | 0.2322 | 0.0036 | 1.49 |
| 14 | 6.07 | 0.0195 | 0.1023 | 0.2215 | 0.0041 | 1.50 |
| 15 | 7.90 | 0.1143 | 0.4698 | 0.9884 | 0.0009 | 0.338 |
| 16 | 8.03 | 0.1153 | 0.4638 | 0.9756 | 0.0009 | 0.343 |
| 17 | 8.55 | 0.0476 | 0.1579 | 0.3309 | 0.0006 | 1.00 |
| 18 | 8.72 | 0.0271 | 0.1441 | 0.3172 | 0.0033 | 1.08 |
| 19 | 9.36 | 0.1507 | 0.4634 | 0.9422 | 0.0024 | 0.342 |
| 20 | 9.47 | 0.0445 | 0.1830 | 0.3906 | 0.0056 | 0.844 |
| 21 | 10.18 | 0.0416 | 0.1360 | 0.2823 | 0.0023 | 1.15 |
| 22 | 11.50 | 0.2453 | 0.5835 | 1.1430 | 0.0157 | 0.266 |
| 23 | 12.71 | 0.0757 | 0.1960 | 0.3918 | 0.0012 | 0.807 |
| 24 | 13.07 | 0.1161 | 0.2658 | 0.5188 | 0.0015 | 0.596 |
| 25 | 13.19 | 0.0708 | 0.1620 | 0.3166 | 0.0032 | 0.964 |
| 26 | 13.29 | 0.0837 | 0.2008 | 0.3972 | 0.0030 | 0.781 |
| 27 | 13.32 | 0.2487 | 0.5334 | 1.0250 | 0.0010 | 0.298 |
| 28 | 13.34 | 0.0934 | 0.2167 | 0.4250 | 0.0022 | 0.727 |
| 29 | 13.98 | 0.1286 | 0.2884 | 0.5601 | 0.0023 | 0.548 |
| 30 | 14.29 | 0.4041 | 0.8455 | 1.6152 | 0.0001 | 0.188 |
| 31 | 16.33 | 0.0600 | 0.1228 | 0.2327 | 0.0008 | 1.29 |
| 32 | 17.11 | 0.1754 | 0.3320 | 0.6177 | 0.0043 | 0.473 |
| 33 | 18.30 | 0.1226 | 0.2200 | 0.4030 | 0.0064 | 0.703 |
| 34 | 19.88 | 0.1125 | 0.2056 | 0.3762 | 0.0167 | 0.716 |
| 35 | 20.62 | 0.1043 | 0.1645 | 0.2909 | 0.0040 | 0.945 |
| 36 | 20.99 | 0.0777 | 0.1204 | 0.2116 | 0.0030 | 1.29 |

Over the whole mesh at 300 K, with the branches numbered by frequency and the means weighted by heat capacity:

| Branch | Mean THz | Heat capacity (kJ/(m³ K)) | Mean speed (km/s) | Mean width (THz) | Particle conductivity (mW/(m K)) |
| --- | --- | --- | --- | --- | --- |
| 1 | 2.42 | 108.0 | 1.222 | 0.0175 | 2020.6 |
| 2 | 2.53 | 107.9 | 1.174 | 0.0182 | 2222.6 |
| 3 | 2.80 | 107.6 | 0.708 | 0.0206 | 1419.6 |
| 4 | 2.91 | 107.6 | 0.291 | 0.0204 | 63.3 |
| 5 | 3.53 | 106.6 | 1.479 | 0.0535 | 375.4 |
| 6 | 3.89 | 106.0 | 1.423 | 0.0599 | 441.4 |
| 7 | 4.26 | 105.3 | 1.518 | 0.0598 | 764.4 |
| 8 | 4.53 | 104.8 | 1.166 | 0.0667 | 163.5 |
| 9 | 4.80 | 104.3 | 1.223 | 0.0714 | 178.1 |
| 10 | 5.05 | 103.7 | 1.231 | 0.0773 | 175.8 |
| 11 | 5.32 | 103.1 | 1.344 | 0.0816 | 169.6 |
| 12 | 5.71 | 102.2 | 1.571 | 0.0932 | 194.9 |
| 13 | 6.20 | 100.9 | 2.124 | 0.1092 | 325.3 |
| 14 | 6.64 | 99.7 | 1.944 | 0.1253 | 202.8 |
| 15 | 7.75 | 96.4 | 2.530 | 0.1861 | 314.2 |
| 16 | 8.26 | 94.9 | 1.462 | 0.2712 | 75.0 |
| 17 | 8.74 | 93.2 | 1.450 | 0.4263 | 39.6 |
| 18 | 9.19 | 91.8 | 1.415 | 0.2855 | 52.5 |
| 19 | 9.54 | 90.5 | 1.496 | 0.2471 | 57.3 |
| 20 | 10.05 | 88.6 | 1.574 | 0.3866 | 41.2 |
| 21 | 11.12 | 84.6 | 0.986 | 0.4926 | 18.7 |
| 22 | 11.49 | 83.3 | 0.233 | 0.5954 | 0.7 |
| 23 | 12.22 | 80.4 | 1.243 | 0.5382 | 14.4 |
| 24 | 12.50 | 79.3 | 0.989 | 0.4673 | 10.1 |
| 25 | 13.24 | 76.3 | 0.777 | 0.2461 | 12.2 |
| 26 | 13.47 | 75.4 | 0.644 | 0.2376 | 8.9 |
| 27 | 14.22 | 72.3 | 1.022 | 0.2618 | 17.6 |
| 28 | 14.45 | 71.4 | 1.161 | 0.2528 | 25.5 |
| 29 | 15.26 | 68.1 | 1.257 | 0.2397 | 35.3 |
| 30 | 15.78 | 66.1 | 1.173 | 0.2873 | 23.3 |
| 31 | 16.75 | 62.2 | 0.738 | 0.2232 | 10.6 |
| 32 | 17.08 | 60.9 | 0.756 | 0.2946 | 7.8 |
| 33 | 18.56 | 55.1 | 0.770 | 0.2144 | 9.9 |
| 34 | 19.24 | 52.5 | 0.980 | 0.2203 | 14.7 |
| 35 | 20.02 | 49.6 | 0.552 | 0.1964 | 6.2 |
| 36 | 20.50 | 47.9 | 0.899 | 0.1570 | 15.1 |

The heat capacity comes to 3.11 MJ/(m³ K), and the last column to 9.53 W/(m K). The mean mode moves at 1.22 km/s and has a width of 0.20 THz, against a mean spacing between branches of 21.42/36 = 0.60 THz. Weighted by the particle conductivity, the median speed is 3.12 km/s, the median lifetime 14 ps and the median mean free path 52 nm.

#### The conductivity

Conductivities are in W/(m K). x, y and z are the Cartesian axes in which the conventional cell's unit vectors are a = (1.000, 0.000, 0.000), b = (0.000, 1.000, 0.000), c = (−0.209, 0.000, 0.978).

| T (K) | xx | yy | zz | yz | xz | xy | Mean as particles | Mean between branches | Mean in total | Width ÷ frequency, capped at 100%, mean by heat capacity |
| --- | --- | --- | --- | --- | --- | --- | --- | --- | --- | --- |
| 50 | 157.650 | 158.277 | 218.636 | 0.000 | 8.009 | 0.000 | 178.175 | 0.012 | 178.188 | 0.0% |
| 100 | 38.990 | 40.882 | 61.562 | 0.000 | 2.010 | 0.000 | 47.057 | 0.087 | 47.145 | 0.4% |
| 150 | 19.812 | 20.942 | 31.571 | 0.000 | 1.040 | 0.000 | 23.927 | 0.182 | 24.108 | 0.8% |
| 200 | 13.256 | 14.095 | 20.892 | 0.000 | 0.683 | 0.000 | 15.821 | 0.260 | 16.081 | 1.2% |
| 300 | 8.235 | 8.810 | 12.644 | 0.000 | 0.399 | 0.000 | 9.528 | 0.368 | 9.896 | 2.0% |
| 400 | 6.143 | 6.579 | 9.253 | 0.000 | 0.280 | 0.000 | 6.888 | 0.436 | 7.325 | 2.7% |
| 500 | 4.981 | 5.327 | 7.402 | 0.000 | 0.214 | 0.000 | 5.420 | 0.484 | 5.903 | 3.4% |
| 600 | 4.235 | 4.519 | 6.233 | 0.000 | 0.173 | 0.000 | 4.477 | 0.519 | 4.996 | 4.1% |
| 750 | 3.507 | 3.727 | 5.109 | 0.000 | 0.133 | 0.000 | 3.557 | 0.557 | 4.115 | 5.2% |
| 900 | 3.029 | 3.206 | 4.383 | 0.000 | 0.107 | 0.000 | 2.954 | 0.585 | 3.539 | 6.2% |

At 300 K the principal values are 8.20, 8.81 and 12.7, and the terms between branches give 4% of the mean. From 300 to 600 K the mean goes as T to the power −0.99, where particles with a classical heat capacity would give −1. The value at 50 K hangs on few modes, and is the least sure.

With the heat capacity C, the mean conductivity gives the diffusivity κ/C, which sets how fast a change of temperature spreads, and the effusivity √(κC), which sets how much heat a surface takes up.

| T (K) | κ (W/(m K)) | C (MJ/(m³ K)) | Diffusivity (mm²/s) | Effusivity (W √s/(m² K)) |
| --- | --- | --- | --- | --- |
| 100 | 47.1 | 1.34 | 35.2 | 7950 |
| 300 | 9.90 | 3.11 | 3.18 | 5550 |
| 600 | 5.00 | 3.69 | 1.35 | 4290 |

#### Which phonons carry it

| Frequency (THz) | Particle conductivity at 300 K (mW/(m K)) |
| --- | --- |
| 0.00 to 1.07 | 1361.2 |
| 1.07 to 2.15 | 3169.6 |
| 2.15 to 3.22 | 1643.6 |
| 3.22 to 4.29 | 1126.3 |
| 4.29 to 5.36 | 682.7 |
| 5.36 to 6.44 | 535.4 |
| 6.44 to 7.51 | 371.8 |
| 7.51 to 8.58 | 211.4 |
| 8.58 to 9.66 | 130.1 |
| 9.66 to 10.73 | 72.4 |
| 10.73 to 11.80 | 12.7 |
| 11.80 to 12.87 | 22.8 |
| 12.87 to 13.95 | 36.1 |
| 13.95 to 15.02 | 48.6 |
| 15.02 to 16.09 | 38.2 |
| 16.09 to 17.17 | 17.2 |
| 17.17 to 18.24 | 2.3 |
| 18.24 to 19.31 | 18.0 |
| 19.31 to 20.38 | 15.9 |
| 20.38 to 21.46 | 12.0 |

| Mean free path up to (nm) | Share of the particle conductivity |
| --- | --- |
| 0.48 | 0.5% |
| 0.96 | 2.4% |
| 1.9 | 5.5% |
| 3.9 | 14.5% |
| 7.7 | 24.7% |
| 15 | 33.7% |
| 31 | 43.2% |
| 62 | 51.9% |
| 124 | 70.0% |
| 247 | 83.2% |
| 495 | 89.6% |
| 990 | 95.8% |

Walls a distance L apart add a rate of about v/L to each mode. This is the mean conductivity with them, taking the terms between branches as unchanged, beside that of an isotopically pure crystal.

| T (K) | Large crystal | L = 10 nm | L = 30 nm | L = 100 nm | L = 1,000 nm | No isotopes |
| --- | --- | --- | --- | --- | --- | --- |
| 100 | 47.1 | 3.70 | 7.51 | 13.9 | 31.3 | 50.7 |
| 300 | 9.90 | 3.28 | 4.71 | 6.41 | 8.95 | 10.1 |
| 600 | 5.00 | 2.45 | 3.16 | 3.90 | 4.77 | 5.03 |

#### Convergence

At 300 K, as means over directions in W/(m K):

| Run | Wave vectors | Range of the constants (Å) | As particles | Between branches | Total |
| --- | --- | --- | --- | --- | --- |
| Main | 810 | 5.05 | 9.528 | 0.368 | 9.896 |
| Coarser mesh | 308 | 5.05 | 8.139 | 0.369 | 8.509 |
| Coarser mesh and shorter range | 308 | 4.11 | 7.547 | 0.372 | 7.919 |

The runs' differences give an error bar on the mean at 300 K. Where the finer mesh gives more, what a mesh misses is taken to go as its spacing.

| Source | Arithmetic | Change (W/(m K)) |
| --- | --- | --- |
| Mesh, carried on to an endless one | (9.896 − 8.509)/(∛(810/308) − 1) | 3.647 |
| Range of the constants | 7.919 − 8.509 | −0.590 |

The root of the sum of their squares is 3.694 W/(m K).

A finite mesh misses the longest sound waves, and relaxation times treat collisions that keep the crystal momentum as if they resisted the flow. Both tend to make the value too low, and leaving out four-phonon scattering and defects makes it too high.

### Ordering F2-48

The structure (48 atoms in the primitive cell) is at rest in the potential, and its harmonic constants come from a supercell of 3600 atoms.

#### How anharmonic it is

Six supercells were drawn at each temperature from the harmonic phonons' own distribution of displacements, with zero-point motion and without modes under 0.3 THz. The measure is the rms of the force that the harmonic constants miss, over the rms of the whole force. The test's supercell is smaller than the phonons', and has harmonic constants of its own. Perturbation theory is taken here to be rough where that passes 0.4.

| T (K) | All atoms | Fe | Ni | Cu | O |
| --- | --- | --- | --- | --- | --- |
| 100 | 0.192 | 0.227 | 0.209 | 0.188 | 0.179 |
| 300 | 0.233 | 0.249 | 0.245 | 0.220 | 0.227 |
| 600 | 0.321 | 0.359 | 0.316 | 0.289 | 0.315 |

#### Third-order force constants

Each atom of the primitive cell was moved by ±0.03 Å along each axis, together with each atom within 5.08 Å of it, in a supercell of 192 atoms. That took 89,352 supercells. From the force F on a third atom, Φ = −[F(+,+) − F(+,−) − F(−,+) + F(−,−)]/(4h²), where h is the step. The constants were kept for the 63,624 ordered sets of three atoms, the first in the primitive cell, that all lie within that range of one another. They should not depend on the order of the three, and averaging over the orders changed them by 0.76%. They should also sum to zero over any one atom, since moving the whole crystal costs nothing. The cut-off breaks that rule slightly, and restoring it changed them by 0.76%.

#### Widths

A mode decays into two others, or merges with one, at a rate given by the golden rule, and its width is that rate over 2π. The sum runs over a mesh of 100 wave vectors, of which 51 are distinct, with tetrahedra for the conservation of energy. Natural isotopes add a width that doesn't depend on temperature. Widths here are full widths in THz, and a lifetime is τ = 1/(2π × width). These are the optical modes at Γ. The rule fails for a mode that is wider than its frequency, and overstates the isotopes' width in a flat branch. No separate long-range electric term is added to the phonons, so the splitting of longitudinal from transverse optical modes is missing at Γ and rough near it.

| Mode | THz | Width at 100 K | 300 K | 600 K | From isotopes | Lifetime at 300 K (ps) |
| --- | --- | --- | --- | --- | --- | --- |
| 4 | 2.70 | 0.0029 | 0.0181 | 0.0401 | 0.0024 | 7.80 |
| 5 | 2.72 | 0.0024 | 0.0155 | 0.0346 | 0.0024 | 8.88 |
| 6 | 2.73 | 0.0022 | 0.0144 | 0.0323 | 0.0036 | 8.82 |
| 7 | 2.76 | 0.0030 | 0.0205 | 0.0459 | 0.0033 | 6.68 |
| 8 | 2.78 | 0.0019 | 0.0114 | 0.0252 | 0.0058 | 9.29 |
| 9 | 2.81 | 0.0036 | 0.0220 | 0.0488 | 0.0072 | 5.44 |
| 10 | 2.83 | 0.0021 | 0.0147 | 0.0333 | 0.0050 | 8.11 |
| 11 | 2.85 | 0.0025 | 0.0156 | 0.0348 | 0.0075 | 6.89 |
| 12 | 2.88 | 0.0015 | 0.0100 | 0.0228 | 0.0083 | 8.70 |
| 13 | 2.88 | 0.0023 | 0.0147 | 0.0329 | 0.0084 | 6.89 |
| 14 | 2.91 | 0.0028 | 0.0190 | 0.0426 | 0.0056 | 6.46 |
| 15 | 2.92 | 0.0018 | 0.0109 | 0.0244 | 0.0060 | 9.37 |
| 16 | 2.96 | 0.0017 | 0.0113 | 0.0253 | 0.0113 | 7.06 |
| 17 | 2.97 | 0.0017 | 0.0111 | 0.0250 | 0.0108 | 7.25 |
| 18 | 3.03 | 0.0100 | 0.0702 | 0.1577 | 0.0003 | 2.26 |
| 19 | 3.10 | 0.0098 | 0.0678 | 0.1522 | 0.0003 | 2.34 |
| 20 | 3.67 | 0.0026 | 0.0179 | 0.0407 | 0.0002 | 8.79 |
| 21 | 3.68 | 0.0012 | 0.0091 | 0.0211 | 0.0002 | 17.2 |
| 22 | 3.74 | 0.0083 | 0.0531 | 0.1182 | 0.0003 | 2.98 |
| 23 | 3.88 | 0.0120 | 0.0779 | 0.1729 | 0.0007 | 2.03 |
| 24 | 3.90 | 0.0102 | 0.0708 | 0.1590 | 0.0006 | 2.23 |
| 25 | 4.02 | 0.0106 | 0.0710 | 0.1586 | 0.0006 | 2.22 |
| 26 | 4.22 | 0.0119 | 0.0727 | 0.1609 | 0.0009 | 2.16 |
| 27 | 4.31 | 0.0127 | 0.0808 | 0.1796 | 0.0010 | 1.95 |
| 28 | 4.39 | 0.0106 | 0.0707 | 0.1582 | 0.0010 | 2.22 |
| 29 | 4.46 | 0.0127 | 0.0862 | 0.1936 | 0.0010 | 1.83 |
| 30 | 4.53 | 0.0123 | 0.0837 | 0.1876 | 0.0015 | 1.87 |
| 31 | 4.55 | 0.0136 | 0.0923 | 0.2070 | 0.0015 | 1.70 |
| 32 | 4.56 | 0.0145 | 0.0899 | 0.1993 | 0.0012 | 1.75 |
| 33 | 4.65 | 0.0114 | 0.0702 | 0.1549 | 0.0018 | 2.21 |
| 34 | 4.77 | 0.0122 | 0.0789 | 0.1758 | 0.0015 | 1.98 |
| 35 | 4.79 | 0.0138 | 0.0844 | 0.1865 | 0.0024 | 1.83 |
| 36 | 4.81 | 0.0125 | 0.0812 | 0.1814 | 0.0020 | 1.91 |
| 37 | 4.87 | 0.0092 | 0.0592 | 0.1323 | 0.0025 | 2.58 |
| 38 | 4.93 | 0.0092 | 0.0596 | 0.1335 | 0.0026 | 2.56 |
| 39 | 5.07 | 0.0098 | 0.0627 | 0.1397 | 0.0033 | 2.41 |
| 40 | 5.12 | 0.0140 | 0.0888 | 0.1983 | 0.0024 | 1.75 |
| 41 | 5.17 | 0.0107 | 0.0673 | 0.1500 | 0.0028 | 2.27 |
| 42 | 5.22 | 0.0097 | 0.0617 | 0.1381 | 0.0031 | 2.46 |
| 43 | 5.31 | 0.0131 | 0.0865 | 0.1948 | 0.0043 | 1.75 |
| 44 | 5.35 | 0.0113 | 0.0663 | 0.1469 | 0.0030 | 2.30 |
| 45 | 5.49 | 0.0155 | 0.0859 | 0.1890 | 0.0033 | 1.78 |
| 46 | 5.71 | 0.0160 | 0.0857 | 0.1874 | 0.0039 | 1.78 |
| 47 | 5.73 | 0.0179 | 0.0964 | 0.2109 | 0.0032 | 1.60 |
| 48 | 5.83 | 0.0228 | 0.1171 | 0.2544 | 0.0018 | 1.34 |
| 49 | 5.94 | 0.0201 | 0.1107 | 0.2425 | 0.0016 | 1.42 |
| 50 | 6.07 | 0.0195 | 0.1037 | 0.2252 | 0.0030 | 1.49 |
| 51 | 6.36 | 0.0345 | 0.1600 | 0.3432 | 0.0018 | 0.984 |
| 52 | 6.45 | 0.0246 | 0.1236 | 0.2688 | 0.0021 | 1.27 |
| 53 | 6.52 | 0.0328 | 0.1505 | 0.3223 | 0.0027 | 1.04 |
| 54 | 6.73 | 0.0405 | 0.1756 | 0.3740 | 0.0022 | 0.895 |
| 55 | 6.78 | 0.0351 | 0.1621 | 0.3473 | 0.0022 | 0.968 |
| 56 | 6.84 | 0.0519 | 0.2169 | 0.4592 | 0.0023 | 0.726 |
| 57 | 7.33 | 0.1200 | 0.4976 | 1.0491 | 0.0009 | 0.319 |
| 58 | 7.72 | 0.0983 | 0.4009 | 0.8457 | 0.0013 | 0.396 |
| 59 | 7.98 | 0.0558 | 0.2189 | 0.4615 | 0.0028 | 0.718 |
| 60 | 8.17 | 0.0422 | 0.1584 | 0.3328 | 0.0024 | 0.990 |
| 61 | 8.30 | 0.0400 | 0.1509 | 0.3171 | 0.0039 | 1.03 |
| 62 | 8.48 | 0.0709 | 0.2408 | 0.4985 | 0.0014 | 0.657 |
| 63 | 8.59 | 0.0602 | 0.2085 | 0.4349 | 0.0015 | 0.758 |
| 64 | 8.64 | 0.0664 | 0.2299 | 0.4772 | 0.0024 | 0.685 |
| 65 | 8.69 | 0.0283 | 0.1245 | 0.2685 | 0.0039 | 1.24 |
| 66 | 8.73 | 0.0993 | 0.3458 | 0.7167 | 0.0030 | 0.456 |
| 67 | 8.80 | 0.0606 | 0.2276 | 0.4788 | 0.0046 | 0.685 |
| 68 | 8.87 | 0.0436 | 0.1516 | 0.3167 | 0.0045 | 1.02 |
| 69 | 8.89 | 0.0417 | 0.1680 | 0.3574 | 0.0046 | 0.922 |
| 70 | 8.92 | 0.0416 | 0.1653 | 0.3510 | 0.0038 | 0.941 |
| 71 | 8.96 | 0.0581 | 0.2170 | 0.4568 | 0.0036 | 0.721 |
| 72 | 9.10 | 0.1555 | 0.4996 | 1.0231 | 0.0011 | 0.318 |
| 73 | 9.26 | 0.1066 | 0.3503 | 0.7206 | 0.0019 | 0.452 |
| 74 | 9.37 | 0.0765 | 0.2667 | 0.5545 | 0.0031 | 0.590 |
| 75 | 9.46 | 0.0959 | 0.3156 | 0.6503 | 0.0022 | 0.501 |
| 76 | 9.55 | 0.0598 | 0.2156 | 0.4511 | 0.0022 | 0.731 |
| 77 | 9.66 | 0.1207 | 0.3855 | 0.7899 | 0.0018 | 0.411 |
| 78 | 9.86 | 0.1306 | 0.3944 | 0.8024 | 0.0009 | 0.403 |
| 79 | 10.28 | 0.0982 | 0.2736 | 0.5513 | 0.0016 | 0.578 |
| 80 | 10.60 | 0.1756 | 0.4693 | 0.9379 | 0.0003 | 0.339 |
| 81 | 10.69 | 0.1756 | 0.4669 | 0.9328 | 0.0011 | 0.340 |
| 82 | 11.03 | 0.2161 | 0.5400 | 1.0694 | 0.0085 | 0.290 |
| 83 | 11.15 | 0.2675 | 0.6527 | 1.2855 | 0.0206 | 0.236 |
| 84 | 11.29 | 0.2258 | 0.5569 | 1.0997 | 0.0165 | 0.278 |
| 85 | 11.48 | 0.2032 | 0.5090 | 1.0092 | 0.0069 | 0.308 |
| 86 | 11.54 | 0.1813 | 0.4551 | 0.9026 | 0.0029 | 0.347 |
| 87 | 11.81 | 0.1851 | 0.4595 | 0.9089 | 0.0122 | 0.337 |
| 88 | 11.84 | 0.1590 | 0.4051 | 0.8060 | 0.0016 | 0.391 |
| 89 | 11.98 | 0.1724 | 0.4229 | 0.8347 | 0.0043 | 0.373 |
| 90 | 12.01 | 0.2030 | 0.4996 | 0.9869 | 0.0076 | 0.314 |
| 91 | 12.13 | 0.1961 | 0.4791 | 0.9459 | 0.0015 | 0.331 |
| 92 | 12.17 | 0.1758 | 0.4381 | 0.8680 | 0.0013 | 0.362 |
| 93 | 12.23 | 0.1993 | 0.4766 | 0.9373 | 0.0026 | 0.332 |
| 94 | 12.40 | 0.1752 | 0.4155 | 0.8153 | 0.0010 | 0.382 |
| 95 | 12.65 | 0.1263 | 0.3066 | 0.6048 | 0.0022 | 0.516 |
| 96 | 12.82 | 0.1025 | 0.2497 | 0.4929 | 0.0028 | 0.630 |
| 97 | 12.96 | 0.0775 | 0.1942 | 0.3863 | 0.0049 | 0.800 |
| 98 | 13.03 | 0.1159 | 0.2781 | 0.5482 | 0.0018 | 0.568 |
| 99 | 13.13 | 0.1004 | 0.2345 | 0.4593 | 0.0018 | 0.674 |
| 100 | 13.20 | 0.1449 | 0.3265 | 0.6348 | 0.0020 | 0.484 |
| 101 | 13.23 | 0.1303 | 0.2969 | 0.5790 | 0.0011 | 0.534 |
| 102 | 13.28 | 0.1289 | 0.2949 | 0.5751 | 0.0032 | 0.534 |
| 103 | 13.53 | 0.1144 | 0.2574 | 0.5007 | 0.0032 | 0.611 |
| 104 | 13.63 | 0.1224 | 0.2744 | 0.5328 | 0.0036 | 0.573 |
| 105 | 13.78 | 0.1476 | 0.3169 | 0.6091 | 0.0029 | 0.498 |
| 106 | 13.99 | 0.1310 | 0.2869 | 0.5545 | 0.0019 | 0.551 |
| 107 | 14.09 | 0.1299 | 0.2855 | 0.5524 | 0.0053 | 0.547 |
| 108 | 14.25 | 0.1207 | 0.2696 | 0.5238 | 0.0032 | 0.584 |
| 109 | 14.31 | 0.1278 | 0.2928 | 0.5720 | 0.0031 | 0.538 |
| 110 | 14.36 | 0.2659 | 0.5615 | 1.0756 | 0.0009 | 0.283 |
| 111 | 14.44 | 0.2034 | 0.4342 | 0.8345 | 0.0023 | 0.365 |
| 112 | 14.64 | 0.1321 | 0.2820 | 0.5424 | 0.0031 | 0.558 |
| 113 | 14.77 | 0.1083 | 0.2305 | 0.4438 | 0.0023 | 0.684 |
| 114 | 14.91 | 0.0973 | 0.2084 | 0.4015 | 0.0021 | 0.756 |
| 115 | 15.19 | 0.1127 | 0.2251 | 0.4261 | 0.0006 | 0.705 |
| 116 | 15.53 | 0.1197 | 0.2442 | 0.4641 | 0.0023 | 0.646 |
| 117 | 15.76 | 0.1248 | 0.2526 | 0.4790 | 0.0023 | 0.624 |
| 118 | 15.82 | 0.1118 | 0.2247 | 0.4256 | 0.0073 | 0.686 |
| 119 | 16.03 | 0.1339 | 0.2654 | 0.5005 | 0.0045 | 0.590 |
| 120 | 16.21 | 0.1148 | 0.2305 | 0.4362 | 0.0063 | 0.672 |
| 121 | 16.39 | 0.1333 | 0.2573 | 0.4818 | 0.0033 | 0.611 |
| 122 | 16.61 | 0.1318 | 0.2579 | 0.4844 | 0.0095 | 0.595 |
| 123 | 16.74 | 0.1077 | 0.2109 | 0.3961 | 0.0053 | 0.736 |
| 124 | 16.85 | 0.1514 | 0.3123 | 0.5940 | 0.0173 | 0.483 |
| 125 | 16.99 | 0.1576 | 0.3044 | 0.5694 | 0.0053 | 0.514 |
| 126 | 17.13 | 0.1445 | 0.2835 | 0.5327 | 0.0067 | 0.548 |
| 127 | 17.16 | 0.1410 | 0.2784 | 0.5235 | 0.0065 | 0.558 |
| 128 | 17.50 | 0.1698 | 0.3149 | 0.5830 | 0.0036 | 0.500 |
| 129 | 18.23 | 0.1214 | 0.2158 | 0.3948 | 0.0119 | 0.699 |
| 130 | 18.30 | 0.1184 | 0.2108 | 0.3857 | 0.0055 | 0.736 |
| 131 | 18.46 | 0.1168 | 0.2065 | 0.3771 | 0.0116 | 0.730 |
| 132 | 18.71 | 0.1307 | 0.2286 | 0.4161 | 0.0143 | 0.655 |
| 133 | 18.90 | 0.1258 | 0.2179 | 0.3956 | 0.0108 | 0.696 |
| 134 | 19.10 | 0.1112 | 0.1920 | 0.3482 | 0.0015 | 0.822 |
| 135 | 19.27 | 0.1054 | 0.1827 | 0.3314 | 0.0051 | 0.847 |
| 136 | 19.75 | 0.1189 | 0.2110 | 0.3839 | 0.0000 | 0.754 |
| 137 | 19.83 | 0.1203 | 0.2090 | 0.3787 | 0.0365 | 0.648 |
| 138 | 20.08 | 0.0875 | 0.1500 | 0.2708 | 0.0083 | 1.00 |
| 139 | 20.21 | 0.1039 | 0.1751 | 0.3146 | 0.0151 | 0.837 |
| 140 | 20.28 | 0.0884 | 0.1474 | 0.2643 | 0.0000 | 1.08 |
| 141 | 20.38 | 0.0897 | 0.1474 | 0.2632 | 0.0187 | 0.958 |
| 142 | 20.56 | 0.0746 | 0.1217 | 0.2169 | 0.0133 | 1.18 |
| 143 | 20.82 | 0.0955 | 0.1526 | 0.2704 | 0.0067 | 0.999 |
| 144 | 21.09 | 0.0910 | 0.1427 | 0.2516 | 0.0052 | 1.08 |

Over the whole mesh at 300 K, with the branches numbered by frequency and the means weighted by heat capacity:

| Branch | Mean THz | Heat capacity (kJ/(m³ K)) | Mean speed (km/s) | Mean width (THz) | Particle conductivity (mW/(m K)) |
| --- | --- | --- | --- | --- | --- |
| 1 | 1.68 | 26.9 | 2.744 | 0.0162 | 1404.9 |
| 2 | 1.88 | 26.9 | 2.566 | 0.0142 | 1655.1 |
| 3 | 2.37 | 26.7 | 1.949 | 0.0220 | 1036.0 |
| 4 | 2.52 | 27.0 | 1.104 | 0.0209 | 146.1 |
| 5 | 2.64 | 26.9 | 0.818 | 0.0249 | 51.2 |
| 6 | 2.69 | 26.9 | 0.470 | 0.0201 | 25.8 |
| 7 | 2.74 | 26.9 | 0.347 | 0.0202 | 11.9 |
| 8 | 2.77 | 26.9 | 0.214 | 0.0196 | 4.6 |
| 9 | 2.79 | 26.9 | 0.217 | 0.0197 | 5.8 |
| 10 | 2.81 | 26.9 | 0.221 | 0.0193 | 6.2 |
| 11 | 2.84 | 26.9 | 0.165 | 0.0194 | 2.8 |
| 12 | 2.86 | 26.9 | 0.224 | 0.0195 | 6.3 |
| 13 | 2.88 | 26.9 | 0.195 | 0.0184 | 8.5 |
| 14 | 2.91 | 26.9 | 0.214 | 0.0182 | 10.8 |
| 15 | 2.93 | 26.8 | 0.196 | 0.0189 | 7.9 |
| 16 | 2.96 | 26.8 | 0.185 | 0.0189 | 9.4 |
| 17 | 2.99 | 26.8 | 0.255 | 0.0188 | 13.5 |
| 18 | 3.10 | 26.8 | 1.015 | 0.0312 | 99.0 |
| 19 | 3.29 | 26.7 | 1.694 | 0.0502 | 111.5 |
| 20 | 3.51 | 26.6 | 1.834 | 0.0532 | 268.2 |
| 21 | 3.70 | 26.6 | 1.500 | 0.0647 | 75.0 |
| 22 | 3.86 | 26.5 | 1.074 | 0.0604 | 43.3 |
| 23 | 3.95 | 26.5 | 1.032 | 0.0572 | 53.0 |
| 24 | 4.04 | 26.4 | 1.016 | 0.0585 | 43.5 |
| 25 | 4.14 | 26.4 | 0.639 | 0.0687 | 10.8 |
| 26 | 4.22 | 26.3 | 0.652 | 0.0678 | 13.9 |
| 27 | 4.29 | 26.3 | 0.722 | 0.0689 | 13.7 |
| 28 | 4.36 | 26.3 | 0.681 | 0.0688 | 13.5 |
| 29 | 4.44 | 26.2 | 0.601 | 0.0695 | 9.9 |
| 30 | 4.51 | 26.2 | 0.583 | 0.0695 | 10.8 |
| 31 | 4.57 | 26.2 | 0.495 | 0.0680 | 6.3 |
| 32 | 4.64 | 26.1 | 0.570 | 0.0738 | 11.2 |
| 33 | 4.70 | 26.1 | 0.710 | 0.0712 | 21.1 |
| 34 | 4.76 | 26.1 | 0.438 | 0.0761 | 4.4 |
| 35 | 4.82 | 26.0 | 0.454 | 0.0779 | 4.8 |
| 36 | 4.87 | 26.0 | 0.454 | 0.0769 | 5.3 |
| 37 | 4.94 | 26.0 | 0.562 | 0.0777 | 10.4 |
| 38 | 5.00 | 25.9 | 0.526 | 0.0798 | 7.5 |
| 39 | 5.06 | 25.9 | 0.606 | 0.0756 | 10.4 |
| 40 | 5.13 | 25.9 | 0.645 | 0.0798 | 11.9 |
| 41 | 5.19 | 25.8 | 0.599 | 0.0787 | 8.5 |
| 42 | 5.28 | 25.8 | 0.627 | 0.0841 | 7.9 |
| 43 | 5.35 | 25.7 | 0.733 | 0.0857 | 10.7 |
| 44 | 5.43 | 25.7 | 0.852 | 0.0885 | 14.3 |
| 45 | 5.54 | 25.6 | 0.827 | 0.0923 | 12.4 |
| 46 | 5.62 | 25.6 | 0.809 | 0.0922 | 12.1 |
| 47 | 5.70 | 25.5 | 0.945 | 0.0935 | 16.4 |
| 48 | 5.82 | 25.5 | 0.956 | 0.0969 | 17.0 |
| 49 | 5.95 | 25.4 | 0.936 | 0.0978 | 22.0 |
| 50 | 6.07 | 25.3 | 0.919 | 0.1032 | 16.3 |
| 51 | 6.21 | 25.2 | 1.150 | 0.1140 | 29.4 |
| 52 | 6.35 | 25.1 | 1.070 | 0.1237 | 17.4 |
| 53 | 6.48 | 25.0 | 1.203 | 0.1310 | 20.3 |
| 54 | 6.63 | 24.9 | 1.419 | 0.1428 | 27.1 |
| 55 | 6.80 | 24.8 | 1.273 | 0.1538 | 21.3 |
| 56 | 6.95 | 24.7 | 1.368 | 0.1616 | 22.2 |
| 57 | 7.15 | 24.5 | 1.567 | 0.1679 | 28.0 |
| 58 | 7.39 | 24.4 | 1.538 | 0.2186 | 28.6 |
| 59 | 7.59 | 24.2 | 1.272 | 0.2498 | 13.9 |
| 60 | 7.80 | 24.1 | 1.454 | 0.2558 | 16.9 |
| 61 | 8.00 | 23.9 | 1.024 | 0.2902 | 6.6 |
| 62 | 8.19 | 23.7 | 0.987 | 0.2987 | 6.3 |
| 63 | 8.34 | 23.6 | 0.959 | 0.3166 | 5.1 |
| 64 | 8.47 | 23.5 | 0.932 | 0.3130 | 4.8 |
| 65 | 8.60 | 23.4 | 0.791 | 0.2980 | 3.7 |
| 66 | 8.72 | 23.3 | 0.657 | 0.2791 | 2.7 |
| 67 | 8.82 | 23.2 | 0.625 | 0.2723 | 2.3 |
| 68 | 8.91 | 23.2 | 0.764 | 0.2578 | 4.1 |
| 69 | 9.01 | 23.1 | 0.817 | 0.2686 | 3.9 |
| 70 | 9.10 | 23.0 | 0.898 | 0.2641 | 4.6 |
| 71 | 9.20 | 22.9 | 0.649 | 0.2882 | 2.4 |
| 72 | 9.31 | 22.8 | 0.548 | 0.3228 | 1.7 |
| 73 | 9.40 | 22.7 | 0.691 | 0.3199 | 2.2 |
| 74 | 9.51 | 22.6 | 0.722 | 0.3417 | 2.2 |
| 75 | 9.65 | 22.5 | 0.753 | 0.3304 | 2.6 |
| 76 | 9.80 | 22.4 | 0.971 | 0.3150 | 4.2 |
| 77 | 10.00 | 22.2 | 1.111 | 0.2823 | 6.2 |
| 78 | 10.12 | 22.1 | 0.907 | 0.3092 | 3.8 |
| 79 | 10.28 | 21.9 | 1.077 | 0.3359 | 4.8 |
| 80 | 10.49 | 21.7 | 1.130 | 0.3629 | 5.0 |
| 81 | 10.86 | 21.4 | 0.890 | 0.4479 | 2.6 |
| 82 | 11.04 | 21.2 | 0.391 | 0.5004 | 0.6 |
| 83 | 11.19 | 21.1 | 0.224 | 0.5914 | 0.1 |
| 84 | 11.27 | 21.0 | 0.291 | 0.5429 | 0.3 |
| 85 | 11.39 | 20.9 | 0.377 | 0.5036 | 0.5 |
| 86 | 11.55 | 20.7 | 0.237 | 0.4994 | 0.2 |
| 87 | 11.69 | 20.6 | 0.376 | 0.4782 | 0.6 |
| 88 | 11.82 | 20.5 | 0.305 | 0.4742 | 0.3 |
| 89 | 11.95 | 20.3 | 0.410 | 0.4668 | 0.5 |
| 90 | 12.03 | 20.3 | 0.358 | 0.4688 | 0.4 |
| 91 | 12.16 | 20.1 | 0.415 | 0.4802 | 0.5 |
| 92 | 12.28 | 20.0 | 0.423 | 0.4671 | 0.5 |
| 93 | 12.40 | 19.9 | 0.523 | 0.4426 | 0.8 |
| 94 | 12.53 | 19.8 | 0.506 | 0.4146 | 0.8 |
| 95 | 12.62 | 19.7 | 0.476 | 0.3498 | 0.8 |
| 96 | 12.79 | 19.5 | 0.456 | 0.3427 | 0.7 |
| 97 | 12.89 | 19.4 | 0.472 | 0.3312 | 0.8 |
| 98 | 12.97 | 19.3 | 0.382 | 0.2921 | 0.6 |
| 99 | 13.07 | 19.2 | 0.407 | 0.2808 | 0.7 |
| 100 | 13.17 | 19.1 | 0.426 | 0.2732 | 0.8 |
| 101 | 13.28 | 19.0 | 0.363 | 0.2712 | 0.6 |
| 102 | 13.38 | 18.9 | 0.309 | 0.2642 | 0.5 |
| 103 | 13.48 | 18.8 | 0.423 | 0.2596 | 0.8 |
| 104 | 13.62 | 18.7 | 0.296 | 0.2630 | 0.4 |
| 105 | 13.77 | 18.5 | 0.463 | 0.2972 | 1.0 |
| 106 | 14.01 | 18.3 | 0.323 | 0.3066 | 0.6 |
| 107 | 14.14 | 18.2 | 0.309 | 0.2878 | 0.5 |
| 108 | 14.29 | 18.0 | 0.284 | 0.2806 | 0.4 |
| 109 | 14.42 | 17.9 | 0.413 | 0.2691 | 0.8 |
| 110 | 14.54 | 17.8 | 0.509 | 0.2682 | 1.2 |
| 111 | 14.68 | 17.6 | 0.416 | 0.2497 | 0.8 |
| 112 | 14.81 | 17.5 | 0.653 | 0.2634 | 2.0 |
| 113 | 14.99 | 17.3 | 0.745 | 0.2658 | 2.2 |
| 114 | 15.29 | 17.0 | 0.656 | 0.2597 | 1.9 |
| 115 | 15.44 | 16.8 | 0.563 | 0.2545 | 1.5 |
| 116 | 15.60 | 16.7 | 0.505 | 0.2624 | 1.1 |
| 117 | 15.74 | 16.5 | 0.446 | 0.2650 | 0.8 |
| 118 | 15.87 | 16.4 | 0.401 | 0.2639 | 0.6 |
| 119 | 16.06 | 16.2 | 0.353 | 0.2601 | 0.6 |
| 120 | 16.22 | 16.1 | 0.412 | 0.2547 | 0.7 |
| 121 | 16.41 | 15.9 | 0.430 | 0.2632 | 0.7 |
| 122 | 16.59 | 15.7 | 0.272 | 0.2492 | 0.3 |
| 123 | 16.71 | 15.6 | 0.238 | 0.2508 | 0.2 |
| 124 | 16.85 | 15.4 | 0.314 | 0.2744 | 0.4 |
| 125 | 16.98 | 15.3 | 0.282 | 0.2948 | 0.3 |
| 126 | 17.12 | 15.2 | 0.270 | 0.3211 | 0.2 |
| 127 | 17.23 | 15.0 | 0.288 | 0.3190 | 0.2 |
| 128 | 17.44 | 14.8 | 0.323 | 0.3394 | 0.3 |
| 129 | 18.16 | 14.1 | 0.274 | 0.2241 | 0.3 |
| 130 | 18.35 | 14.0 | 0.268 | 0.2242 | 0.3 |
| 131 | 18.50 | 13.8 | 0.291 | 0.2172 | 0.3 |
| 132 | 18.68 | 13.6 | 0.317 | 0.2276 | 0.4 |
| 133 | 18.97 | 13.4 | 0.366 | 0.2113 | 0.6 |
| 134 | 19.24 | 13.1 | 0.454 | 0.2004 | 0.9 |
| 135 | 19.51 | 12.9 | 0.516 | 0.1993 | 1.1 |
| 136 | 19.69 | 12.7 | 0.204 | 0.2467 | 0.2 |
| 137 | 19.84 | 12.6 | 0.203 | 0.2264 | 0.1 |
| 138 | 19.98 | 12.4 | 0.287 | 0.1943 | 0.3 |
| 139 | 20.10 | 12.3 | 0.261 | 0.1810 | 0.3 |
| 140 | 20.23 | 12.2 | 0.188 | 0.1740 | 0.2 |
| 141 | 20.39 | 12.1 | 0.344 | 0.1507 | 0.6 |
| 142 | 20.56 | 11.9 | 0.467 | 0.1403 | 1.1 |
| 143 | 20.77 | 11.7 | 0.586 | 0.1482 | 1.8 |
| 144 | 21.13 | 11.4 | 0.868 | 0.1545 | 3.1 |

The heat capacity comes to 3.10 MJ/(m³ K), and the last column to 5.75 W/(m K). The mean mode moves at 0.70 km/s and has a width of 0.19 THz, against a mean spacing between branches of 21.51/144 = 0.15 THz. Weighted by the particle conductivity, the median speed is 3.13 km/s, the median lifetime 17 ps and the median mean free path 68 nm.

#### The conductivity

Conductivities are in W/(m K). x, y and z are the Cartesian axes in which the conventional cell's unit vectors are a = (1.000, 0.000, 0.000), b = (−0.143, 0.990, 0.000), c = (−0.258, −0.298, 0.919).

| T (K) | xx | yy | zz | yz | xz | xy | Mean as particles | Mean between branches | Mean in total | Width ÷ frequency, capped at 100%, mean by heat capacity |
| --- | --- | --- | --- | --- | --- | --- | --- | --- | --- | --- |
| 50 | 96.707 | 100.047 | 164.091 | 8.240 | 6.568 | 2.113 | 120.228 | 0.054 | 120.282 | 0.0% |
| 100 | 23.370 | 24.117 | 43.156 | 1.332 | 1.119 | 0.777 | 29.879 | 0.335 | 30.214 | 0.4% |
| 150 | 12.057 | 12.505 | 22.115 | 0.576 | 0.473 | 0.409 | 14.912 | 0.647 | 15.559 | 0.8% |
| 200 | 8.290 | 8.649 | 14.799 | 0.342 | 0.267 | 0.256 | 9.725 | 0.855 | 10.580 | 1.2% |
| 300 | 5.453 | 5.731 | 9.227 | 0.183 | 0.129 | 0.126 | 5.754 | 1.049 | 6.804 | 2.0% |
| 400 | 4.265 | 4.496 | 6.941 | 0.126 | 0.084 | 0.073 | 4.121 | 1.113 | 5.234 | 2.7% |
| 500 | 3.592 | 3.788 | 5.683 | 0.098 | 0.063 | 0.047 | 3.225 | 1.129 | 4.354 | 3.4% |
| 600 | 3.148 | 3.317 | 4.879 | 0.081 | 0.051 | 0.032 | 2.656 | 1.126 | 3.782 | 4.1% |
| 750 | 2.701 | 2.840 | 4.095 | 0.065 | 0.041 | 0.020 | 2.104 | 1.108 | 3.212 | 5.1% |
| 900 | 2.397 | 2.514 | 3.580 | 0.055 | 0.035 | 0.013 | 1.744 | 1.086 | 2.831 | 6.1% |

At 300 K the principal values are 5.40, 5.77 and 9.24, and the terms between branches give 15% of the mean. From 300 to 600 K the mean goes as T to the power −0.85, where particles with a classical heat capacity would give −1. The value at 50 K hangs on few modes, and is the least sure.

With the heat capacity C, the mean conductivity gives the diffusivity κ/C, which sets how fast a change of temperature spreads, and the effusivity √(κC), which sets how much heat a surface takes up.

| T (K) | κ (W/(m K)) | C (MJ/(m³ K)) | Diffusivity (mm²/s) | Effusivity (W √s/(m² K)) |
| --- | --- | --- | --- | --- |
| 100 | 30.2 | 1.34 | 22.5 | 6370 |
| 300 | 6.80 | 3.10 | 2.19 | 4600 |
| 600 | 3.78 | 3.68 | 1.03 | 3730 |

#### Which phonons carry it

| Frequency (THz) | Particle conductivity at 300 K (mW/(m K)) |
| --- | --- |
| 0.00 to 1.08 | 968.9 |
| 1.08 to 2.15 | 2147.6 |
| 2.15 to 3.23 | 1415.4 |
| 3.23 to 4.31 | 602.5 |
| 4.31 to 5.38 | 156.0 |
| 5.38 to 6.46 | 171.5 |
| 6.46 to 7.54 | 133.9 |
| 7.54 to 8.61 | 57.0 |
| 8.61 to 9.69 | 30.9 |
| 9.69 to 10.77 | 25.5 |
| 10.77 to 11.84 | 4.0 |
| 11.84 to 12.92 | 5.8 |
| 12.92 to 14.00 | 6.0 |
| 14.00 to 15.07 | 7.7 |
| 15.07 to 16.15 | 6.8 |
| 16.15 to 17.22 | 2.9 |
| 17.22 to 18.30 | 0.8 |
| 18.30 to 19.38 | 2.4 |
| 19.38 to 20.45 | 2.6 |
| 20.45 to 21.53 | 6.2 |

| Mean free path up to (nm) | Share of the particle conductivity |
| --- | --- |
| 0.24 | 0.2% |
| 0.48 | 0.8% |
| 0.96 | 2.4% |
| 1.9 | 5.8% |
| 3.9 | 11.1% |
| 7.7 | 16.8% |
| 15 | 24.4% |
| 31 | 33.4% |
| 62 | 46.5% |
| 124 | 73.1% |
| 247 | 87.1% |

Walls a distance L apart add a rate of about v/L to each mode. This is the mean conductivity with them, taking the terms between branches as unchanged, beside that of an isotopically pure crystal.

| T (K) | Large crystal | L = 10 nm | L = 30 nm | L = 100 nm | L = 1,000 nm | No isotopes |
| --- | --- | --- | --- | --- | --- | --- |
| 100 | 30.2 | 2.38 | 4.54 | 8.56 | 20.6 | 31.9 |
| 300 | 6.80 | 2.52 | 3.39 | 4.56 | 6.30 | 6.88 |
| 600 | 3.78 | 2.11 | 2.58 | 3.11 | 3.67 | 3.80 |

#### Convergence

At 300 K, as means over directions in W/(m K):

| Run | Wave vectors | Range of the constants (Å) | As particles | Between branches | Total |
| --- | --- | --- | --- | --- | --- |
| Main | 100 | 5.08 | 5.754 | 1.049 | 6.804 |
| Coarser mesh | 48 | 5.08 | 4.673 | 1.117 | 5.790 |
| Coarser mesh and shorter range | 48 | 4.16 | 4.320 | 1.119 | 5.439 |

The runs' differences give an error bar on the mean at 300 K. Where the finer mesh gives more, what a mesh misses is taken to go as its spacing.

| Source | Arithmetic | Change (W/(m K)) |
| --- | --- | --- |
| Mesh, carried on to an endless one | (6.804 − 5.790)/(∛(100/48) − 1) | 3.658 |
| Range of the constants | 5.439 − 5.790 | −0.351 |

The root of the sum of their squares is 3.675 W/(m K).

A finite mesh misses the longest sound waves, and relaxation times treat collisions that keep the crystal momentum as if they resisted the flow. Both tend to make the value too low, and leaving out four-phonon scattering and defects makes it too high.

### The polymorph's values

| T (K) | Mean over directions (W/(m K)) | Share from coherence between branches | Spread among orderings |
| --- | --- | --- | --- |
| 100 | 35.9 | 1% | 6.2 |
| 200 | 12.4 | 6% | 2.1 |
| 300 | 7.83 | 12% | 1.1 |
| 600 | 4.20 | 24% | 0.44 |
| 900 | 3.08 | 32% | 0.26 |

At 300 K the mean is 8 ± 3 W/(m K). That bar is the mean's alone, and covers the mesh and the range of the third-order constants, but those constants weren't tested against DFT for ordering F2-9, ordering F2-1 or ordering F2-48. It doesn't cover the harmonic supercell's size, four-phonon scattering, the shift of frequencies with temperature or defects, which may matter more.

At 300 K ordering F2-9 conducts 6.06, 6.09 and 8.94 W/(m K) along its conventional axes a, b and c. Half of its particle part comes from mean free paths under 69 nm, and grains of 30 nm would bring the average over the orderings down to 3.85 W/(m K).

The error bar is the weighted mean of the orderings' own, which are 3.288 for ordering F2-9, 3.694 for ordering F2-1 and 3.675 for ordering F2-48. The cell of ordering F2-9 nearly repeats one of 6 atoms. In such a cell this method tends to give too low a conductivity and too high a share from coherence, which the bar doesn't cover. In ordering F2-9 a coarser mesh changes the value at 300 K by −12%, so it isn't converged to better than that. A screw axis or glide plane pairs bands on the zone's faces. Where the mesh has points there, their heat can be counted as coherence, so that share may be too high and the particle part too low. The total is hardly affected, but the figures for grains and free paths rest on the particle part. The cell of ordering F2-1 nearly repeats one of 6 atoms. In such a cell this method tends to give too low a conductivity and too high a share from coherence, which the bar doesn't cover. In ordering F2-1 a coarser mesh changes the value at 300 K by −14%, so it isn't converged to better than that. The cell of ordering F2-48 nearly repeats one of 6 atoms. In such a cell this method tends to give too low a conductivity and too high a share from coherence, which the bar doesn't cover. In ordering F2-48 a coarser mesh changes the value at 300 K by −15%, so it isn't converged to better than that. The potential has no spins, so magnetic order, its heat capacity and its coupling to the lattice are left out. No separate long-range electric term is added to the phonons, so the splitting of longitudinal from transverse optical modes is missing at Γ and rough near it. The values are for a perfect crystal, and assume that the phase survives at each temperature.



## Inelastic neutron scattering of polymorph F2

The phonons here are calculated in the learned interatomic potential that was used for the structure search.

A neutron that creates a phonon loses that phonon's energy, so the scattering at each momentum transfer Q maps the spectrum. For one mode of angular frequency ω and eigenvector e, the strength is |Σ b·exp(−Q·U·Q/2)·(Q·e)/√m|²·(n + 1)·ħ/(2ω). Σ runs over the primitive cell's N atoms, b is the natural element's coherent scattering length in pymatgen's table, U the atom's mean square displacement, m its mass and n the mode's occupation. The dynamical matrix is taken at Q with the atoms' positions in its phases, so e already holds the phase factor through which the atoms interfere. S(Q, E) is the sum of the strengths in an energy bin, averaged over the directions of Q, and divided by N and by the bin's width. Modes under 0.1 THz are left out.

Polymorph F2 is an ensemble of orderings. This covers ordering F2-9 (P1, 48 atoms), ordering F2-1 (P2_1/m, 12 atoms) and ordering F2-48 (P1, 48 atoms), which stand for 63%, 23% and 13% of its weight at 300 K, each for itself and for any uncalculated orderings that are assigned to it.

### Ordering F2-9

The phonons are the learned potential's, from a supercell of 3600 atoms. In each of 40 shells of Q, 0.25 1/Å thick, 100 vectors were drawn at random. The table gives S(Q, E) in thousandths of fm² per meV and atom, averaged over ranges of Q in 1/Å. Empty rows are skipped. Below the optical modes the scattering comes from few of the vectors, and is the least sure. Warming fills the low modes, but its thermal factor also weakens every one-phonon line, so the warm spectrum can lie under the cold one at high energies.

| Energy (meV) | 20 K, Q 0 to 2 | 20 K, Q 2 to 4 | 20 K, Q 4 to 6 | 20 K, Q 6 to 8 | 20 K, Q 8 to 10 | 300 K, Q 2 to 10 |
| --- | --- | --- | --- | --- | --- | --- |
| 0.0 to 2.3 | 0.1 | 1.9 | 6.4 | 1.0 | 3.0 | 27.2 |
| 2.3 to 4.6 | 0.1 | 2.4 | 6.2 | 7.4 | 42.1 | 76.9 |
| 4.6 to 6.9 | 0.2 | 6.5 | 22.7 | 62.5 | 97.6 | 178.8 |
| 6.9 to 9.2 | 0.3 | 8.8 | 30.6 | 48.6 | 88.0 | 125.9 |
| 9.2 to 11.5 | 3.3 | 35.0 | 88.9 | 182.5 | 272.1 | 303.8 |
| 11.5 to 13.9 | 7.7 | 54.7 | 139.8 | 251.2 | 396.7 | 379.7 |
| 13.9 to 16.2 | 0.6 | 15.2 | 41.4 | 104.2 | 116.8 | 125.3 |
| 16.2 to 18.5 | 1.0 | 33.0 | 96.7 | 176.6 | 269.0 | 236.4 |
| 18.5 to 20.8 | 1.9 | 40.3 | 108.3 | 225.1 | 320.5 | 264.4 |
| 20.8 to 23.1 | 2.0 | 33.5 | 78.8 | 166.1 | 220.0 | 179.2 |
| 23.1 to 25.4 | 2.3 | 22.6 | 46.5 | 107.3 | 169.9 | 116.1 |
| 25.4 to 27.7 | 1.9 | 15.8 | 30.8 | 65.9 | 111.6 | 71.1 |
| 27.7 to 30.0 | 2.0 | 12.1 | 22.6 | 56.0 | 87.7 | 54.0 |
| 30.0 to 32.3 | 1.4 | 8.1 | 21.3 | 45.2 | 50.1 | 36.8 |
| 32.3 to 34.6 | 1.8 | 10.9 | 27.4 | 49.5 | 69.6 | 45.0 |
| 34.6 to 37.0 | 2.4 | 15.0 | 37.6 | 69.7 | 92.5 | 59.2 |
| 37.0 to 39.3 | 2.5 | 16.0 | 38.5 | 71.8 | 107.2 | 62.5 |
| 39.3 to 41.6 | 1.6 | 11.4 | 27.2 | 46.9 | 79.0 | 43.2 |
| 41.6 to 43.9 | 1.0 | 6.9 | 19.0 | 32.5 | 53.9 | 28.9 |
| 43.9 to 46.2 | 0.5 | 4.4 | 11.7 | 20.5 | 29.5 | 17.0 |
| 46.2 to 48.5 | 0.9 | 13.7 | 36.9 | 66.4 | 100.3 | 55.0 |
| 48.5 to 50.8 | 1.4 | 11.2 | 27.8 | 50.9 | 73.8 | 40.8 |
| 50.8 to 53.1 | 1.3 | 9.8 | 26.7 | 43.2 | 65.6 | 35.5 |
| 53.1 to 55.4 | 1.0 | 10.2 | 31.6 | 52.1 | 77.7 | 41.1 |
| 55.4 to 57.7 | 1.4 | 9.1 | 23.7 | 43.6 | 69.1 | 34.4 |
| 57.7 to 60.1 | 1.4 | 6.6 | 18.5 | 28.1 | 53.0 | 24.7 |
| 60.1 to 62.4 | 1.5 | 6.9 | 18.5 | 27.9 | 52.9 | 24.6 |
| 62.4 to 64.7 | 1.4 | 6.5 | 18.1 | 28.7 | 44.3 | 22.4 |
| 64.7 to 67.0 | 1.5 | 5.2 | 16.6 | 26.2 | 39.5 | 20.0 |
| 67.0 to 69.3 | 1.5 | 5.5 | 16.7 | 25.8 | 42.7 | 20.5 |
| 69.3 to 71.6 | 2.1 | 7.5 | 20.8 | 34.9 | 54.6 | 26.5 |
| 71.6 to 73.9 | 0.3 | 0.9 | 2.5 | 4.4 | 6.7 | 3.2 |
| 73.9 to 76.2 | 0.6 | 2.6 | 8.3 | 12.8 | 22.4 | 10.4 |
| 76.2 to 78.5 | 1.0 | 3.4 | 11.4 | 23.3 | 35.8 | 16.5 |
| 78.5 to 80.8 | 0.6 | 3.0 | 7.5 | 15.4 | 21.6 | 10.6 |
| 80.8 to 83.2 | 0.8 | 5.6 | 13.8 | 26.1 | 40.9 | 19.0 |
| 83.2 to 85.5 | 0.9 | 5.4 | 11.9 | 20.3 | 37.2 | 16.4 |
| 85.5 to 87.8 | 0.6 | 1.9 | 5.6 | 9.9 | 17.0 | 7.5 |
| 87.8 to 90.1 | 0.0 | 0.2 | 0.9 | 0.8 | 1.5 | 0.7 |

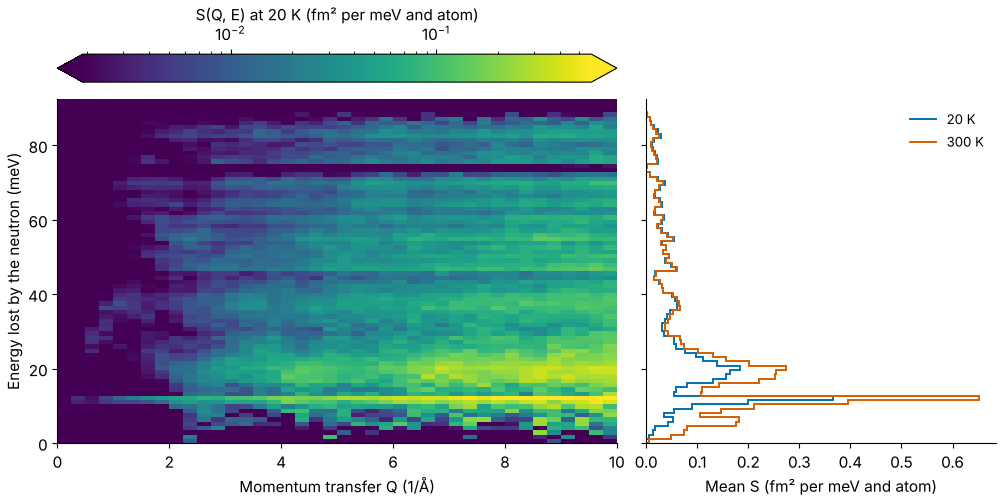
The coherent one-phonon scattering by a powder of ordering F2-9 at 20 K (left, on a logarithmic scale), and its mean over Q from 2 to 10 1/Å at two temperatures (right). The speckle comes from sampling 100 vectors in each shell of Q.

These are the peaks of the mean spectrum at 20 K. A peak is a bin, 1.15 meV wide, that stands over three combined standard errors above the dip between it and any higher one. The search starts after the first bin that lies wholly above 0.1 THz, and at most the ten highest are listed.

| Energy (meV) | THz | S (fm² per meV and atom) | Standard error of S over ten batches of directions |
| --- | --- | --- | --- |
| 12.1 | 2.93 | 0.3661 | ±0.0075 |
| 20.2 | 4.89 | 0.1830 | ±0.0074 |
| 36.4 | 8.80 | 0.0607 | ±0.0023 |
| 46.8 | 11.31 | 0.0592 | ±0.0014 |
| 50.2 | 12.15 | 0.0443 | ±0.0014 |
| 52.5 | 12.71 | 0.0395 | ±0.0014 |
| 54.9 | 13.26 | 0.0552 | ±0.0021 |
| 60.6 | 14.66 | 0.0357 | ±0.0012 |
| 64.1 | 15.50 | 0.0308 | ±0.0008 |
| 69.9 | 16.89 | 0.0365 | ±0.0015 |

### Ordering F2-1

The phonons are the learned potential's, from a supercell of 3132 atoms. In each of 40 shells of Q, 0.25 1/Å thick, 100 vectors were drawn at random. The table gives S(Q, E) in thousandths of fm² per meV and atom, averaged over ranges of Q in 1/Å. Empty rows are skipped. Below the optical modes the scattering comes from few of the vectors, and is the least sure. Warming fills the low modes, but its thermal factor also weakens every one-phonon line, so the warm spectrum can lie under the cold one at high energies.

| Energy (meV) | 20 K, Q 0 to 2 | 20 K, Q 2 to 4 | 20 K, Q 4 to 6 | 20 K, Q 6 to 8 | 20 K, Q 8 to 10 | 300 K, Q 2 to 10 |
| --- | --- | --- | --- | --- | --- | --- |
| 0.0 to 2.3 | 0.1 | 0.0 | 19.1 | 13.3 | 3.7 | 86.9 |
| 2.3 to 4.6 | 0.1 | 1.6 | 3.1 | 37.9 | 42.3 | 116.9 |
| 4.6 to 6.9 | 0.2 | 6.8 | 16.6 | 63.4 | 53.9 | 139.3 |
| 6.9 to 9.2 | 0.3 | 8.5 | 26.1 | 77.4 | 92.0 | 150.5 |
| 9.2 to 11.5 | 2.4 | 28.8 | 85.4 | 158.4 | 225.5 | 268.6 |
| 11.5 to 13.8 | 8.7 | 63.4 | 150.0 | 278.7 | 428.2 | 419.0 |
| 13.8 to 16.1 | 0.6 | 15.4 | 48.9 | 90.3 | 149.9 | 136.7 |
| 16.1 to 18.4 | 1.0 | 32.2 | 100.3 | 192.0 | 246.5 | 235.7 |
| 18.4 to 20.7 | 1.7 | 38.9 | 112.1 | 235.3 | 314.1 | 268.2 |
| 20.7 to 23.0 | 1.8 | 34.9 | 73.8 | 159.8 | 217.1 | 175.6 |
| 23.0 to 25.3 | 2.3 | 21.3 | 45.8 | 111.9 | 161.7 | 114.6 |
| 25.3 to 27.6 | 2.0 | 16.2 | 34.3 | 76.8 | 104.6 | 74.4 |
| 27.6 to 29.9 | 2.1 | 11.5 | 27.0 | 55.2 | 76.7 | 52.2 |
| 29.9 to 32.2 | 1.4 | 7.0 | 17.2 | 32.6 | 44.1 | 29.7 |
| 32.2 to 34.5 | 1.7 | 11.3 | 33.5 | 58.1 | 89.7 | 55.2 |
| 34.5 to 36.8 | 2.5 | 14.3 | 35.1 | 63.7 | 106.7 | 60.6 |
| 36.8 to 39.2 | 2.5 | 17.9 | 43.7 | 80.9 | 113.6 | 69.1 |
| 39.2 to 41.5 | 1.9 | 10.0 | 25.0 | 42.3 | 69.4 | 38.6 |
| 41.5 to 43.8 | 1.0 | 8.3 | 16.1 | 38.1 | 49.2 | 28.9 |
| 43.8 to 46.1 | 0.4 | 4.0 | 10.0 | 17.8 | 27.9 | 15.3 |
| 46.1 to 48.4 | 1.0 | 15.7 | 42.9 | 76.9 | 120.8 | 65.1 |
| 48.4 to 50.7 | 1.0 | 7.1 | 17.1 | 31.5 | 52.3 | 26.9 |
| 50.7 to 53.0 | 1.7 | 9.0 | 25.3 | 43.3 | 66.1 | 35.3 |
| 53.0 to 55.3 | 0.7 | 12.4 | 32.1 | 56.9 | 90.2 | 45.9 |
| 55.3 to 57.6 | 1.3 | 8.4 | 28.9 | 46.1 | 75.5 | 37.7 |
| 57.6 to 59.9 | 1.0 | 6.4 | 16.9 | 33.7 | 44.8 | 23.9 |
| 59.9 to 62.2 | 1.6 | 6.8 | 20.7 | 31.2 | 57.4 | 26.9 |
| 62.2 to 64.5 | 1.8 | 6.6 | 17.4 | 26.5 | 54.2 | 24.1 |
| 64.5 to 66.8 | 1.7 | 6.5 | 19.2 | 28.3 | 43.6 | 22.4 |
| 66.8 to 69.1 | 0.7 | 3.6 | 6.7 | 11.8 | 24.2 | 10.5 |
| 69.1 to 71.4 | 2.9 | 10.0 | 27.2 | 41.4 | 71.7 | 33.9 |
| 71.4 to 73.7 | 0.1 | 0.8 | 2.5 | 2.2 | 6.1 | 2.6 |
| 73.7 to 76.0 | 0.3 | 1.1 | 4.3 | 6.6 | 11.2 | 5.2 |
| 76.0 to 78.3 | 1.3 | 4.8 | 17.5 | 28.9 | 44.7 | 21.6 |
| 78.3 to 80.6 | 0.6 | 2.9 | 6.6 | 10.8 | 19.3 | 8.9 |
| 80.6 to 82.9 | 0.8 | 6.5 | 14.9 | 28.5 | 48.0 | 21.6 |
| 82.9 to 85.2 | 0.9 | 5.0 | 10.7 | 21.6 | 32.2 | 15.3 |
| 85.2 to 87.5 | 0.6 | 1.9 | 5.2 | 8.2 | 15.2 | 6.7 |
| 87.5 to 89.8 | 0.0 | 0.3 | 0.7 | 1.6 | 0.9 | 0.8 |

These are the peaks of the mean spectrum at 20 K. A peak is a bin, 1.15 meV wide, that stands over three combined standard errors above the dip between it and any higher one. The search starts after the first bin that lies wholly above 0.1 THz, and at most the ten highest are listed.

| Energy (meV) | THz | S (fm² per meV and atom) | Standard error of S over ten batches of directions |
| --- | --- | --- | --- |
| 12.1 | 2.92 | 0.4003 | ±0.0056 |
| 20.2 | 4.87 | 0.1808 | ±0.0044 |
| 38.6 | 9.33 | 0.0690 | ±0.0020 |
| 47.8 | 11.56 | 0.1046 | ±0.0037 |
| 51.2 | 12.39 | 0.0449 | ±0.0022 |
| 54.7 | 13.23 | 0.0617 | ±0.0021 |
| 60.5 | 14.62 | 0.0328 | ±0.0020 |
| 63.9 | 15.45 | 0.0391 | ±0.0022 |
| 69.7 | 16.85 | 0.0388 | ±0.0019 |
| 82.3 | 19.91 | 0.0389 | ±0.0020 |

### Ordering F2-48

The phonons are the learned potential's, from a supercell of 3600 atoms. In each of 40 shells of Q, 0.25 1/Å thick, 100 vectors were drawn at random. The table gives S(Q, E) in thousandths of fm² per meV and atom, averaged over ranges of Q in 1/Å. Empty rows are skipped. Below the optical modes the scattering comes from few of the vectors, and is the least sure. Warming fills the low modes, but its thermal factor also weakens every one-phonon line, so the warm spectrum can lie under the cold one at high energies.

| Energy (meV) | 20 K, Q 0 to 2 | 20 K, Q 2 to 4 | 20 K, Q 4 to 6 | 20 K, Q 6 to 8 | 20 K, Q 8 to 10 | 300 K, Q 2 to 10 |
| --- | --- | --- | --- | --- | --- | --- |
| 0.0 to 2.3 | 0.1 | 2.2 | 6.8 | 1.1 | 3.0 | 29.7 |
| 2.3 to 4.6 | 0.1 | 2.4 | 6.7 | 6.0 | 42.2 | 75.8 |
| 4.6 to 6.9 | 0.2 | 7.5 | 21.6 | 55.0 | 94.9 | 169.9 |
| 6.9 to 9.3 | 0.3 | 8.1 | 32.8 | 60.7 | 91.9 | 138.5 |
| 9.3 to 11.6 | 4.1 | 38.0 | 96.8 | 196.0 | 286.7 | 320.9 |
| 11.6 to 13.9 | 7.0 | 52.4 | 131.7 | 239.2 | 386.4 | 365.3 |
| 13.9 to 16.2 | 0.7 | 15.7 | 46.1 | 103.9 | 116.4 | 127.0 |
| 16.2 to 18.5 | 1.1 | 32.8 | 96.6 | 179.9 | 274.6 | 238.9 |
| 18.5 to 20.8 | 1.9 | 40.6 | 107.3 | 226.4 | 315.4 | 262.4 |
| 20.8 to 23.1 | 2.1 | 34.9 | 79.8 | 169.7 | 229.1 | 183.9 |
| 23.1 to 25.4 | 2.2 | 21.2 | 45.8 | 103.6 | 164.6 | 112.0 |
| 25.4 to 27.8 | 2.1 | 16.3 | 31.2 | 66.2 | 110.2 | 70.8 |
| 27.8 to 30.1 | 1.7 | 11.4 | 21.5 | 54.5 | 85.7 | 52.3 |
| 30.1 to 32.4 | 1.5 | 8.5 | 22.7 | 48.6 | 53.7 | 39.4 |
| 32.4 to 34.7 | 1.8 | 10.9 | 27.1 | 47.4 | 68.1 | 43.6 |
| 34.7 to 37.0 | 2.5 | 14.8 | 36.1 | 68.8 | 91.9 | 58.0 |
| 37.0 to 39.3 | 2.4 | 15.9 | 36.9 | 69.7 | 104.4 | 60.5 |
| 39.3 to 41.6 | 1.5 | 10.7 | 26.5 | 43.8 | 70.5 | 39.8 |
| 41.6 to 43.9 | 1.0 | 6.6 | 18.6 | 32.0 | 55.4 | 28.9 |
| 43.9 to 46.3 | 0.6 | 7.0 | 18.4 | 33.1 | 48.4 | 27.3 |
| 46.3 to 48.6 | 0.9 | 10.6 | 28.5 | 49.4 | 75.9 | 41.5 |
| 48.6 to 50.9 | 1.4 | 11.9 | 30.6 | 54.6 | 81.7 | 44.4 |
| 50.9 to 53.2 | 1.3 | 10.1 | 27.9 | 47.3 | 69.6 | 37.7 |
| 53.2 to 55.5 | 1.4 | 11.4 | 33.1 | 57.5 | 86.9 | 45.2 |
| 55.5 to 57.8 | 0.9 | 6.4 | 17.5 | 30.1 | 48.6 | 24.2 |
| 57.8 to 60.1 | 1.5 | 8.0 | 22.3 | 35.7 | 63.2 | 30.1 |
| 60.1 to 62.4 | 1.5 | 6.7 | 18.7 | 26.2 | 50.7 | 23.6 |
| 62.4 to 64.8 | 1.4 | 5.7 | 16.1 | 25.8 | 39.1 | 19.9 |
| 64.8 to 67.1 | 1.5 | 6.2 | 18.2 | 29.4 | 44.9 | 22.5 |
| 67.1 to 69.4 | 1.5 | 5.8 | 16.6 | 27.3 | 44.0 | 21.1 |
| 69.4 to 71.7 | 1.8 | 6.3 | 18.2 | 29.9 | 48.3 | 23.0 |
| 71.7 to 74.0 | 0.5 | 1.4 | 4.7 | 7.2 | 10.6 | 5.3 |
| 74.0 to 76.3 | 0.8 | 3.1 | 10.0 | 15.9 | 28.6 | 12.9 |
| 76.3 to 78.6 | 0.8 | 3.2 | 9.4 | 19.8 | 29.7 | 13.9 |
| 78.6 to 80.9 | 0.6 | 2.6 | 7.1 | 14.5 | 21.4 | 10.1 |
| 80.9 to 83.3 | 0.9 | 5.7 | 14.0 | 25.7 | 40.4 | 18.9 |
| 83.3 to 85.6 | 0.9 | 5.3 | 11.4 | 20.9 | 36.1 | 16.1 |
| 85.6 to 87.9 | 0.6 | 2.0 | 6.4 | 10.8 | 17.8 | 8.0 |
| 87.9 to 90.2 | 0.0 | 0.3 | 0.9 | 0.8 | 1.6 | 0.8 |

These are the peaks of the mean spectrum at 20 K. A peak is a bin, 1.16 meV wide, that stands over three combined standard errors above the dip between it and any higher one. The search starts after the first bin that lies wholly above 0.1 THz, and at most the ten highest are listed.

| Energy (meV) | THz | S (fm² per meV and atom) | Standard error of S over ten batches of directions |
| --- | --- | --- | --- |
| 12.1 | 2.94 | 0.3488 | ±0.0081 |
| 20.2 | 4.89 | 0.1790 | ±0.0059 |
| 36.4 | 8.81 | 0.0620 | ±0.0020 |
| 46.8 | 11.32 | 0.0447 | ±0.0014 |
| 49.1 | 11.88 | 0.0465 | ±0.0014 |
| 53.8 | 13.00 | 0.0484 | ±0.0012 |
| 60.7 | 14.68 | 0.0330 | ±0.0013 |
| 65.3 | 15.80 | 0.0277 | ±0.0007 |
| 68.8 | 16.64 | 0.0276 | ±0.0007 |
| 82.7 | 19.99 | 0.0221 | ±0.0007 |

### Limits

The bars cover the sampling alone. Incoherent scattering, absorption, scattering by several phonons and the modes' widths are left out, as is which Q and E an instrument can reach. No separate long-range electric term is added to the phonons, so the splitting of longitudinal from transverse optical modes is missing at Γ and rough near it. The potential has no spins, and magnetic scattering is left out.

## Powder patterns and thermal motion of polymorph F2

DFT here is VASP in r²SCAN+rVV10.

The phonons here are calculated in the learned interatomic potential that was used for the structure search.

A powder pattern is how a laboratory would recognise the phase. The lines' places follow from the cell by Bragg's law, λ = 2d sin θ, and their strengths from the structure factor F = Σ f·exp(−2π² g·U·g)·exp(2πi g·r), summed over the atoms. Here g is the reciprocal vector of length 1/d, r an atom's place, U its tensor of mean square displacements, and f its scattering strength. For X-rays f starts at the atomic number and falls with sin θ/λ, and for neutrons it's a fixed length, which doesn't grow with the atomic number. Both come from standard tables for neutral, natural atoms. The wavelength is set to λ = 1.5406 Å (copper Kα₁) throughout.

Polymorph F2 is an ensemble of orderings. Patterns were simulated for ordering F2-9 (P1, 48 atoms), ordering F2-1 (P2_1/m, 12 atoms) and ordering F2-48 (P1, 48 atoms), which stand for 63%, 23% and 13% of its weight at 300 K, each for itself and for any uncalculated orderings that are assigned to it. The drawn pattern is their sum with those weights. Each is a periodic ordering, so disorder within a crystal isn't included.

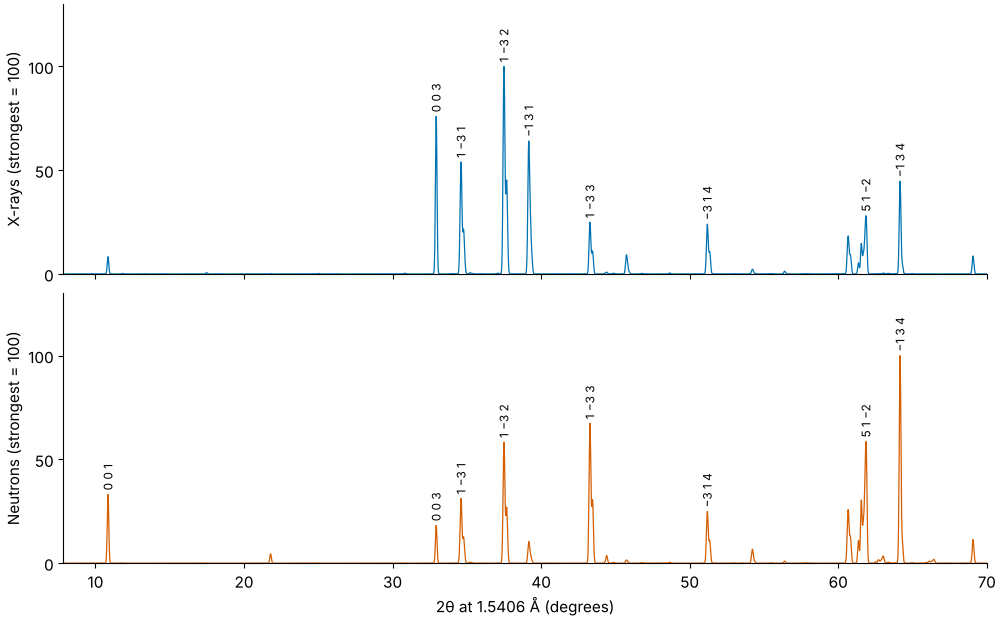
The calculated powder pattern of ordering F2-9, ordering F2-1 and ordering F2-48, added by their weights as separate crystallites, for X-rays (top) and neutrons (bottom). Lines are given a full width of 0.12°, and some strong peaks are labelled, in the conventional cell of ordering F2-9, by the reflection that adds the most at their top.

### Ordering F2-9

DFT's static cell, in P1, has a = 7.909, b = 7.919 and c = 8.833 Å, with α = 104.8°, β = 104.7° and γ = 98.5°. The thermal strain comes from the learned potential's phonons in twelve strained cells. To first order it is the elastic compliance times Σ E·γ/V, where E is a mode's energy with its zero-point part, γ its Grüneisen tensor and V the volume. At 300 K that gives 0.42%, 0.42% and 0.31% along a, b and c. The cell then has a = 7.942, b = 7.952 and c = 8.860 Å, with α = 104.8°, β = 104.8° and γ = 98.5°, which is 1.1% larger in volume. The fractional coordinates are left as DFT's.

#### Thermal motion

An atom of mass m has U = Σ E·e·e*/(m·ω²), averaged over the mesh's wave vectors and summed over the branches, where E is a mode's energy with its zero-point part and e the atom's part of its eigenvector. These come from the learned potential's harmonic phonons, on a mesh of 8×8×6. A finite mesh misses a little of the longest waves' motion. At 300 K the distinct sites have the following, in Å², with B = 8π²U for the mean.

| Element and Wyckoff letter | x | y | z | Least U | Middle | Greatest | Mean U | B |
| --- | --- | --- | --- | --- | --- | --- | --- | --- |
| O a | 0.6377 | 0.7626 | 0.2271 | 0.0048 | 0.0059 | 0.0062 | 0.0056 | 0.44 |
| O a | 0.1108 | 0.4884 | 0.7744 | 0.0047 | 0.0058 | 0.0060 | 0.0055 | 0.43 |
| O a | 0.0575 | 0.1800 | 0.5024 | 0.0052 | 0.0061 | 0.0064 | 0.0059 | 0.47 |
| O a | 0.6935 | 0.0689 | 0.4984 | 0.0051 | 0.0060 | 0.0063 | 0.0058 | 0.46 |
| O a | 0.9920 | 0.1135 | 0.7777 | 0.0046 | 0.0058 | 0.0062 | 0.0055 | 0.44 |
| O a | 0.7597 | 0.1370 | 0.2232 | 0.0047 | 0.0060 | 0.0062 | 0.0056 | 0.44 |
| O a | 0.3872 | 0.0116 | 0.2249 | 0.0047 | 0.0060 | 0.0061 | 0.0056 | 0.44 |
| O a | 0.8641 | 0.7400 | 0.7753 | 0.0047 | 0.0061 | 0.0062 | 0.0057 | 0.45 |
| O a | 0.8162 | 0.4358 | 0.5042 | 0.0052 | 0.0060 | 0.0065 | 0.0059 | 0.47 |
| O a | 0.4390 | 0.3144 | 0.4956 | 0.0051 | 0.0059 | 0.0061 | 0.0057 | 0.45 |
| O a | 0.7381 | 0.3637 | 0.7792 | 0.0047 | 0.0061 | 0.0064 | 0.0057 | 0.45 |
| O a | 0.5118 | 0.3865 | 0.2241 | 0.0047 | 0.0059 | 0.0060 | 0.0055 | 0.44 |
| O a | 0.1374 | 0.2622 | 0.2259 | 0.0047 | 0.0058 | 0.0061 | 0.0055 | 0.44 |
| O a | 0.6145 | 0.9902 | 0.7753 | 0.0047 | 0.0059 | 0.0063 | 0.0056 | 0.45 |
| O a | 0.5555 | 0.6865 | 0.5015 | 0.0051 | 0.0058 | 0.0062 | 0.0057 | 0.45 |
| O a | 0.1893 | 0.5681 | 0.4998 | 0.0053 | 0.0061 | 0.0069 | 0.0061 | 0.48 |
| O a | 0.4867 | 0.6131 | 0.7792 | 0.0047 | 0.0061 | 0.0064 | 0.0057 | 0.45 |
| O a | 0.2615 | 0.6340 | 0.2230 | 0.0046 | 0.0058 | 0.0062 | 0.0055 | 0.44 |
| O a | 0.8874 | 0.5126 | 0.2265 | 0.0047 | 0.0060 | 0.0063 | 0.0057 | 0.45 |
| O a | 0.3639 | 0.2401 | 0.7761 | 0.0047 | 0.0060 | 0.0063 | 0.0057 | 0.45 |
| O a | 0.3065 | 0.9330 | 0.5019 | 0.0052 | 0.0060 | 0.0063 | 0.0059 | 0.46 |
| O a | 0.9434 | 0.8127 | 0.5004 | 0.0052 | 0.0061 | 0.0068 | 0.0060 | 0.48 |
| O a | 0.2382 | 0.8620 | 0.7753 | 0.0046 | 0.0057 | 0.0058 | 0.0054 | 0.42 |
| O a | 0.0094 | 0.8851 | 0.2227 | 0.0046 | 0.0058 | 0.0061 | 0.0055 | 0.44 |
| Fe a | 0.8387 | 0.9661 | 0.3352 | 0.0050 | 0.0050 | 0.0061 | 0.0054 | 0.42 |
| Fe a | 0.9028 | 0.2827 | 0.6664 | 0.0049 | 0.0052 | 0.0056 | 0.0052 | 0.41 |
| Fe a | 0.5874 | 0.2151 | 0.3378 | 0.0049 | 0.0055 | 0.0057 | 0.0053 | 0.42 |
| Fe a | 0.3410 | 0.4638 | 0.3393 | 0.0049 | 0.0051 | 0.0058 | 0.0053 | 0.42 |
| Fe a | 0.4196 | 0.7823 | 0.6658 | 0.0048 | 0.0053 | 0.0055 | 0.0052 | 0.41 |
| Fe a | 0.0907 | 0.7142 | 0.3348 | 0.0050 | 0.0051 | 0.0055 | 0.0052 | 0.41 |
| Fe a | 0.1641 | 0.0394 | 0.6612 | 0.0047 | 0.0052 | 0.0054 | 0.0051 | 0.40 |
| Fe a | 0.0259 | 0.6562 | 0.6595 | 0.0048 | 0.0054 | 0.0056 | 0.0053 | 0.42 |
| Ni a | 0.7800 | 0.9048 | 0.6511 | 0.0048 | 0.0048 | 0.0052 | 0.0049 | 0.39 |
| Ni a | 0.9712 | 0.3456 | 0.3493 | 0.0045 | 0.0048 | 0.0052 | 0.0048 | 0.38 |
| Ni a | 0.6551 | 0.5308 | 0.6562 | 0.0046 | 0.0047 | 0.0051 | 0.0048 | 0.38 |
| Ni a | 0.5299 | 0.1558 | 0.6526 | 0.0048 | 0.0048 | 0.0053 | 0.0050 | 0.39 |
| Ni a | 0.7212 | 0.5962 | 0.3503 | 0.0047 | 0.0048 | 0.0052 | 0.0049 | 0.39 |
| Ni a | 0.2801 | 0.4053 | 0.6511 | 0.0047 | 0.0048 | 0.0053 | 0.0050 | 0.39 |
| Ni a | 0.4698 | 0.8458 | 0.3494 | 0.0045 | 0.0048 | 0.0053 | 0.0049 | 0.38 |
| Ni a | 0.2202 | 0.0950 | 0.3489 | 0.0046 | 0.0047 | 0.0051 | 0.0048 | 0.38 |
| Cu a | 0.0613 | 0.1844 | 0.0024 | 0.0041 | 0.0124 | 0.0126 | 0.0097 | 0.77 |
| Cu a | 0.6907 | 0.0675 | 0.9988 | 0.0041 | 0.0127 | 0.0129 | 0.0099 | 0.78 |
| Cu a | 0.8083 | 0.4363 | 0.0028 | 0.0041 | 0.0119 | 0.0123 | 0.0095 | 0.75 |
| Cu a | 0.4421 | 0.3180 | 0.9995 | 0.0041 | 0.0127 | 0.0130 | 0.0099 | 0.79 |
| Cu a | 0.5599 | 0.6830 | 0.0030 | 0.0042 | 0.0119 | 0.0122 | 0.0094 | 0.75 |
| Cu a | 0.1915 | 0.5626 | 0.9987 | 0.0041 | 0.0131 | 0.0136 | 0.0103 | 0.81 |
| Cu a | 0.3112 | 0.9350 | 0.0012 | 0.0041 | 0.0128 | 0.0130 | 0.0100 | 0.79 |
| Cu a | 0.9362 | 0.8146 | 0.9984 | 0.0041 | 0.0127 | 0.0131 | 0.0100 | 0.79 |

| T (K) | Mean U of O | Mean U of Fe | Mean U of Ni | Mean U of Cu |
| --- | --- | --- | --- | --- |
| 0 | 0.0028 | 0.0016 | 0.0015 | 0.0023 |
| 100 | 0.0033 | 0.0023 | 0.0021 | 0.0038 |
| 200 | 0.0043 | 0.0037 | 0.0034 | 0.0067 |
| 300 | 0.0057 | 0.0053 | 0.0049 | 0.0098 |
| 400 | 0.0071 | 0.0069 | 0.0064 | 0.0130 |
| 600 | 0.0102 | 0.0102 | 0.0094 | 0.0194 |
| 900 | 0.0150 | 0.0151 | 0.0141 | 0.0289 |

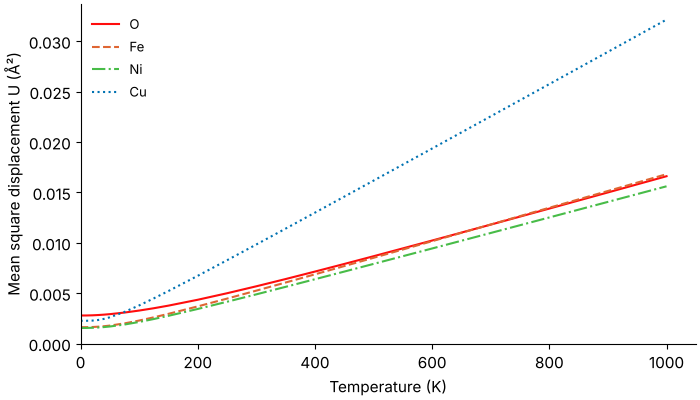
The harmonic mean square displacement along one direction in ordering F2-9, averaged over directions and over each element's atoms. What remains at 0 K is zero-point motion.

#### The strongest X-ray line, worked through

For 0 0 3, d = 2.7179 Å, so 2θ = 32.93° and sin θ/λ = 0.1840 per Å. Each element's sum is over its atoms in the calculated cell of 48, and holds their phases and thermal factors.

| Element | f (electrons) | Sum, real part | Imaginary part |
| --- | --- | --- | --- |
| O | 5.90 | −15.296 | −0.164 |
| Fe | 20.60 | 7.859 | −0.001 |
| Ni | 22.72 | 7.571 | 0.159 |
| Cu | 24.12 | 7.907 | 0.089 |

Adding f times each sum gives |F| = 434.4 electrons. The line's strength is |F|² times the number of equivalent reflections, 2, times the Lorentz and polarisation factor (1 + cos²2θ)/(sin²θ·cos θ) = 22.1. Neutrons have the same form without the factor 1 + cos²2θ.

#### Lines

From 2θ = 3.1° to 70°, 49 distinct reflections reach 1% of the strongest for X-rays or for neutrons. Reflections that overlap are listed apart.

| h k l | d (Å) | 2θ (°) | Equivalents | X-ray F (electrons) | X-ray strength (strongest = 100) | Neutron F (fm) | Neutron strength (strongest = 100) |
| --- | --- | --- | --- | --- | --- | --- | --- |
| 0 0 1 | 8.1536 | 10.84 | 2 | 45.0 | 10.7 | 56.4 | 70.7 |
| 0 0 2 | 4.0768 | 21.78 | 2 | 11.2 | 0.2 | 41.5 | 9.7 |
| 0 0 3 | 2.7179 | 32.93 | 2 | 434.4 | 100.0 | 124.5 | 39.7 |
| 1 −3 1 | 2.5910 | 34.59 | 2 | 285.2 | 38.7 | 125.8 | 37.0 |
| −3 1 1 | 2.5878 | 34.63 | 2 | 285.9 | 38.8 | 126.3 | 37.2 |
| 2 2 −1 | 2.5782 | 34.77 | 2 | 278.5 | 36.5 | 123.8 | 35.5 |
| 1 −3 2 | 2.3979 | 37.48 | 2 | 425.0 | 72.1 | 185.7 | 69.6 |
| −3 1 2 | 2.3946 | 37.53 | 2 | 424.6 | 71.8 | 185.8 | 69.5 |
| 2 2 0 | 2.3861 | 37.67 | 2 | 431.2 | 73.4 | 190.5 | 72.6 |
| −1 3 1 | 2.2984 | 39.16 | 2 | 340.3 | 42.0 | 78.3 | 11.4 |
| 3 −1 1 | 2.2976 | 39.18 | 2 | 339.0 | 41.6 | 77.6 | 11.2 |
| 2 2 −3 | 2.2922 | 39.27 | 2 | 341.3 | 41.9 | 78.1 | 11.3 |
| 1 −3 3 | 2.0899 | 43.26 | 2 | 247.5 | 17.8 | 225.9 | 79.7 |
| −3 1 3 | 2.0872 | 43.31 | 2 | 247.3 | 17.7 | 226.0 | 79.6 |
| 2 2 1 | 2.0810 | 43.45 | 2 | 245.1 | 17.3 | 225.3 | 78.6 |
| 0 0 4 | 2.0384 | 44.41 | 2 | 61.8 | 1.0 | 72.7 | 7.9 |
| −1 3 2 | 1.9818 | 45.74 | 2 | 147.1 | 5.5 | 32.9 | 1.5 |
| 3 −1 2 | 1.9818 | 45.75 | 2 | 147.8 | 5.6 | 33.3 | 1.6 |
| 2 2 −4 | 1.9788 | 45.82 | 2 | 140.5 | 5.0 | 30.4 | 1.3 |
| 1 −3 4 | 1.7844 | 51.15 | 2 | 294.0 | 17.2 | 158.6 | 29.5 |
| −3 1 4 | 1.7824 | 51.21 | 2 | 294.2 | 17.1 | 158.6 | 29.4 |
| 2 2 2 | 1.7782 | 51.34 | 2 | 285.7 | 16.1 | 152.7 | 27.2 |
| 3 −1 3 | 1.6906 | 54.21 | 2 | 82.9 | 1.2 | 75.1 | 6.0 |
| −1 3 3 | 1.6903 | 54.22 | 2 | 83.9 | 1.2 | 76.0 | 6.2 |
| 2 2 −5 | 1.6890 | 54.27 | 2 | 79.3 | 1.1 | 71.4 | 5.4 |
| 0 0 5 | 1.6307 | 56.38 | 2 | 108.0 | 1.9 | 47.1 | 2.2 |
| 1 −3 5 | 1.5263 | 60.62 | 2 | 314.4 | 13.4 | 186.4 | 31.2 |
| −3 1 5 | 1.5248 | 60.69 | 2 | 313.9 | 13.3 | 186.1 | 31.0 |
| 2 2 3 | 1.5220 | 60.81 | 2 | 317.9 | 13.6 | 188.3 | 31.6 |
| 4 −4 0 | 1.5055 | 61.55 | 2 | 472.9 | 29.2 | 337.7 | 100.0 |
| 1 5 −2 | 1.5000 | 61.80 | 2 | 470.2 | 28.6 | 336.7 | 98.8 |
| 5 1 −2 | 1.4983 | 61.88 | 2 | 468.6 | 28.3 | 335.8 | 98.1 |
| 4 −4 1 | 1.4806 | 62.70 | 2 | 24.6 | 0.1 | 57.3 | 2.8 |
| −4 4 1 | 1.4803 | 62.72 | 2 | 25.0 | 0.1 | 57.1 | 2.8 |
| 1 5 −3 | 1.4756 | 62.94 | 2 | 32.0 | 0.1 | 62.7 | 3.3 |
| 1 5 −1 | 1.4748 | 62.97 | 2 | 19.2 | 0.0 | 51.7 | 2.3 |
| 5 1 −3 | 1.4738 | 63.02 | 2 | 31.3 | 0.1 | 62.1 | 3.3 |
| 5 1 −1 | 1.4734 | 63.04 | 2 | 18.2 | 0.0 | 51.2 | 2.2 |
| 1 1 −6 | 1.4669 | 63.35 | 2 | 60.1 | 0.4 | 37.7 | 1.2 |
| 3 −1 4 | 1.4506 | 64.15 | 2 | 437.9 | 22.9 | 320.7 | 84.9 |
| −1 3 4 | 1.4503 | 64.17 | 2 | 439.2 | 23.0 | 321.8 | 85.4 |
| 2 2 −6 | 1.4498 | 64.19 | 2 | 439.1 | 23.0 | 321.1 | 85.0 |
| 4 −4 2 | 1.4126 | 66.09 | 2 | 9.1 | 0.0 | 43.6 | 1.5 |
| −4 4 2 | 1.4119 | 66.13 | 2 | 9.9 | 0.0 | 42.9 | 1.5 |
| 1 5 −4 | 1.4084 | 66.32 | 2 | 11.9 | 0.0 | 42.5 | 1.4 |
| 1 5 0 | 1.4070 | 66.39 | 2 | 4.3 | 0.0 | 46.0 | 1.7 |
| 5 1 −4 | 1.4067 | 66.41 | 2 | 13.2 | 0.0 | 41.8 | 1.4 |
| 5 1 0 | 1.4060 | 66.44 | 2 | 4.5 | 0.0 | 46.0 | 1.7 |
| 0 0 6 | 1.3589 | 69.06 | 2 | 345.7 | 12.2 | 189.4 | 26.7 |

### Ordering F2-1

DFT's static cell, in P2_1/m, has a = 5.155, b = 3.006 and c = 8.304 Å, with α = 90.0°, β = 102.0° and γ = 90.0°. The thermal strain comes from the learned potential's phonons in twelve strained cells. To first order it is the elastic compliance times Σ E·γ/V, where E is a mode's energy with its zero-point part, γ its Grüneisen tensor and V the volume. At 300 K that gives 0.39%, 0.43% and 0.29% along a, b and c. The cell then has a = 5.175, b = 3.019 and c = 8.328 Å, with α = 90.0°, β = 102.0° and γ = 90.0°, which is 1.1% larger in volume. The fractional coordinates are left as DFT's.

#### Thermal motion

An atom of mass m has U = Σ E·e·e*/(m·ω²), averaged over the mesh's wave vectors and summed over the branches, where E is a mode's energy with its zero-point part and e the atom's part of its eigenvector. These come from the learned potential's harmonic phonons, on a mesh of 18×10×6. A finite mesh misses a little of the longest waves' motion. At 300 K the distinct sites have the following, in Å², with B = 8π²U for the mean.

| Element and Wyckoff letter | x | y | z | Least U | Middle | Greatest | Mean U | B |
| --- | --- | --- | --- | --- | --- | --- | --- | --- |
| O e | 0.1743 | 0.2500 | 0.7781 | 0.0045 | 0.0059 | 0.0061 | 0.0055 | 0.43 |
| O e | 0.7630 | 0.2500 | 0.5026 | 0.0051 | 0.0061 | 0.0061 | 0.0058 | 0.45 |
| O e | 0.3278 | 0.2500 | 0.2266 | 0.0046 | 0.0058 | 0.0061 | 0.0055 | 0.44 |
| Fe e | 0.0317 | 0.2500 | 0.3355 | 0.0049 | 0.0050 | 0.0056 | 0.0052 | 0.41 |
| Ni e | 0.4666 | 0.2500 | 0.6503 | 0.0047 | 0.0047 | 0.0051 | 0.0048 | 0.38 |
| Cu e | 0.2610 | 0.2500 | 0.0028 | 0.0040 | 0.0125 | 0.0126 | 0.0097 | 0.77 |

| T (K) | Mean U of O | Mean U of Fe | Mean U of Ni | Mean U of Cu |
| --- | --- | --- | --- | --- |
| 0 | 0.0028 | 0.0016 | 0.0016 | 0.0023 |
| 100 | 0.0032 | 0.0023 | 0.0021 | 0.0038 |
| 200 | 0.0043 | 0.0036 | 0.0034 | 0.0067 |
| 300 | 0.0056 | 0.0052 | 0.0048 | 0.0097 |
| 400 | 0.0070 | 0.0067 | 0.0063 | 0.0129 |
| 600 | 0.0100 | 0.0100 | 0.0094 | 0.0192 |
| 900 | 0.0147 | 0.0148 | 0.0139 | 0.0286 |

#### The strongest X-ray line, worked through

For 1 1 1, d = 2.3986 Å, so 2θ = 37.46° and sin θ/λ = 0.2085 per Å. Each element's sum is over its atoms in the calculated cell of 12, and holds their phases and thermal factors.

| Element | f (electrons) | Sum, real part | Imaginary part |
| --- | --- | --- | --- |
| O | 5.48 | 0.715 | 0.000 |
| Fe | 19.76 | 1.456 | 0.000 |
| Ni | 21.84 | 1.318 | 0.000 |
| Cu | 23.22 | 1.917 | 0.000 |

Adding f times each sum gives |F| = 106.0 electrons. The line's strength is |F|² times the number of equivalent reflections, 4, times the Lorentz and polarisation factor (1 + cos²2θ)/(sin²θ·cos θ) = 16.7. Neutrons have the same form without the factor 1 + cos²2θ.

#### Lines

From 2θ = 3.1° to 70°, 34 distinct reflections reach 1% of the strongest for X-rays or for neutrons. Reflections that overlap are listed apart.

| h k l | d (Å) | 2θ (°) | Equivalents | X-ray F (electrons) | X-ray strength (strongest = 100) | Neutron F (fm) | Neutron strength (strongest = 100) |
| --- | --- | --- | --- | --- | --- | --- | --- |
| 0 0 1 | 8.1474 | 10.85 | 2 | 11.3 | 7.6 | 14.2 | 36.1 |
| 1 0 0 | 5.0628 | 17.50 | 2 | 6.8 | 1.0 | 1.9 | 0.2 |
| 0 0 2 | 4.0737 | 21.80 | 2 | 2.9 | 0.1 | 10.3 | 4.9 |
| 0 0 3 | 2.7158 | 32.95 | 2 | 108.4 | 69.3 | 31.1 | 20.1 |
| 1 1 0 | 2.5932 | 34.56 | 4 | 71.6 | 54.6 | 31.6 | 38.0 |
| 2 0 −1 | 2.5731 | 34.84 | 2 | 69.1 | 25.0 | 30.8 | 17.8 |
| 1 1 1 | 2.3986 | 37.46 | 4 | 106.0 | 100.0 | 46.3 | 70.3 |
| 2 0 −2 | 2.3826 | 37.72 | 2 | 108.0 | 51.1 | 47.8 | 37.0 |
| 1 1 −2 | 2.3009 | 39.12 | 4 | 85.0 | 58.4 | 19.5 | 11.5 |
| 2 0 1 | 2.2869 | 39.37 | 2 | 85.3 | 29.1 | 19.6 | 5.7 |
| 1 1 2 | 2.0895 | 43.27 | 4 | 62.1 | 24.9 | 56.6 | 81.2 |
| 2 0 −3 | 2.0789 | 43.50 | 2 | 61.2 | 12.0 | 56.3 | 39.9 |
| 0 0 4 | 2.0369 | 44.44 | 2 | 15.5 | 0.7 | 18.2 | 4.0 |
| 1 1 −3 | 1.9836 | 45.70 | 4 | 37.0 | 7.8 | 8.4 | 1.6 |
| 2 0 2 | 1.9746 | 45.92 | 2 | 34.3 | 3.3 | 7.2 | 0.6 |
| 1 1 3 | 1.7834 | 51.18 | 4 | 73.8 | 24.1 | 39.9 | 30.3 |
| 2 0 −4 | 1.7768 | 51.38 | 2 | 71.1 | 11.1 | 38.0 | 13.7 |
| 1 1 −4 | 1.6913 | 54.19 | 4 | 20.7 | 1.7 | 18.8 | 6.1 |
| 2 0 3 | 1.6858 | 54.38 | 2 | 19.7 | 0.7 | 17.5 | 2.7 |
| 0 0 5 | 1.6295 | 56.42 | 2 | 27.1 | 1.3 | 11.8 | 1.1 |
| 1 1 4 | 1.5251 | 60.67 | 4 | 78.0 | 18.3 | 46.3 | 31.3 |
| 2 0 −5 | 1.5210 | 60.85 | 2 | 79.4 | 9.4 | 47.1 | 16.1 |
| 0 2 0 | 1.5097 | 61.36 | 2 | 118.9 | 20.7 | 84.8 | 51.5 |
| 3 1 −1 | 1.4978 | 61.90 | 4 | 117.3 | 39.5 | 84.1 | 100.0 |
| 0 2 1 | 1.4844 | 62.52 | 4 | 6.4 | 0.1 | 14.5 | 2.9 |
| 3 1 0 | 1.4731 | 63.06 | 4 | 8.9 | 0.2 | 16.2 | 3.6 |
| 3 1 −2 | 1.4731 | 63.06 | 4 | 4.5 | 0.1 | 12.6 | 2.2 |
| 1 0 5 | 1.4651 | 63.44 | 2 | 21.1 | 0.6 | 13.2 | 1.2 |
| 1 1 −5 | 1.4508 | 64.14 | 4 | 109.5 | 31.9 | 80.2 | 86.4 |
| 2 0 4 | 1.4473 | 64.31 | 2 | 109.2 | 15.8 | 80.0 | 42.8 |
| 0 2 2 | 1.4156 | 65.93 | 4 | 2.4 | 0.0 | 10.8 | 1.5 |
| 3 1 1 | 1.4058 | 66.45 | 4 | 3.0 | 0.0 | 10.7 | 1.5 |
| 3 1 −3 | 1.4058 | 66.45 | 4 | 0.5 | 0.0 | 11.9 | 1.8 |
| 0 0 6 | 1.3579 | 69.12 | 2 | 85.7 | 8.3 | 46.9 | 13.3 |

### Ordering F2-48

DFT's static cell, in P1, has a = 7.917, b = 7.917 and c = 8.837 Å, with α = 104.8°, β = 104.9° and γ = 98.2°. The thermal strain comes from the learned potential's phonons in twelve strained cells. To first order it is the elastic compliance times Σ E·γ/V, where E is a mode's energy with its zero-point part, γ its Grüneisen tensor and V the volume. At 300 K that gives 0.41%, 0.44% and 0.32% along a, b and c. The cell then has a = 7.949, b = 7.952 and c = 8.864 Å, with α = 104.8°, β = 104.9° and γ = 98.2°, which is 1.1% larger in volume. The fractional coordinates are left as DFT's.

#### Thermal motion

An atom of mass m has U = Σ E·e·e*/(m·ω²), averaged over the mesh's wave vectors and summed over the branches, where E is a mode's energy with its zero-point part and e the atom's part of its eigenvector. These come from the learned potential's harmonic phonons, on a mesh of 8×8×6. A finite mesh misses a little of the longest waves' motion. At 300 K the distinct sites have the following, in Å², with B = 8π²U for the mean.

| Element and Wyckoff letter | x | y | z | Least U | Middle | Greatest | Mean U | B |
| --- | --- | --- | --- | --- | --- | --- | --- | --- |
| Fe a | 0.0293 | 0.1548 | 0.6629 | 0.0049 | 0.0051 | 0.0055 | 0.0052 | 0.41 |
| Fe a | 0.7053 | 0.0929 | 0.3345 | 0.0049 | 0.0054 | 0.0058 | 0.0054 | 0.42 |
| Fe a | 0.0960 | 0.2167 | 0.3358 | 0.0048 | 0.0052 | 0.0057 | 0.0053 | 0.41 |
| Ni a | 0.6573 | 0.0281 | 0.6545 | 0.0046 | 0.0049 | 0.0054 | 0.0050 | 0.39 |
| Cu a | 0.8124 | 0.9372 | 0.9973 | 0.0040 | 0.0120 | 0.0121 | 0.0094 | 0.74 |
| Cu a | 0.9332 | 0.3141 | 0.9996 | 0.0041 | 0.0131 | 0.0134 | 0.0102 | 0.81 |
| O a | 0.2354 | 0.3613 | 0.7747 | 0.0047 | 0.0059 | 0.0062 | 0.0056 | 0.44 |
| O a | 0.5116 | 0.8857 | 0.2262 | 0.0048 | 0.0061 | 0.0063 | 0.0057 | 0.45 |
| O a | 0.8203 | 0.9434 | 0.4986 | 0.0051 | 0.0060 | 0.0063 | 0.0058 | 0.46 |
| O a | 0.9425 | 0.3090 | 0.5012 | 0.0053 | 0.0066 | 0.0076 | 0.0065 | 0.51 |
| O a | 0.8853 | 0.0118 | 0.2240 | 0.0046 | 0.0057 | 0.0059 | 0.0054 | 0.43 |
| O a | 0.8636 | 0.2429 | 0.7752 | 0.0046 | 0.0057 | 0.0063 | 0.0055 | 0.44 |
| Fe a | 0.7712 | 0.4136 | 0.6613 | 0.0048 | 0.0049 | 0.0063 | 0.0053 | 0.42 |
| Ni a | 0.4711 | 0.3452 | 0.3459 | 0.0046 | 0.0047 | 0.0056 | 0.0049 | 0.39 |
| Ni a | 0.8465 | 0.4698 | 0.3500 | 0.0046 | 0.0048 | 0.0052 | 0.0049 | 0.38 |
| Ni a | 0.4042 | 0.2789 | 0.6499 | 0.0048 | 0.0049 | 0.0053 | 0.0050 | 0.39 |
| Cu a | 0.5660 | 0.1945 | 0.9989 | 0.0042 | 0.0122 | 0.0125 | 0.0096 | 0.76 |
| Cu a | 0.6804 | 0.5590 | 0.0023 | 0.0042 | 0.0124 | 0.0125 | 0.0097 | 0.77 |
| O a | 0.9888 | 0.6087 | 0.7737 | 0.0047 | 0.0056 | 0.0061 | 0.0055 | 0.43 |
| O a | 0.2620 | 0.1363 | 0.2250 | 0.0047 | 0.0059 | 0.0062 | 0.0056 | 0.44 |
| O a | 0.5704 | 0.1905 | 0.4996 | 0.0051 | 0.0060 | 0.0062 | 0.0057 | 0.45 |
| O a | 0.6902 | 0.5586 | 0.5036 | 0.0051 | 0.0058 | 0.0059 | 0.0056 | 0.44 |
| O a | 0.6395 | 0.2632 | 0.2226 | 0.0047 | 0.0061 | 0.0066 | 0.0058 | 0.46 |
| O a | 0.6085 | 0.4879 | 0.7783 | 0.0048 | 0.0062 | 0.0065 | 0.0058 | 0.46 |
| Ni a | 0.5343 | 0.6581 | 0.6559 | 0.0047 | 0.0048 | 0.0054 | 0.0050 | 0.39 |
| Fe a | 0.2240 | 0.5934 | 0.3349 | 0.0049 | 0.0052 | 0.0055 | 0.0052 | 0.41 |
| Ni a | 0.5956 | 0.7195 | 0.3500 | 0.0048 | 0.0049 | 0.0054 | 0.0050 | 0.40 |
| Fe a | 0.1590 | 0.5317 | 0.6593 | 0.0048 | 0.0053 | 0.0060 | 0.0054 | 0.42 |
| Cu a | 0.3188 | 0.4367 | 0.9994 | 0.0041 | 0.0127 | 0.0129 | 0.0099 | 0.78 |
| Cu a | 0.4361 | 0.8087 | 0.0026 | 0.0042 | 0.0129 | 0.0131 | 0.0101 | 0.79 |
| O a | 0.7395 | 0.8631 | 0.7744 | 0.0046 | 0.0060 | 0.0063 | 0.0057 | 0.45 |
| O a | 0.0147 | 0.3880 | 0.2240 | 0.0046 | 0.0059 | 0.0060 | 0.0055 | 0.44 |
| O a | 0.3008 | 0.4368 | 0.4970 | 0.0052 | 0.0062 | 0.0063 | 0.0059 | 0.47 |
| O a | 0.4295 | 0.8100 | 0.5001 | 0.0051 | 0.0059 | 0.0061 | 0.0057 | 0.45 |
| O a | 0.3883 | 0.5119 | 0.2232 | 0.0047 | 0.0059 | 0.0064 | 0.0057 | 0.45 |
| O a | 0.3608 | 0.7374 | 0.7779 | 0.0047 | 0.0060 | 0.0064 | 0.0057 | 0.45 |
| Fe a | 0.2929 | 0.9117 | 0.6640 | 0.0049 | 0.0052 | 0.0059 | 0.0053 | 0.42 |
| Fe a | 0.9611 | 0.8350 | 0.3389 | 0.0048 | 0.0052 | 0.0057 | 0.0053 | 0.41 |
| Ni a | 0.3448 | 0.9706 | 0.3490 | 0.0046 | 0.0049 | 0.0053 | 0.0049 | 0.39 |
| Ni a | 0.9041 | 0.7809 | 0.6535 | 0.0046 | 0.0048 | 0.0052 | 0.0049 | 0.38 |
| Cu a | 0.0619 | 0.6896 | 0.9983 | 0.0041 | 0.0133 | 0.0134 | 0.0103 | 0.81 |
| Cu a | 0.1906 | 0.0600 | 0.0013 | 0.0041 | 0.0126 | 0.0131 | 0.0099 | 0.78 |
| O a | 0.4894 | 0.1150 | 0.7749 | 0.0048 | 0.0060 | 0.0063 | 0.0057 | 0.45 |
| O a | 0.7614 | 0.6362 | 0.2259 | 0.0048 | 0.0060 | 0.0063 | 0.0057 | 0.45 |
| O a | 0.0691 | 0.6903 | 0.5000 | 0.0054 | 0.0064 | 0.0066 | 0.0061 | 0.48 |
| O a | 0.1813 | 0.0606 | 0.4999 | 0.0053 | 0.0062 | 0.0068 | 0.0061 | 0.48 |
| O a | 0.1326 | 0.7621 | 0.2231 | 0.0046 | 0.0058 | 0.0063 | 0.0056 | 0.44 |
| O a | 0.1182 | 0.9886 | 0.7765 | 0.0046 | 0.0058 | 0.0062 | 0.0055 | 0.44 |

| T (K) | Mean U of Fe | Mean U of Ni | Mean U of Cu | Mean U of O |
| --- | --- | --- | --- | --- |
| 0 | 0.0016 | 0.0016 | 0.0023 | 0.0028 |
| 100 | 0.0023 | 0.0022 | 0.0038 | 0.0033 |
| 200 | 0.0037 | 0.0035 | 0.0068 | 0.0044 |
| 300 | 0.0053 | 0.0049 | 0.0099 | 0.0057 |
| 400 | 0.0069 | 0.0065 | 0.0131 | 0.0072 |
| 600 | 0.0102 | 0.0095 | 0.0195 | 0.0103 |
| 900 | 0.0152 | 0.0142 | 0.0291 | 0.0151 |

#### The strongest X-ray line, worked through

For 0 0 3, d = 2.7178 Å, so 2θ = 32.93° and sin θ/λ = 0.1840 per Å. Each element's sum is over its atoms in the calculated cell of 48, and holds their phases and thermal factors.

| Element | f (electrons) | Sum, real part | Imaginary part |
| --- | --- | --- | --- |
| Fe | 20.60 | 7.857 | −0.155 |
| Ni | 22.72 | 7.597 | 0.158 |
| Cu | 24.12 | 7.908 | −0.008 |
| O | 5.90 | −15.247 | −0.002 |

Adding f times each sum gives |F| = 435.3 electrons. The line's strength is |F|² times the number of equivalent reflections, 2, times the Lorentz and polarisation factor (1 + cos²2θ)/(sin²θ·cos θ) = 22.1. Neutrons have the same form without the factor 1 + cos²2θ.

#### Lines

From 2θ = 3.1° to 70°, 49 distinct reflections reach 1% of the strongest for X-rays or for neutrons. Reflections that overlap are listed apart.

| h k l | d (Å) | 2θ (°) | Equivalents | X-ray F (electrons) | X-ray strength (strongest = 100) | Neutron F (fm) | Neutron strength (strongest = 100) |
| --- | --- | --- | --- | --- | --- | --- | --- |
| 0 0 1 | 8.1535 | 10.84 | 2 | 44.7 | 10.5 | 56.4 | 71.2 |
| 1 0 0 | 7.4852 | 11.81 | 2 | 15.1 | 1.0 | 5.0 | 0.5 |
| 0 0 2 | 4.0768 | 21.78 | 2 | 10.1 | 0.1 | 42.0 | 10.0 |
| 0 0 3 | 2.7178 | 32.93 | 2 | 435.3 | 100.0 | 125.1 | 40.4 |
| 1 −3 1 | 2.5883 | 34.63 | 2 | 285.5 | 38.6 | 126.2 | 37.5 |
| −3 1 1 | 2.5880 | 34.63 | 2 | 282.1 | 37.6 | 124.7 | 36.6 |
| 2 2 −1 | 2.5868 | 34.65 | 2 | 281.1 | 37.3 | 124.6 | 36.5 |
| −3 1 2 | 2.3958 | 37.51 | 2 | 426.5 | 72.2 | 186.8 | 70.9 |
| 1 −3 2 | 2.3946 | 37.53 | 2 | 425.1 | 71.6 | 186.2 | 70.4 |
| 2 2 0 | 2.3931 | 37.55 | 2 | 428.8 | 72.8 | 188.5 | 72.1 |
| −1 3 1 | 2.2986 | 39.16 | 2 | 338.6 | 41.4 | 77.2 | 11.2 |
| 2 2 −3 | 2.2982 | 39.17 | 2 | 339.8 | 41.7 | 77.5 | 11.3 |
| 3 −1 1 | 2.2957 | 39.21 | 2 | 339.5 | 41.5 | 77.8 | 11.4 |
| −3 1 3 | 2.0888 | 43.28 | 2 | 245.6 | 17.4 | 224.9 | 79.6 |
| 1 −3 3 | 2.0869 | 43.32 | 2 | 247.2 | 17.6 | 225.9 | 80.2 |
| 2 2 1 | 2.0857 | 43.35 | 2 | 245.6 | 17.4 | 225.2 | 79.6 |
| 0 0 4 | 2.0384 | 44.41 | 2 | 63.1 | 1.1 | 73.5 | 8.1 |
| −1 3 2 | 1.9826 | 45.73 | 2 | 149.2 | 5.7 | 34.3 | 1.7 |
| 2 2 −4 | 1.9826 | 45.73 | 2 | 144.4 | 5.3 | 32.2 | 1.5 |
| 3 −1 2 | 1.9799 | 45.79 | 2 | 145.4 | 5.4 | 32.2 | 1.5 |
| −3 1 4 | 1.7838 | 51.17 | 2 | 289.8 | 16.6 | 156.1 | 28.9 |
| 1 −3 4 | 1.7820 | 51.22 | 2 | 292.7 | 16.9 | 157.9 | 29.5 |
| 2 2 2 | 1.7811 | 51.25 | 2 | 288.0 | 16.3 | 154.6 | 28.2 |
| 2 2 −5 | 1.6913 | 54.19 | 2 | 81.6 | 1.2 | 73.2 | 5.8 |
| −1 3 3 | 1.6913 | 54.19 | 2 | 84.4 | 1.2 | 75.6 | 6.2 |
| 3 −1 3 | 1.6890 | 54.27 | 2 | 81.6 | 1.2 | 73.7 | 5.8 |
| 0 0 5 | 1.6307 | 56.38 | 2 | 105.6 | 1.8 | 45.5 | 2.1 |
| −3 1 5 | 1.5260 | 60.64 | 2 | 316.8 | 13.5 | 187.7 | 31.9 |
| 1 −3 5 | 1.5245 | 60.70 | 2 | 315.1 | 13.3 | 186.8 | 31.5 |
| 2 2 3 | 1.5238 | 60.73 | 2 | 318.1 | 13.6 | 188.6 | 32.1 |
| 4 −4 0 | 1.5028 | 61.67 | 2 | 469.4 | 28.5 | 335.8 | 99.5 |
| 1 5 −2 | 1.5025 | 61.68 | 2 | 470.7 | 28.7 | 336.7 | 100.0 |
| 5 1 −2 | 1.5020 | 61.71 | 2 | 466.9 | 28.2 | 333.9 | 98.3 |
| −4 4 1 | 1.4782 | 62.81 | 2 | 21.9 | 0.1 | 55.2 | 2.6 |
| 1 5 −3 | 1.4777 | 62.83 | 2 | 29.0 | 0.1 | 60.2 | 3.1 |
| 1 5 −1 | 1.4776 | 62.84 | 2 | 21.3 | 0.1 | 54.2 | 2.5 |
| 5 1 −3 | 1.4776 | 62.84 | 2 | 25.4 | 0.1 | 57.4 | 2.8 |
| 4 −4 1 | 1.4775 | 62.85 | 2 | 26.0 | 0.1 | 57.8 | 2.9 |
| 5 1 −1 | 1.4767 | 62.88 | 2 | 22.0 | 0.1 | 54.1 | 2.5 |
| 2 2 −6 | 1.4512 | 64.12 | 2 | 438.1 | 22.8 | 320.4 | 85.6 |
| −1 3 4 | 1.4511 | 64.12 | 2 | 438.3 | 22.8 | 320.9 | 85.9 |
| 3 −1 4 | 1.4494 | 64.21 | 2 | 437.6 | 22.7 | 320.4 | 85.4 |
| −4 4 2 | 1.4106 | 66.20 | 2 | 6.9 | 0.0 | 44.9 | 1.6 |
| 5 1 −4 | 1.4101 | 66.22 | 2 | 8.9 | 0.0 | 44.0 | 1.5 |
| 1 5 −4 | 1.4100 | 66.23 | 2 | 10.6 | 0.0 | 42.7 | 1.5 |
| 1 5 0 | 1.4097 | 66.24 | 2 | 5.1 | 0.0 | 45.7 | 1.7 |
| 4 −4 2 | 1.4094 | 66.26 | 2 | 10.9 | 0.0 | 42.5 | 1.4 |
| 5 1 0 | 1.4086 | 66.30 | 2 | 7.8 | 0.0 | 44.5 | 1.6 |
| 0 0 6 | 1.3589 | 69.06 | 2 | 346.9 | 12.2 | 189.9 | 27.1 |

### Limits

Texture, absorption, anomalous scattering and diffuse scattering are left out. Each ordering is periodic, so lines that come only from its order would be weaker, broader or absent in a disordered sample. The neutron pattern is the nuclei's alone, with no magnetic lines. No separate long-range electric term is added to the phonons, so the splitting of longitudinal from transverse optical modes is missing at Γ and rough near it. Fluorescence from Fe would raise the background at this wavelength (copper Kα₁).

## Local structure and the atoms' vibrations of polymorph F2

The phonons here are calculated in the learned interatomic potential that was used for the structure search.

Total scattering and X-ray absorption fine structure see distances between atoms, blurred by vibration. Neighbours tend to move together, so the blur is less than their separate motions would give. For two atoms joined by the unit vector d, the mean square relative displacement is σ² = d·U₁·d + d·U₂·d − 2⟨(d·u₁)(d·u₂)⟩, where U is an atom's own mean square displacement and the last term is summed over all the phonons with their phases.

Polymorph F2 is an ensemble of orderings. This covers ordering F2-9 (P1, 48 atoms), ordering F2-1 (P2_1/m, 12 atoms) and ordering F2-48 (P1, 48 atoms), which stand for 63%, 23% and 13% of its weight at 300 K, each for itself and for any uncalculated orderings that are assigned to it.

### Ordering F2-9

The phonons are the learned potential's, from a supercell of 3600 atoms and a mesh of 8×8×6 wave vectors. Distances are those of its static structure, with no thermal expansion.

#### Near contacts

Each row is a set of contacts that symmetry makes equal, in the first shell of its two elements. Two elements are listed if their shortest distance is within 1.25 times the larger of their nearest-neighbour distances. A shell ends at the widest gap in their distances that begins within 1.35 times the shortest. σ² is in Å². The last column is the share of the two atoms' separate motion at 300 K that their moving together removes.

| Pair | Length (Å) | In the primitive cell | σ² at 20 K | σ² at 100 K | σ² at 200 K | σ² at 300 K | σ² at 450 K | σ² at 600 K | Correlation |
| --- | --- | --- | --- | --- | --- | --- | --- | --- | --- |
| Fe–O | 1.903 | 1 | 0.0025 | 0.0025 | 0.0027 | 0.0031 | 0.0039 | 0.0048 | 71% |
| Fe–O | 1.904 | 1 | 0.0025 | 0.0026 | 0.0028 | 0.0032 | 0.0040 | 0.0049 | 72% |
| Fe–O | 1.904 | 1 | 0.0025 | 0.0026 | 0.0028 | 0.0031 | 0.0039 | 0.0049 | 72% |
| Fe–O | 1.909 | 1 | 0.0025 | 0.0026 | 0.0028 | 0.0031 | 0.0039 | 0.0049 | 71% |
| Fe–O | 1.910 | 1 | 0.0026 | 0.0026 | 0.0028 | 0.0032 | 0.0040 | 0.0049 | 70% |
| Fe–O | 1.912 | 1 | 0.0026 | 0.0026 | 0.0028 | 0.0032 | 0.0041 | 0.0050 | 71% |
| Fe–O | 1.913 | 1 | 0.0026 | 0.0026 | 0.0028 | 0.0032 | 0.0040 | 0.0050 | 70% |
| Fe–O | 1.914 | 1 | 0.0026 | 0.0026 | 0.0029 | 0.0033 | 0.0042 | 0.0052 | 71% |
| Fe–O | 1.919 | 1 | 0.0026 | 0.0026 | 0.0029 | 0.0033 | 0.0042 | 0.0052 | 69% |
| Fe–O | 1.942 | 1 | 0.0028 | 0.0028 | 0.0031 | 0.0037 | 0.0047 | 0.0059 | 69% |
| Fe–O | 1.942 | 1 | 0.0028 | 0.0028 | 0.0031 | 0.0036 | 0.0046 | 0.0057 | 67% |
| Fe–O | 1.944 | 1 | 0.0028 | 0.0028 | 0.0031 | 0.0036 | 0.0047 | 0.0058 | 66% |
| Fe–O | 1.946 | 1 | 0.0028 | 0.0028 | 0.0031 | 0.0036 | 0.0047 | 0.0058 | 66% |
| Fe–O | 1.948 | 1 | 0.0028 | 0.0028 | 0.0031 | 0.0036 | 0.0047 | 0.0059 | 66% |
| Fe–O | 1.948 | 1 | 0.0028 | 0.0028 | 0.0031 | 0.0037 | 0.0047 | 0.0059 | 66% |
| Fe–O | 1.950 | 1 | 0.0028 | 0.0029 | 0.0032 | 0.0037 | 0.0048 | 0.0060 | 67% |
| Fe–O | 1.952 | 1 | 0.0028 | 0.0029 | 0.0032 | 0.0037 | 0.0048 | 0.0060 | 66% |
| Fe–O | 1.956 | 1 | 0.0028 | 0.0029 | 0.0032 | 0.0037 | 0.0048 | 0.0060 | 65% |
| Fe–O | 1.956 | 1 | 0.0028 | 0.0029 | 0.0032 | 0.0038 | 0.0049 | 0.0061 | 64% |
| Fe–O | 1.959 | 1 | 0.0029 | 0.0029 | 0.0032 | 0.0038 | 0.0049 | 0.0062 | 64% |
| Fe–O | 1.960 | 1 | 0.0029 | 0.0029 | 0.0033 | 0.0038 | 0.0050 | 0.0062 | 64% |
| Fe–O | 1.977 | 1 | 0.0030 | 0.0031 | 0.0035 | 0.0041 | 0.0054 | 0.0068 | 61% |
| Fe–O | 1.984 | 1 | 0.0030 | 0.0031 | 0.0035 | 0.0042 | 0.0054 | 0.0069 | 60% |
| Fe–O | 1.999 | 1 | 0.0031 | 0.0032 | 0.0036 | 0.0043 | 0.0057 | 0.0072 | 58% |
| Fe–O | 2.082 | 1 | 0.0038 | 0.0041 | 0.0050 | 0.0063 | 0.0086 | 0.0111 | 40% |
| Fe–O | 2.096 | 1 | 0.0039 | 0.0041 | 0.0051 | 0.0065 | 0.0090 | 0.0116 | 38% |
| Fe–O | 2.097 | 1 | 0.0040 | 0.0043 | 0.0053 | 0.0069 | 0.0094 | 0.0122 | 35% |
| Fe–O | 2.108 | 1 | 0.0041 | 0.0044 | 0.0056 | 0.0072 | 0.0099 | 0.0129 | 32% |
| Fe–O | 2.119 | 1 | 0.0042 | 0.0045 | 0.0058 | 0.0076 | 0.0105 | 0.0136 | 30% |
| Fe–O | 2.119 | 1 | 0.0042 | 0.0046 | 0.0059 | 0.0077 | 0.0106 | 0.0138 | 30% |
| Fe–O | 2.122 | 1 | 0.0042 | 0.0045 | 0.0058 | 0.0075 | 0.0104 | 0.0135 | 32% |
| Fe–O | 2.122 | 1 | 0.0044 | 0.0048 | 0.0063 | 0.0082 | 0.0115 | 0.0150 | 28% |
| Fe–O | 2.122 | 1 | 0.0042 | 0.0045 | 0.0058 | 0.0075 | 0.0104 | 0.0135 | 32% |
| Fe–O | 2.129 | 1 | 0.0043 | 0.0046 | 0.0059 | 0.0077 | 0.0108 | 0.0140 | 29% |
| Fe–O | 2.130 | 1 | 0.0043 | 0.0046 | 0.0059 | 0.0077 | 0.0107 | 0.0139 | 30% |
| Fe–O | 2.132 | 1 | 0.0043 | 0.0046 | 0.0060 | 0.0078 | 0.0108 | 0.0140 | 29% |
| Fe–O | 2.143 | 1 | 0.0043 | 0.0047 | 0.0062 | 0.0081 | 0.0113 | 0.0146 | 27% |
| Fe–O | 2.143 | 1 | 0.0046 | 0.0050 | 0.0066 | 0.0088 | 0.0123 | 0.0160 | 25% |
| Fe–O | 2.147 | 1 | 0.0044 | 0.0048 | 0.0063 | 0.0083 | 0.0116 | 0.0151 | 26% |
| Fe–O | 2.150 | 1 | 0.0044 | 0.0048 | 0.0063 | 0.0082 | 0.0115 | 0.0149 | 25% |
| Fe–O | 2.162 | 1 | 0.0044 | 0.0048 | 0.0063 | 0.0083 | 0.0116 | 0.0151 | 24% |
| Fe–O | 2.164 | 1 | 0.0044 | 0.0048 | 0.0063 | 0.0083 | 0.0117 | 0.0151 | 25% |
| Fe–O | 2.183 | 1 | 0.0047 | 0.0052 | 0.0070 | 0.0093 | 0.0131 | 0.0170 | 19% |
| Fe–O | 2.183 | 1 | 0.0049 | 0.0055 | 0.0076 | 0.0102 | 0.0144 | 0.0188 | 16% |
| Fe–O | 2.184 | 1 | 0.0049 | 0.0055 | 0.0075 | 0.0101 | 0.0143 | 0.0187 | 16% |
| Fe–O | 2.184 | 1 | 0.0047 | 0.0052 | 0.0070 | 0.0093 | 0.0131 | 0.0171 | 19% |
| Fe–O | 2.197 | 1 | 0.0049 | 0.0055 | 0.0076 | 0.0102 | 0.0144 | 0.0188 | 15% |
| Fe–O | 2.214 | 1 | 0.0051 | 0.0059 | 0.0082 | 0.0111 | 0.0159 | 0.0208 | 10% |
| Ni–O | 1.983 | 1 | 0.0029 | 0.0030 | 0.0033 | 0.0039 | 0.0050 | 0.0063 | 62% |
| Ni–O | 1.984 | 1 | 0.0029 | 0.0030 | 0.0033 | 0.0039 | 0.0051 | 0.0064 | 64% |
| Ni–O | 1.984 | 1 | 0.0029 | 0.0030 | 0.0033 | 0.0040 | 0.0051 | 0.0065 | 64% |
| Ni–O | 1.985 | 1 | 0.0029 | 0.0030 | 0.0033 | 0.0039 | 0.0051 | 0.0064 | 63% |
| Ni–O | 1.985 | 1 | 0.0029 | 0.0030 | 0.0033 | 0.0039 | 0.0051 | 0.0064 | 63% |
| Ni–O | 1.986 | 1 | 0.0029 | 0.0030 | 0.0033 | 0.0039 | 0.0051 | 0.0064 | 63% |
| Ni–O | 1.986 | 1 | 0.0030 | 0.0030 | 0.0033 | 0.0040 | 0.0052 | 0.0065 | 63% |
| Ni–O | 1.986 | 1 | 0.0030 | 0.0030 | 0.0033 | 0.0040 | 0.0052 | 0.0065 | 63% |
| Ni–O | 1.988 | 1 | 0.0029 | 0.0030 | 0.0033 | 0.0040 | 0.0051 | 0.0065 | 61% |
| Ni–O | 1.988 | 1 | 0.0030 | 0.0030 | 0.0034 | 0.0040 | 0.0052 | 0.0066 | 64% |
| Ni–O | 1.990 | 1 | 0.0030 | 0.0030 | 0.0034 | 0.0040 | 0.0052 | 0.0066 | 63% |
| Ni–O | 1.990 | 1 | 0.0030 | 0.0030 | 0.0034 | 0.0040 | 0.0052 | 0.0066 | 63% |
| Ni–O | 1.991 | 1 | 0.0030 | 0.0030 | 0.0034 | 0.0040 | 0.0052 | 0.0066 | 62% |
| Ni–O | 1.991 | 1 | 0.0030 | 0.0030 | 0.0034 | 0.0040 | 0.0053 | 0.0066 | 63% |
| Ni–O | 1.993 | 1 | 0.0030 | 0.0030 | 0.0034 | 0.0040 | 0.0053 | 0.0066 | 62% |
| Ni–O | 1.994 | 1 | 0.0030 | 0.0031 | 0.0034 | 0.0041 | 0.0053 | 0.0067 | 62% |
| Ni–O | 1.996 | 1 | 0.0030 | 0.0031 | 0.0034 | 0.0041 | 0.0054 | 0.0068 | 62% |
| Ni–O | 1.997 | 1 | 0.0030 | 0.0031 | 0.0034 | 0.0041 | 0.0053 | 0.0067 | 61% |
| Ni–O | 1.998 | 1 | 0.0030 | 0.0031 | 0.0035 | 0.0041 | 0.0054 | 0.0068 | 61% |
| Ni–O | 2.005 | 1 | 0.0031 | 0.0031 | 0.0035 | 0.0042 | 0.0055 | 0.0070 | 61% |
| Ni–O | 2.006 | 1 | 0.0031 | 0.0031 | 0.0035 | 0.0042 | 0.0056 | 0.0070 | 60% |
| Ni–O | 2.008 | 1 | 0.0031 | 0.0032 | 0.0036 | 0.0043 | 0.0057 | 0.0071 | 61% |
| Ni–O | 2.009 | 1 | 0.0031 | 0.0032 | 0.0036 | 0.0043 | 0.0056 | 0.0071 | 59% |
| Ni–O | 2.012 | 1 | 0.0031 | 0.0032 | 0.0036 | 0.0044 | 0.0058 | 0.0073 | 60% |
| Ni–O | 2.116 | 1 | 0.0038 | 0.0040 | 0.0049 | 0.0062 | 0.0084 | 0.0108 | 39% |
| Ni–O | 2.120 | 1 | 0.0038 | 0.0040 | 0.0049 | 0.0062 | 0.0085 | 0.0110 | 39% |
| Ni–O | 2.121 | 1 | 0.0039 | 0.0041 | 0.0050 | 0.0063 | 0.0087 | 0.0112 | 38% |
| Ni–O | 2.142 | 1 | 0.0040 | 0.0042 | 0.0053 | 0.0067 | 0.0093 | 0.0120 | 35% |
| Ni–O | 2.151 | 1 | 0.0041 | 0.0044 | 0.0055 | 0.0072 | 0.0099 | 0.0128 | 32% |
| Ni–O | 2.158 | 1 | 0.0041 | 0.0044 | 0.0055 | 0.0071 | 0.0098 | 0.0127 | 32% |
| Ni–O | 2.160 | 1 | 0.0042 | 0.0044 | 0.0056 | 0.0073 | 0.0101 | 0.0131 | 31% |
| Ni–O | 2.160 | 1 | 0.0041 | 0.0044 | 0.0056 | 0.0072 | 0.0100 | 0.0129 | 32% |
| Ni–O | 2.164 | 1 | 0.0043 | 0.0045 | 0.0058 | 0.0075 | 0.0104 | 0.0135 | 31% |
| Ni–O | 2.166 | 1 | 0.0043 | 0.0046 | 0.0058 | 0.0076 | 0.0105 | 0.0136 | 31% |
| Ni–O | 2.167 | 1 | 0.0042 | 0.0045 | 0.0058 | 0.0075 | 0.0104 | 0.0135 | 30% |
| Ni–O | 2.169 | 1 | 0.0042 | 0.0045 | 0.0057 | 0.0075 | 0.0104 | 0.0134 | 31% |
| Ni–O | 2.173 | 1 | 0.0042 | 0.0045 | 0.0057 | 0.0074 | 0.0103 | 0.0133 | 29% |
| Ni–O | 2.174 | 1 | 0.0042 | 0.0046 | 0.0058 | 0.0076 | 0.0106 | 0.0137 | 29% |
| Ni–O | 2.174 | 1 | 0.0042 | 0.0046 | 0.0058 | 0.0076 | 0.0106 | 0.0137 | 29% |
| Ni–O | 2.175 | 1 | 0.0043 | 0.0046 | 0.0059 | 0.0077 | 0.0108 | 0.0140 | 28% |
| Ni–O | 2.175 | 1 | 0.0042 | 0.0045 | 0.0057 | 0.0074 | 0.0103 | 0.0134 | 29% |
| Ni–O | 2.176 | 1 | 0.0043 | 0.0047 | 0.0060 | 0.0079 | 0.0110 | 0.0143 | 28% |
| Ni–O | 2.181 | 1 | 0.0043 | 0.0046 | 0.0059 | 0.0078 | 0.0108 | 0.0140 | 28% |
| Ni–O | 2.182 | 1 | 0.0042 | 0.0046 | 0.0060 | 0.0078 | 0.0109 | 0.0141 | 27% |
| Ni–O | 2.189 | 1 | 0.0043 | 0.0046 | 0.0060 | 0.0078 | 0.0109 | 0.0142 | 26% |
| Ni–O | 2.194 | 1 | 0.0043 | 0.0046 | 0.0060 | 0.0079 | 0.0110 | 0.0143 | 26% |
| Ni–O | 2.202 | 1 | 0.0045 | 0.0049 | 0.0064 | 0.0084 | 0.0118 | 0.0154 | 24% |
| Ni–O | 2.205 | 1 | 0.0045 | 0.0049 | 0.0065 | 0.0085 | 0.0120 | 0.0156 | 24% |
| Cu–O | 1.830 | 1 | 0.0022 | 0.0022 | 0.0023 | 0.0026 | 0.0031 | 0.0038 | 71% |
| Cu–O | 1.830 | 1 | 0.0022 | 0.0022 | 0.0023 | 0.0025 | 0.0031 | 0.0038 | 71% |
| Cu–O | 1.831 | 1 | 0.0022 | 0.0022 | 0.0023 | 0.0026 | 0.0031 | 0.0038 | 71% |
| Cu–O | 1.831 | 1 | 0.0022 | 0.0022 | 0.0023 | 0.0026 | 0.0031 | 0.0038 | 71% |
| Cu–O | 1.832 | 1 | 0.0022 | 0.0022 | 0.0023 | 0.0026 | 0.0031 | 0.0038 | 71% |
| Cu–O | 1.832 | 1 | 0.0022 | 0.0022 | 0.0023 | 0.0026 | 0.0031 | 0.0038 | 71% |
| Cu–O | 1.833 | 1 | 0.0022 | 0.0022 | 0.0023 | 0.0026 | 0.0031 | 0.0038 | 71% |
| Cu–O | 1.833 | 1 | 0.0022 | 0.0022 | 0.0023 | 0.0026 | 0.0031 | 0.0038 | 71% |
| Cu–O | 1.836 | 1 | 0.0022 | 0.0022 | 0.0023 | 0.0026 | 0.0032 | 0.0039 | 71% |
| Cu–O | 1.840 | 1 | 0.0022 | 0.0022 | 0.0024 | 0.0027 | 0.0033 | 0.0040 | 70% |
| Cu–O | 1.840 | 1 | 0.0022 | 0.0022 | 0.0024 | 0.0026 | 0.0032 | 0.0040 | 70% |
| Cu–O | 1.840 | 1 | 0.0022 | 0.0022 | 0.0024 | 0.0027 | 0.0033 | 0.0040 | 70% |
| Cu–O | 1.843 | 1 | 0.0022 | 0.0023 | 0.0024 | 0.0027 | 0.0033 | 0.0040 | 70% |
| Cu–O | 1.843 | 1 | 0.0022 | 0.0023 | 0.0024 | 0.0027 | 0.0033 | 0.0040 | 69% |
| Cu–O | 1.843 | 1 | 0.0022 | 0.0023 | 0.0024 | 0.0027 | 0.0033 | 0.0040 | 70% |
| Cu–O | 1.852 | 1 | 0.0023 | 0.0023 | 0.0025 | 0.0028 | 0.0034 | 0.0042 | 68% |

Where a shell is narrow, a measurement sees its thermal σ² and the static variance of its lengths added together. By kind, and split at any gap of over 0.2 Å, these are:

| Pair | Contacts in the primitive cell | Mean length (Å) | Static variance (Å²) | Thermal σ² at 20 K (Å²) | At 300 K | Range of lengths (Å) | Range of σ² at 300 K |
| --- | --- | --- | --- | --- | --- | --- | --- |
| Fe–O | 48 | 2.041 | 0.0113 | 0.0036 | 0.0059 | 1.903 to 2.214 | 0.0031 to 0.0111 |
| Ni–O | 48 | 2.080 | 0.0078 | 0.0036 | 0.0057 | 1.983 to 2.205 | 0.0039 to 0.0085 |
| Cu–O | 16 | 1.837 | 0.0000 | 0.0022 | 0.0026 | 1.830 to 1.852 | 0.0025 to 0.0028 |

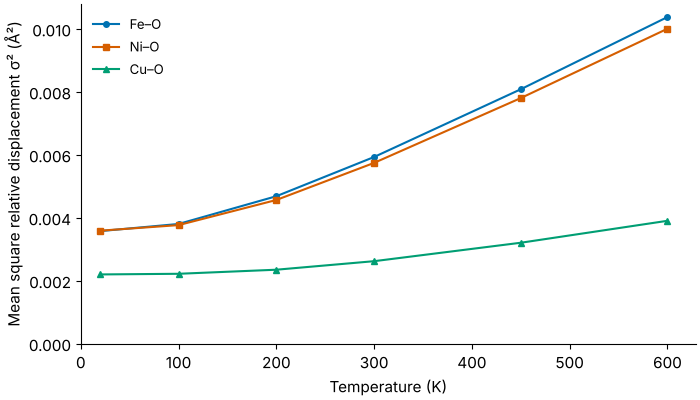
The mean σ² of each kind of near contact in ordering F2-9. A stiff bond has a small value that rises slowly.

#### Pair distribution

Every pair within 13.5 Å adds a Gaussian of variance σ² at its distance. With ρᵢⱼ(r) the pairs of two elements per Å and per atom, each counted from both of its atoms, ρ the atoms per Å³ and w an element's weight, G(r) = Σ wᵢ·wⱼ·ρᵢⱼ(r)/(⟨w⟩²·r) − 4πr·ρ. Here ρ = 1/10.508. For X-rays w is taken as the atomic number, and for neutrons it is the natural element's scattering length in pymatgen's table. At 300 K, in 1/Å²:

| r (Å) | X-rays | neutrons |
| --- | --- | --- |
| 1.20 | −1.44 | −1.44 |
| 1.30 | −1.55 | −1.55 |
| 1.40 | −1.67 | −1.67 |
| 1.50 | −1.79 | −1.79 |
| 1.60 | −1.91 | −1.91 |
| 1.70 | −1.97 | −1.96 |
| 1.80 | −0.29 | −0.01 |
| 1.90 | 1.34 | 2.78 |
| 2.00 | 1.78 | 3.91 |
| 2.10 | 0.47 | 1.99 |
| 2.20 | −0.31 | 0.88 |
| 2.30 | −2.00 | −1.62 |
| 2.40 | −2.78 | −2.74 |
| 2.50 | −2.97 | −2.97 |
| 2.60 | −2.96 | −2.93 |
| 2.70 | −2.48 | −2.03 |
| 2.80 | −1.09 | −0.28 |
| 2.90 | 3.57 | 3.13 |
| 3.00 | 9.32 | 7.25 |
| 3.10 | 5.96 | 3.74 |
| 3.20 | 4.34 | 1.28 |
| 3.30 | 3.48 | 0.67 |
| 3.40 | 0.61 | 0.09 |
| 3.50 | 0.62 | 1.70 |
| 3.60 | 0.72 | 2.48 |
| 3.70 | −1.27 | 0.15 |
| 3.80 | −3.44 | −2.91 |
| 3.90 | −4.40 | −4.19 |
| 4.00 | −4.52 | −4.07 |
| 4.10 | −4.23 | −3.61 |
| 4.20 | −2.80 | −2.85 |
| 4.30 | 0.00 | −1.20 |
| 4.40 | 1.37 | −0.20 |
| 4.50 | 0.88 | 0.56 |
| 4.60 | 1.32 | 3.65 |
| 4.70 | 0.95 | 4.70 |
| 4.80 | −1.56 | 1.15 |
| 4.90 | −3.19 | −1.69 |
| 5.00 | −3.15 | −2.15 |
| 5.10 | 0.50 | 0.47 |
| 5.20 | 6.97 | 4.57 |
| 5.30 | 8.06 | 4.12 |
| 5.40 | 3.88 | 0.72 |
| 5.50 | −1.00 | −2.20 |
| 5.60 | −3.77 | −3.66 |
| 5.70 | −4.19 | −3.94 |
| 5.80 | −3.57 | −3.71 |
| 5.90 | −1.36 | −2.22 |
| 6.00 | 3.11 | 1.10 |
| 6.10 | 4.93 | 2.86 |
| 6.20 | 3.23 | 3.56 |
| 6.30 | 1.21 | 4.15 |
| 6.40 | −0.44 | 2.71 |
| 6.50 | −1.62 | 0.35 |
| 6.60 | −2.73 | −1.99 |
| 6.70 | −1.45 | −2.18 |
| 6.80 | 0.12 | −1.16 |
| 6.90 | −0.66 | −0.76 |
| 7.00 | −2.53 | −1.50 |
| 7.10 | −3.57 | −2.82 |
| 7.20 | −3.34 | −3.39 |
| 7.30 | −1.20 | −2.06 |
| 7.40 | 2.19 | 0.83 |
| 7.50 | 1.81 | 1.36 |
| 7.60 | −0.68 | 0.77 |
| 7.70 | −1.14 | 1.27 |
| 7.80 | 1.04 | 2.17 |
| 7.90 | 6.69 | 4.54 |
| 8.00 | 8.63 | 4.33 |

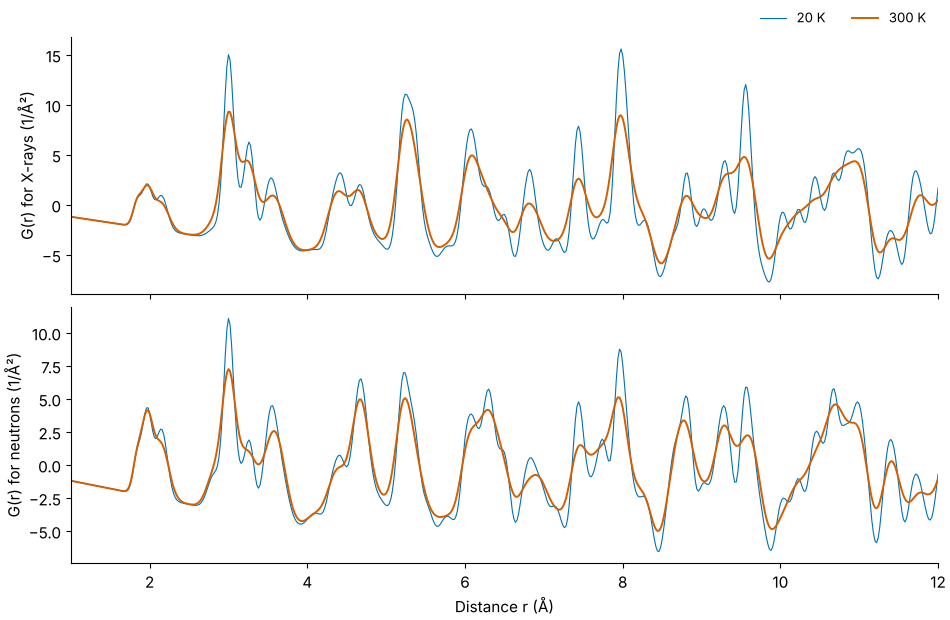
The reduced pair distribution function of ordering F2-9 at 20 and 300 K, weighted for X-rays and for neutrons. The peaks' widths come from harmonic vibration alone, with no instrument's blur.

#### Kinetic energies and isotopes

An atom's kinetic energy K is half of its share of every mode's energy, and its mean force constant is its mass times its mean square angular frequency. K exceeds the classical 3kT/2 by an amount that, when hot, goes as the force constant over the mass, so among one element's sites the stiffest draws the heavy isotopes most. Modes too soft to count elsewhere are given their classical energy here. For a nominal isotope one unit heavier than the element's mean mass m, whether or not it has one, ln β = (K/kT − 3/2)/(m + 1), to first order in the mass. For the first site below at 300 K that is (56.836/25.852 − 1.5)/(16.00 + 1) = 41.09×10⁻³. Between two phases at equilibrium the difference of their 1000 ln β is the vibrational part of the fractionation, per thousand. In the heaviest elements the nucleus's size matters more.

| Element | Atoms | Nearest neighbour (Å) | K at 20 K (meV) | K at 300 K | K at 600 K | Force constant (N/m) | 1000 ln β at 300 K | At 600 K |
| --- | --- | --- | --- | --- | --- | --- | --- | --- |
| O | 1 | 1.836 | 46.446 | 56.836 | 87.355 | 256 | 41.09 | 11.15 |
| O | 1 | 1.843 | 45.995 | 56.453 | 87.125 | 250 | 40.22 | 10.89 |
| O | 1 | 2.097 | 35.098 | 49.334 | 83.103 | 143 | 24.02 | 6.31 |
| O | 1 | 2.096 | 35.643 | 49.633 | 83.265 | 148 | 24.70 | 6.50 |
| O | 1 | 1.843 | 45.707 | 56.271 | 87.025 | 247 | 39.81 | 10.77 |
| O | 1 | 1.840 | 45.968 | 56.469 | 87.141 | 251 | 40.26 | 10.91 |
| O | 1 | 1.833 | 46.247 | 56.727 | 87.299 | 255 | 40.84 | 11.09 |
| O | 1 | 1.830 | 46.438 | 56.891 | 87.399 | 258 | 41.22 | 11.20 |
| O | 1 | 2.116 | 35.103 | 49.330 | 83.099 | 143 | 24.01 | 6.31 |
| O | 1 | 2.119 | 35.916 | 49.741 | 83.319 | 149 | 24.95 | 6.56 |
| O | 1 | 1.830 | 46.427 | 56.897 | 87.405 | 258 | 41.23 | 11.21 |
| O | 1 | 1.843 | 46.107 | 56.548 | 87.183 | 252 | 40.44 | 10.95 |
| O | 1 | 1.833 | 46.298 | 56.738 | 87.302 | 255 | 40.87 | 11.09 |
| O | 1 | 1.831 | 46.646 | 57.016 | 87.467 | 259 | 41.50 | 11.28 |
| O | 1 | 2.082 | 35.895 | 49.738 | 83.318 | 149 | 24.94 | 6.56 |
| O | 1 | 2.143 | 34.555 | 49.075 | 82.965 | 140 | 23.43 | 6.15 |
| O | 1 | 1.832 | 46.286 | 56.789 | 87.341 | 256 | 40.98 | 11.13 |
| O | 1 | 1.840 | 45.882 | 56.408 | 87.107 | 250 | 40.12 | 10.87 |
| O | 1 | 1.831 | 46.465 | 56.879 | 87.387 | 257 | 41.19 | 11.18 |
| O | 1 | 1.832 | 46.559 | 56.973 | 87.446 | 259 | 41.40 | 11.25 |
| O | 1 | 2.108 | 35.025 | 49.279 | 83.072 | 142 | 23.90 | 6.28 |
| O | 1 | 2.143 | 34.766 | 49.187 | 83.026 | 141 | 23.69 | 6.22 |
| O | 1 | 1.852 | 45.129 | 55.785 | 86.735 | 240 | 38.70 | 10.44 |
| O | 1 | 1.840 | 46.005 | 56.488 | 87.151 | 251 | 40.30 | 10.92 |
| Fe | 1 | 1.910 | 22.129 | 43.854 | 80.203 | 238 | 3.45 | 0.90 |
| Fe | 1 | 1.904 | 22.330 | 43.902 | 80.226 | 240 | 3.49 | 0.91 |
| Fe | 1 | 1.914 | 21.965 | 43.743 | 80.140 | 232 | 3.38 | 0.88 |
| Fe | 1 | 1.919 | 22.049 | 43.754 | 80.145 | 233 | 3.39 | 0.88 |
| Fe | 1 | 1.909 | 22.388 | 43.927 | 80.241 | 241 | 3.50 | 0.91 |
| Fe | 1 | 1.913 | 22.399 | 43.925 | 80.238 | 241 | 3.50 | 0.91 |
| Fe | 1 | 1.903 | 22.369 | 43.863 | 80.202 | 238 | 3.46 | 0.90 |
| Fe | 1 | 1.904 | 21.887 | 43.705 | 80.121 | 231 | 3.35 | 0.87 |
| Ni | 1 | 1.984 | 20.702 | 43.005 | 79.736 | 205 | 2.74 | 0.71 |
| Ni | 1 | 1.983 | 21.078 | 43.145 | 79.809 | 212 | 2.83 | 0.73 |
| Ni | 1 | 1.994 | 21.165 | 43.169 | 79.820 | 213 | 2.85 | 0.73 |
| Ni | 1 | 1.986 | 20.800 | 43.063 | 79.768 | 208 | 2.78 | 0.72 |
| Ni | 1 | 1.985 | 20.884 | 43.070 | 79.770 | 208 | 2.78 | 0.72 |
| Ni | 1 | 1.984 | 20.731 | 43.015 | 79.741 | 206 | 2.75 | 0.71 |
| Ni | 1 | 1.988 | 20.953 | 43.088 | 79.778 | 209 | 2.79 | 0.72 |
| Ni | 1 | 1.991 | 21.037 | 43.104 | 79.786 | 210 | 2.80 | 0.72 |
| Cu | 1 | 1.833 | 15.386 | 41.989 | 79.264 | 176 | 1.92 | 0.51 |
| Cu | 1 | 1.831 | 15.368 | 42.012 | 79.278 | 178 | 1.94 | 0.52 |
| Cu | 1 | 1.830 | 15.666 | 42.114 | 79.335 | 184 | 2.00 | 0.53 |
| Cu | 1 | 1.832 | 15.308 | 41.981 | 79.261 | 176 | 1.92 | 0.51 |
| Cu | 1 | 1.832 | 15.607 | 42.072 | 79.311 | 181 | 1.97 | 0.53 |
| Cu | 1 | 1.840 | 15.084 | 41.905 | 79.218 | 171 | 1.87 | 0.50 |
| Cu | 1 | 1.833 | 15.184 | 41.916 | 79.224 | 172 | 1.88 | 0.50 |
| Cu | 1 | 1.830 | 15.330 | 42.007 | 79.276 | 178 | 1.94 | 0.52 |

### Ordering F2-1

The phonons are the learned potential's, from a supercell of 3132 atoms and a mesh of 18×10×6 wave vectors. Distances are those of its static structure, with no thermal expansion.

#### Near contacts

Each row is a set of contacts that symmetry makes equal, in the first shell of its two elements. Two elements are listed if their shortest distance is within 1.25 times the larger of their nearest-neighbour distances. A shell ends at the widest gap in their distances that begins within 1.35 times the shortest. σ² is in Å². The last column is the share of the two atoms' separate motion at 300 K that their moving together removes.

| Pair | Length (Å) | In the primitive cell | σ² at 20 K | σ² at 100 K | σ² at 200 K | σ² at 300 K | σ² at 450 K | σ² at 600 K | Correlation |
| --- | --- | --- | --- | --- | --- | --- | --- | --- | --- |
| Fe–O | 1.914 | 2 | 0.0026 | 0.0026 | 0.0028 | 0.0032 | 0.0040 | 0.0050 | 69% |
| Fe–O | 1.952 | 4 | 0.0028 | 0.0029 | 0.0032 | 0.0037 | 0.0048 | 0.0060 | 65% |
| Fe–O | 2.129 | 2 | 0.0042 | 0.0045 | 0.0058 | 0.0075 | 0.0104 | 0.0134 | 30% |
| Fe–O | 2.141 | 4 | 0.0043 | 0.0047 | 0.0062 | 0.0081 | 0.0113 | 0.0147 | 26% |
| Ni–O | 1.986 | 4 | 0.0029 | 0.0030 | 0.0033 | 0.0039 | 0.0051 | 0.0064 | 63% |
| Ni–O | 2.006 | 2 | 0.0031 | 0.0032 | 0.0036 | 0.0043 | 0.0056 | 0.0071 | 60% |
| Ni–O | 2.165 | 4 | 0.0042 | 0.0045 | 0.0057 | 0.0074 | 0.0103 | 0.0133 | 30% |
| Ni–O | 2.182 | 2 | 0.0043 | 0.0046 | 0.0060 | 0.0078 | 0.0109 | 0.0141 | 27% |
| Cu–O | 1.833 | 2 | 0.0022 | 0.0022 | 0.0023 | 0.0026 | 0.0031 | 0.0038 | 70% |
| Cu–O | 1.841 | 2 | 0.0022 | 0.0022 | 0.0024 | 0.0027 | 0.0033 | 0.0040 | 69% |

Where a shell is narrow, a measurement sees its thermal σ² and the static variance of its lengths added together. By kind, and split at any gap of over 0.2 Å, these are:

| Pair | Contacts in the primitive cell | Mean length (Å) | Static variance (Å²) | Thermal σ² at 20 K (Å²) | At 300 K | Range of lengths (Å) | Range of σ² at 300 K |
| --- | --- | --- | --- | --- | --- | --- | --- |
| Fe–O | 12 | 2.038 | 0.0099 | 0.0035 | 0.0057 | 1.914 to 2.141 | 0.0032 to 0.0081 |
| Ni–O | 12 | 2.082 | 0.0080 | 0.0036 | 0.0058 | 1.986 to 2.182 | 0.0039 to 0.0078 |
| Cu–O | 4 | 1.837 | 0.0000 | 0.0022 | 0.0026 | 1.833 to 1.841 | 0.0026 to 0.0027 |

#### Pair distribution

Every pair within 13.5 Å adds a Gaussian of variance σ² at its distance. With ρᵢⱼ(r) the pairs of two elements per Å and per atom, each counted from both of its atoms, ρ the atoms per Å³ and w an element's weight, G(r) = Σ wᵢ·wⱼ·ρᵢⱼ(r)/(⟨w⟩²·r) − 4πr·ρ. Here ρ = 1/10.505. For X-rays w is taken as the atomic number, and for neutrons it is the natural element's scattering length in pymatgen's table. At 300 K, in 1/Å²:

| r (Å) | X-rays | neutrons |
| --- | --- | --- |
| 1.20 | −1.44 | −1.44 |
| 1.30 | −1.56 | −1.56 |
| 1.40 | −1.67 | −1.67 |
| 1.50 | −1.79 | −1.79 |
| 1.60 | −1.91 | −1.91 |
| 1.70 | −1.97 | −1.96 |
| 1.80 | −0.32 | −0.05 |
| 1.90 | 1.36 | 2.81 |
| 2.00 | 1.76 | 3.87 |
| 2.10 | 0.47 | 1.99 |
| 2.20 | −0.20 | 1.04 |
| 2.30 | −2.05 | −1.69 |
| 2.40 | −2.81 | −2.78 |
| 2.50 | −2.97 | −2.98 |
| 2.60 | −2.96 | −2.94 |
| 2.70 | −2.47 | −2.00 |
| 2.80 | −1.15 | −0.26 |
| 2.90 | 3.40 | 2.95 |
| 3.00 | 9.80 | 7.56 |
| 3.10 | 5.80 | 3.61 |
| 3.20 | 4.28 | 1.26 |
| 3.30 | 3.47 | 0.70 |
| 3.40 | 0.60 | 0.09 |
| 3.50 | 0.60 | 1.66 |
| 3.60 | 0.71 | 2.45 |
| 3.70 | −1.29 | 0.11 |
| 3.80 | −3.43 | −2.89 |
| 3.90 | −4.39 | −4.16 |
| 4.00 | −4.52 | −4.06 |
| 4.10 | −4.26 | −3.64 |
| 4.20 | −2.79 | −2.86 |
| 4.30 | 0.15 | −1.09 |
| 4.40 | 1.35 | −0.17 |
| 4.50 | 0.82 | 0.57 |
| 4.60 | 1.37 | 3.73 |
| 4.70 | 0.90 | 4.61 |
| 4.80 | −1.67 | 0.98 |
| 4.90 | −3.20 | −1.68 |
| 5.00 | −3.23 | −2.21 |
| 5.10 | 0.56 | 0.47 |
| 5.20 | 7.29 | 4.81 |
| 5.30 | 7.90 | 4.05 |
| 5.40 | 3.73 | 0.62 |
| 5.50 | −0.97 | −2.17 |
| 5.60 | −3.67 | −3.57 |
| 5.70 | −4.21 | −3.99 |
| 5.80 | −3.77 | −3.91 |
| 5.90 | −1.26 | −2.14 |
| 6.00 | 3.48 | 1.41 |
| 6.10 | 4.82 | 2.79 |
| 6.20 | 3.02 | 3.40 |
| 6.30 | 1.17 | 4.14 |
| 6.40 | −0.41 | 2.75 |
| 6.50 | −1.57 | 0.40 |
| 6.60 | −2.79 | −2.03 |
| 6.70 | −1.49 | −2.19 |
| 6.80 | 0.15 | −1.15 |
| 6.90 | −0.66 | −0.78 |
| 7.00 | −2.45 | −1.42 |
| 7.10 | −3.55 | −2.77 |
| 7.20 | −3.44 | −3.48 |
| 7.30 | −1.14 | −2.01 |
| 7.40 | 2.22 | 0.81 |
| 7.50 | 1.69 | 1.23 |
| 7.60 | −0.64 | 0.87 |
| 7.70 | −1.11 | 1.36 |
| 7.80 | 0.91 | 2.00 |
| 7.90 | 6.69 | 4.47 |
| 8.00 | 8.72 | 4.41 |

#### Kinetic energies and isotopes

An atom's kinetic energy K is half of its share of every mode's energy, and its mean force constant is its mass times its mean square angular frequency. K exceeds the classical 3kT/2 by an amount that, when hot, goes as the force constant over the mass, so among one element's sites the stiffest draws the heavy isotopes most. Modes too soft to count elsewhere are given their classical energy here. For a nominal isotope one unit heavier than the element's mean mass m, whether or not it has one, ln β = (K/kT − 3/2)/(m + 1), to first order in the mass. For the first site below at 300 K that is (56.397/25.852 − 1.5)/(16.00 + 1) = 40.09×10⁻³. Between two phases at equilibrium the difference of their 1000 ln β is the vibrational part of the fractionation, per thousand. In the heaviest elements the nucleus's size matters more.

| Element | Atoms | Nearest neighbour (Å) | K at 20 K (meV) | K at 300 K | K at 600 K | Force constant (N/m) | 1000 ln β at 300 K | At 600 K |
| --- | --- | --- | --- | --- | --- | --- | --- | --- |
| O | 2 | 1.841 | 45.878 | 56.397 | 87.099 | 249 | 40.09 | 10.86 |
| O | 2 | 2.129 | 35.329 | 49.443 | 83.161 | 145 | 24.27 | 6.38 |
| O | 2 | 1.833 | 46.523 | 56.903 | 87.398 | 258 | 41.24 | 11.20 |
| Fe | 2 | 1.914 | 22.283 | 43.858 | 80.201 | 238 | 3.46 | 0.90 |
| Ni | 2 | 1.986 | 20.847 | 43.052 | 79.760 | 207 | 2.77 | 0.71 |
| Cu | 2 | 1.833 | 15.384 | 42.002 | 79.272 | 177 | 1.93 | 0.51 |

### Ordering F2-48

The phonons are the learned potential's, from a supercell of 3600 atoms and a mesh of 8×8×6 wave vectors. Distances are those of its static structure, with no thermal expansion.

#### Near contacts

Each row is a set of contacts that symmetry makes equal, in the first shell of its two elements. Two elements are listed if their shortest distance is within 1.25 times the larger of their nearest-neighbour distances. A shell ends at the widest gap in their distances that begins within 1.35 times the shortest. σ² is in Å². The last column is the share of the two atoms' separate motion at 300 K that their moving together removes.

| Pair | Length (Å) | In the primitive cell | σ² at 20 K | σ² at 100 K | σ² at 200 K | σ² at 300 K | σ² at 450 K | σ² at 600 K | Correlation |
| --- | --- | --- | --- | --- | --- | --- | --- | --- | --- |
| Fe–O | 1.897 | 1 | 0.0025 | 0.0025 | 0.0027 | 0.0031 | 0.0038 | 0.0047 | 72% |
| Fe–O | 1.899 | 1 | 0.0025 | 0.0025 | 0.0027 | 0.0031 | 0.0039 | 0.0048 | 75% |
| Fe–O | 1.900 | 1 | 0.0025 | 0.0025 | 0.0027 | 0.0031 | 0.0038 | 0.0047 | 72% |
| Fe–O | 1.901 | 1 | 0.0025 | 0.0025 | 0.0027 | 0.0031 | 0.0039 | 0.0047 | 72% |
| Fe–O | 1.903 | 1 | 0.0025 | 0.0026 | 0.0027 | 0.0031 | 0.0039 | 0.0048 | 71% |
| Fe–O | 1.904 | 1 | 0.0025 | 0.0026 | 0.0027 | 0.0031 | 0.0039 | 0.0049 | 73% |
| Fe–O | 1.906 | 1 | 0.0025 | 0.0026 | 0.0028 | 0.0031 | 0.0039 | 0.0049 | 71% |
| Fe–O | 1.931 | 1 | 0.0027 | 0.0027 | 0.0030 | 0.0035 | 0.0044 | 0.0055 | 67% |
| Fe–O | 1.935 | 1 | 0.0027 | 0.0028 | 0.0031 | 0.0036 | 0.0046 | 0.0057 | 68% |
| Fe–O | 1.938 | 1 | 0.0027 | 0.0028 | 0.0031 | 0.0036 | 0.0046 | 0.0057 | 67% |
| Fe–O | 1.938 | 1 | 0.0027 | 0.0028 | 0.0030 | 0.0035 | 0.0045 | 0.0056 | 65% |
| Fe–O | 1.943 | 1 | 0.0028 | 0.0028 | 0.0031 | 0.0037 | 0.0047 | 0.0059 | 67% |
| Fe–O | 1.945 | 1 | 0.0028 | 0.0029 | 0.0032 | 0.0037 | 0.0048 | 0.0060 | 67% |
| Fe–O | 1.947 | 1 | 0.0028 | 0.0029 | 0.0032 | 0.0037 | 0.0048 | 0.0060 | 68% |
| Fe–O | 1.948 | 1 | 0.0028 | 0.0028 | 0.0031 | 0.0036 | 0.0047 | 0.0059 | 65% |
| Fe–O | 1.954 | 1 | 0.0028 | 0.0029 | 0.0032 | 0.0037 | 0.0048 | 0.0060 | 66% |
| Fe–O | 1.956 | 1 | 0.0028 | 0.0029 | 0.0032 | 0.0038 | 0.0048 | 0.0061 | 64% |
| Fe–O | 1.962 | 1 | 0.0029 | 0.0029 | 0.0032 | 0.0038 | 0.0049 | 0.0062 | 63% |
| Fe–O | 1.963 | 1 | 0.0029 | 0.0029 | 0.0032 | 0.0038 | 0.0049 | 0.0061 | 64% |
| Fe–O | 1.967 | 1 | 0.0029 | 0.0030 | 0.0033 | 0.0039 | 0.0051 | 0.0063 | 63% |
| Fe–O | 1.971 | 1 | 0.0029 | 0.0030 | 0.0033 | 0.0040 | 0.0052 | 0.0065 | 62% |
| Fe–O | 1.973 | 1 | 0.0029 | 0.0030 | 0.0033 | 0.0039 | 0.0051 | 0.0064 | 61% |
| Fe–O | 1.981 | 1 | 0.0030 | 0.0031 | 0.0035 | 0.0042 | 0.0055 | 0.0070 | 62% |
| Fe–O | 1.998 | 1 | 0.0031 | 0.0032 | 0.0036 | 0.0043 | 0.0057 | 0.0072 | 59% |
| Fe–O | 2.067 | 1 | 0.0037 | 0.0039 | 0.0048 | 0.0060 | 0.0082 | 0.0105 | 42% |
| Fe–O | 2.079 | 1 | 0.0039 | 0.0041 | 0.0050 | 0.0064 | 0.0087 | 0.0112 | 40% |
| Fe–O | 2.081 | 1 | 0.0039 | 0.0041 | 0.0050 | 0.0064 | 0.0088 | 0.0113 | 40% |
| Fe–O | 2.085 | 1 | 0.0039 | 0.0041 | 0.0051 | 0.0065 | 0.0089 | 0.0114 | 39% |
| Fe–O | 2.086 | 1 | 0.0039 | 0.0041 | 0.0051 | 0.0065 | 0.0089 | 0.0115 | 39% |
| Fe–O | 2.088 | 1 | 0.0039 | 0.0041 | 0.0051 | 0.0066 | 0.0090 | 0.0116 | 39% |
| Fe–O | 2.090 | 1 | 0.0039 | 0.0041 | 0.0051 | 0.0065 | 0.0089 | 0.0115 | 39% |
| Fe–O | 2.096 | 1 | 0.0040 | 0.0043 | 0.0054 | 0.0069 | 0.0095 | 0.0123 | 37% |
| Fe–O | 2.103 | 1 | 0.0040 | 0.0043 | 0.0054 | 0.0070 | 0.0096 | 0.0125 | 34% |
| Fe–O | 2.143 | 1 | 0.0043 | 0.0047 | 0.0062 | 0.0081 | 0.0113 | 0.0147 | 25% |
| Fe–O | 2.144 | 1 | 0.0043 | 0.0047 | 0.0062 | 0.0081 | 0.0113 | 0.0146 | 26% |
| Fe–O | 2.148 | 1 | 0.0046 | 0.0051 | 0.0067 | 0.0089 | 0.0126 | 0.0164 | 23% |
| Fe–O | 2.149 | 1 | 0.0044 | 0.0048 | 0.0063 | 0.0083 | 0.0116 | 0.0151 | 26% |
| Fe–O | 2.161 | 1 | 0.0045 | 0.0049 | 0.0065 | 0.0085 | 0.0120 | 0.0156 | 24% |
| Fe–O | 2.162 | 1 | 0.0045 | 0.0049 | 0.0065 | 0.0086 | 0.0120 | 0.0156 | 24% |
| Fe–O | 2.164 | 1 | 0.0048 | 0.0054 | 0.0073 | 0.0098 | 0.0138 | 0.0180 | 20% |
| Fe–O | 2.166 | 1 | 0.0049 | 0.0054 | 0.0073 | 0.0097 | 0.0137 | 0.0179 | 21% |
| Fe–O | 2.169 | 1 | 0.0045 | 0.0050 | 0.0067 | 0.0088 | 0.0124 | 0.0161 | 22% |
| Fe–O | 2.172 | 1 | 0.0048 | 0.0054 | 0.0073 | 0.0098 | 0.0138 | 0.0180 | 19% |
| Fe–O | 2.174 | 1 | 0.0048 | 0.0054 | 0.0074 | 0.0099 | 0.0139 | 0.0182 | 17% |
| Fe–O | 2.176 | 1 | 0.0046 | 0.0051 | 0.0068 | 0.0090 | 0.0126 | 0.0164 | 21% |
| Fe–O | 2.196 | 1 | 0.0050 | 0.0057 | 0.0078 | 0.0105 | 0.0150 | 0.0195 | 14% |
| Fe–O | 2.226 | 1 | 0.0051 | 0.0058 | 0.0081 | 0.0110 | 0.0156 | 0.0204 | 12% |
| Fe–O | 2.290 | 1 | 0.0056 | 0.0067 | 0.0097 | 0.0134 | 0.0192 | 0.0252 | 1% |
| Ni–O | 1.957 | 1 | 0.0027 | 0.0028 | 0.0030 | 0.0035 | 0.0045 | 0.0056 | 66% |
| Ni–O | 1.959 | 1 | 0.0027 | 0.0028 | 0.0030 | 0.0035 | 0.0045 | 0.0056 | 67% |
| Ni–O | 1.963 | 1 | 0.0028 | 0.0028 | 0.0031 | 0.0036 | 0.0046 | 0.0058 | 68% |
| Ni–O | 1.981 | 1 | 0.0029 | 0.0030 | 0.0033 | 0.0039 | 0.0050 | 0.0063 | 64% |
| Ni–O | 1.982 | 1 | 0.0029 | 0.0030 | 0.0033 | 0.0039 | 0.0051 | 0.0064 | 64% |
| Ni–O | 1.984 | 1 | 0.0029 | 0.0030 | 0.0033 | 0.0039 | 0.0051 | 0.0064 | 64% |
| Ni–O | 1.986 | 1 | 0.0029 | 0.0030 | 0.0033 | 0.0039 | 0.0051 | 0.0064 | 62% |
| Ni–O | 1.986 | 1 | 0.0029 | 0.0030 | 0.0033 | 0.0039 | 0.0051 | 0.0064 | 62% |
| Ni–O | 1.988 | 1 | 0.0030 | 0.0030 | 0.0034 | 0.0040 | 0.0052 | 0.0065 | 63% |
| Ni–O | 1.988 | 1 | 0.0030 | 0.0030 | 0.0034 | 0.0040 | 0.0052 | 0.0065 | 63% |
| Ni–O | 1.988 | 1 | 0.0030 | 0.0030 | 0.0034 | 0.0040 | 0.0052 | 0.0066 | 64% |
| Ni–O | 1.991 | 1 | 0.0030 | 0.0030 | 0.0034 | 0.0040 | 0.0053 | 0.0066 | 63% |
| Ni–O | 1.992 | 1 | 0.0030 | 0.0030 | 0.0034 | 0.0040 | 0.0053 | 0.0066 | 62% |
| Ni–O | 1.993 | 1 | 0.0030 | 0.0031 | 0.0034 | 0.0041 | 0.0053 | 0.0067 | 63% |
| Ni–O | 1.993 | 1 | 0.0030 | 0.0030 | 0.0034 | 0.0040 | 0.0053 | 0.0066 | 62% |
| Ni–O | 1.997 | 1 | 0.0030 | 0.0031 | 0.0035 | 0.0042 | 0.0055 | 0.0069 | 64% |
| Ni–O | 2.001 | 1 | 0.0031 | 0.0031 | 0.0035 | 0.0042 | 0.0055 | 0.0069 | 61% |
| Ni–O | 2.011 | 1 | 0.0031 | 0.0032 | 0.0036 | 0.0044 | 0.0057 | 0.0073 | 60% |
| Ni–O | 2.011 | 1 | 0.0031 | 0.0032 | 0.0036 | 0.0043 | 0.0057 | 0.0072 | 59% |
| Ni–O | 2.013 | 1 | 0.0031 | 0.0032 | 0.0036 | 0.0043 | 0.0057 | 0.0072 | 58% |
| Ni–O | 2.017 | 1 | 0.0032 | 0.0033 | 0.0037 | 0.0045 | 0.0059 | 0.0075 | 60% |
| Ni–O | 2.018 | 1 | 0.0032 | 0.0032 | 0.0037 | 0.0045 | 0.0059 | 0.0075 | 60% |
| Ni–O | 2.022 | 1 | 0.0032 | 0.0033 | 0.0037 | 0.0045 | 0.0060 | 0.0076 | 58% |
| Ni–O | 2.025 | 1 | 0.0032 | 0.0033 | 0.0038 | 0.0046 | 0.0061 | 0.0078 | 58% |
| Ni–O | 2.110 | 1 | 0.0038 | 0.0040 | 0.0049 | 0.0062 | 0.0085 | 0.0109 | 40% |
| Ni–O | 2.119 | 1 | 0.0039 | 0.0041 | 0.0050 | 0.0063 | 0.0087 | 0.0112 | 39% |
| Ni–O | 2.123 | 1 | 0.0039 | 0.0041 | 0.0050 | 0.0064 | 0.0087 | 0.0113 | 38% |
| Ni–O | 2.133 | 1 | 0.0040 | 0.0042 | 0.0052 | 0.0067 | 0.0092 | 0.0118 | 36% |
| Ni–O | 2.140 | 1 | 0.0040 | 0.0042 | 0.0052 | 0.0067 | 0.0093 | 0.0119 | 35% |
| Ni–O | 2.142 | 1 | 0.0040 | 0.0042 | 0.0053 | 0.0068 | 0.0093 | 0.0120 | 34% |
| Ni–O | 2.146 | 1 | 0.0040 | 0.0043 | 0.0053 | 0.0069 | 0.0095 | 0.0122 | 34% |
| Ni–O | 2.150 | 1 | 0.0041 | 0.0044 | 0.0055 | 0.0071 | 0.0098 | 0.0127 | 33% |
| Ni–O | 2.157 | 1 | 0.0041 | 0.0044 | 0.0056 | 0.0072 | 0.0100 | 0.0129 | 30% |
| Ni–O | 2.164 | 1 | 0.0042 | 0.0045 | 0.0057 | 0.0075 | 0.0103 | 0.0134 | 31% |
| Ni–O | 2.171 | 1 | 0.0041 | 0.0044 | 0.0057 | 0.0073 | 0.0102 | 0.0132 | 31% |
| Ni–O | 2.172 | 1 | 0.0043 | 0.0046 | 0.0059 | 0.0077 | 0.0107 | 0.0138 | 30% |
| Ni–O | 2.175 | 1 | 0.0043 | 0.0046 | 0.0059 | 0.0077 | 0.0108 | 0.0140 | 30% |
| Ni–O | 2.178 | 1 | 0.0042 | 0.0046 | 0.0059 | 0.0076 | 0.0106 | 0.0138 | 29% |
| Ni–O | 2.186 | 1 | 0.0043 | 0.0047 | 0.0061 | 0.0080 | 0.0112 | 0.0146 | 26% |
| Ni–O | 2.188 | 1 | 0.0043 | 0.0047 | 0.0061 | 0.0080 | 0.0112 | 0.0145 | 26% |
| Ni–O | 2.189 | 1 | 0.0043 | 0.0047 | 0.0061 | 0.0079 | 0.0111 | 0.0144 | 26% |
| Ni–O | 2.190 | 1 | 0.0044 | 0.0047 | 0.0061 | 0.0081 | 0.0113 | 0.0146 | 28% |
| Ni–O | 2.194 | 1 | 0.0043 | 0.0046 | 0.0060 | 0.0079 | 0.0110 | 0.0143 | 26% |
| Ni–O | 2.195 | 1 | 0.0044 | 0.0048 | 0.0062 | 0.0081 | 0.0114 | 0.0148 | 27% |
| Ni–O | 2.199 | 1 | 0.0044 | 0.0048 | 0.0063 | 0.0082 | 0.0115 | 0.0150 | 25% |
| Ni–O | 2.208 | 1 | 0.0043 | 0.0048 | 0.0063 | 0.0083 | 0.0116 | 0.0150 | 24% |
| Ni–O | 2.228 | 1 | 0.0045 | 0.0050 | 0.0066 | 0.0088 | 0.0124 | 0.0161 | 22% |
| Ni–O | 2.243 | 1 | 0.0046 | 0.0051 | 0.0070 | 0.0093 | 0.0131 | 0.0170 | 18% |
| Cu–O | 1.819 | 1 | 0.0021 | 0.0021 | 0.0022 | 0.0024 | 0.0029 | 0.0035 | 72% |
| Cu–O | 1.829 | 1 | 0.0022 | 0.0022 | 0.0023 | 0.0025 | 0.0031 | 0.0038 | 71% |
| Cu–O | 1.830 | 1 | 0.0022 | 0.0022 | 0.0023 | 0.0026 | 0.0031 | 0.0038 | 72% |
| Cu–O | 1.831 | 1 | 0.0022 | 0.0022 | 0.0023 | 0.0026 | 0.0031 | 0.0038 | 71% |
| Cu–O | 1.832 | 1 | 0.0022 | 0.0022 | 0.0023 | 0.0026 | 0.0031 | 0.0038 | 72% |
| Cu–O | 1.833 | 1 | 0.0022 | 0.0022 | 0.0023 | 0.0026 | 0.0031 | 0.0038 | 71% |
| Cu–O | 1.833 | 1 | 0.0022 | 0.0022 | 0.0023 | 0.0026 | 0.0032 | 0.0038 | 71% |
| Cu–O | 1.834 | 1 | 0.0022 | 0.0022 | 0.0023 | 0.0026 | 0.0032 | 0.0039 | 71% |
| Cu–O | 1.839 | 1 | 0.0022 | 0.0022 | 0.0024 | 0.0026 | 0.0032 | 0.0040 | 70% |
| Cu–O | 1.840 | 1 | 0.0022 | 0.0022 | 0.0024 | 0.0027 | 0.0033 | 0.0040 | 69% |
| Cu–O | 1.840 | 1 | 0.0022 | 0.0022 | 0.0024 | 0.0027 | 0.0033 | 0.0040 | 70% |
| Cu–O | 1.842 | 1 | 0.0022 | 0.0022 | 0.0024 | 0.0027 | 0.0033 | 0.0040 | 69% |
| Cu–O | 1.843 | 1 | 0.0022 | 0.0023 | 0.0024 | 0.0027 | 0.0033 | 0.0040 | 70% |
| Cu–O | 1.843 | 1 | 0.0022 | 0.0023 | 0.0024 | 0.0027 | 0.0033 | 0.0040 | 69% |
| Cu–O | 1.844 | 1 | 0.0022 | 0.0023 | 0.0024 | 0.0027 | 0.0033 | 0.0040 | 69% |
| Cu–O | 1.856 | 1 | 0.0023 | 0.0023 | 0.0025 | 0.0028 | 0.0035 | 0.0043 | 68% |

Where a shell is narrow, a measurement sees its thermal σ² and the static variance of its lengths added together. By kind, and split at any gap of over 0.2 Å, these are:

| Pair | Contacts in the primitive cell | Mean length (Å) | Static variance (Å²) | Thermal σ² at 20 K (Å²) | At 300 K | Range of lengths (Å) | Range of σ² at 300 K |
| --- | --- | --- | --- | --- | --- | --- | --- |
| Fe–O | 48 | 2.041 | 0.0120 | 0.0036 | 0.0060 | 1.897 to 2.290 | 0.0031 to 0.0134 |
| Ni–O | 48 | 2.082 | 0.0086 | 0.0036 | 0.0058 | 1.957 to 2.243 | 0.0035 to 0.0093 |
| Cu–O | 16 | 1.837 | 0.0001 | 0.0022 | 0.0026 | 1.819 to 1.856 | 0.0024 to 0.0028 |

#### Pair distribution

Every pair within 13.5 Å adds a Gaussian of variance σ² at its distance. With ρᵢⱼ(r) the pairs of two elements per Å and per atom, each counted from both of its atoms, ρ the atoms per Å³ and w an element's weight, G(r) = Σ wᵢ·wⱼ·ρᵢⱼ(r)/(⟨w⟩²·r) − 4πr·ρ. Here ρ = 1/10.518. For X-rays w is taken as the atomic number, and for neutrons it is the natural element's scattering length in pymatgen's table. At 300 K, in 1/Å²:

| r (Å) | X-rays | neutrons |
| --- | --- | --- |
| 1.20 | −1.43 | −1.43 |
| 1.30 | −1.55 | −1.55 |
| 1.40 | −1.67 | −1.67 |
| 1.50 | −1.79 | −1.79 |
| 1.60 | −1.91 | −1.91 |
| 1.70 | −1.96 | −1.96 |
| 1.80 | −0.27 | 0.01 |
| 1.90 | 1.35 | 2.80 |
| 2.00 | 1.79 | 3.91 |
| 2.10 | 0.44 | 1.94 |
| 2.20 | −0.42 | 0.71 |
| 2.30 | −1.94 | −1.52 |
| 2.40 | −2.73 | −2.66 |
| 2.50 | −2.96 | −2.95 |
| 2.60 | −2.96 | −2.92 |
| 2.70 | −2.48 | −2.03 |
| 2.80 | −0.99 | −0.19 |
| 2.90 | 3.64 | 3.18 |
| 3.00 | 8.79 | 6.81 |
| 3.10 | 6.11 | 3.85 |
| 3.20 | 4.57 | 1.46 |
| 3.30 | 3.47 | 0.67 |
| 3.40 | 0.59 | 0.08 |
| 3.50 | 0.60 | 1.67 |
| 3.60 | 0.67 | 2.40 |
| 3.70 | −1.22 | 0.21 |
| 3.80 | −3.38 | −2.82 |
| 3.90 | −4.38 | −4.15 |
| 4.00 | −4.51 | −4.06 |
| 4.10 | −4.20 | −3.62 |
| 4.20 | −2.75 | −2.83 |
| 4.30 | −0.14 | −1.29 |
| 4.40 | 1.28 | −0.26 |
| 4.50 | 0.90 | 0.55 |
| 4.60 | 1.29 | 3.56 |
| 4.70 | 0.95 | 4.69 |
| 4.80 | −1.44 | 1.33 |
| 4.90 | −3.09 | −1.53 |
| 5.00 | −3.08 | −2.08 |
| 5.10 | 0.38 | 0.29 |
| 5.20 | 6.54 | 4.20 |
| 5.30 | 8.05 | 4.15 |
| 5.40 | 4.11 | 0.92 |
| 5.50 | −0.88 | −2.10 |
| 5.60 | −3.73 | −3.63 |
| 5.70 | −4.11 | −3.86 |
| 5.80 | −3.46 | −3.59 |
| 5.90 | −1.48 | −2.33 |
| 6.00 | 2.81 | 0.83 |
| 6.10 | 4.92 | 2.87 |
| 6.20 | 3.35 | 3.62 |
| 6.30 | 1.25 | 4.12 |
| 6.40 | −0.39 | 2.75 |
| 6.50 | −1.58 | 0.42 |
| 6.60 | −2.73 | −1.98 |
| 6.70 | −1.54 | −2.23 |
| 6.80 | 0.06 | −1.15 |
| 6.90 | −0.61 | −0.74 |
| 7.00 | −2.45 | −1.50 |
| 7.10 | −3.51 | −2.76 |
| 7.20 | −3.33 | −3.34 |
| 7.30 | −1.30 | −2.11 |
| 7.40 | 2.12 | 0.83 |
| 7.50 | 1.90 | 1.44 |
| 7.60 | −0.69 | 0.65 |
| 7.70 | −1.22 | 1.11 |
| 7.80 | 0.95 | 2.13 |
| 7.90 | 6.39 | 4.39 |
| 8.00 | 8.60 | 4.38 |

#### Kinetic energies and isotopes

An atom's kinetic energy K is half of its share of every mode's energy, and its mean force constant is its mass times its mean square angular frequency. K exceeds the classical 3kT/2 by an amount that, when hot, goes as the force constant over the mass, so among one element's sites the stiffest draws the heavy isotopes most. Modes too soft to count elsewhere are given their classical energy here. For a nominal isotope one unit heavier than the element's mean mass m, whether or not it has one, ln β = (K/kT − 3/2)/(m + 1), to first order in the mass. For the first site below at 300 K that is (56.395/25.852 − 1.5)/(16.00 + 1) = 40.09×10⁻³. Between two phases at equilibrium the difference of their 1000 ln β is the vibrational part of the fractionation, per thousand. In the heaviest elements the nucleus's size matters more.

| Element | Atoms | Nearest neighbour (Å) | K at 20 K (meV) | K at 300 K | K at 600 K | Force constant (N/m) | 1000 ln β at 300 K | At 600 K |
| --- | --- | --- | --- | --- | --- | --- | --- | --- |
| O | 1 | 1.843 | 45.886 | 56.395 | 87.096 | 249 | 40.09 | 10.85 |
| O | 1 | 1.830 | 46.566 | 56.980 | 87.449 | 259 | 41.42 | 11.26 |
| O | 1 | 2.085 | 35.562 | 49.589 | 83.241 | 147 | 24.60 | 6.47 |
| O | 1 | 2.143 | 33.825 | 48.763 | 82.802 | 135 | 22.72 | 5.97 |
| O | 1 | 1.856 | 45.194 | 55.820 | 86.752 | 240 | 38.78 | 10.46 |
| O | 1 | 1.839 | 45.720 | 56.302 | 87.047 | 248 | 39.88 | 10.80 |
| O | 1 | 1.844 | 45.768 | 56.303 | 87.040 | 248 | 39.88 | 10.79 |
| O | 1 | 1.834 | 46.254 | 56.739 | 87.307 | 255 | 40.87 | 11.09 |
| O | 1 | 2.081 | 36.044 | 49.829 | 83.369 | 150 | 25.15 | 6.61 |
| O | 1 | 2.067 | 36.469 | 50.033 | 83.476 | 153 | 25.61 | 6.74 |
| O | 1 | 1.829 | 46.419 | 56.904 | 87.411 | 258 | 41.25 | 11.21 |
| O | 1 | 1.832 | 46.611 | 57.040 | 87.490 | 260 | 41.56 | 11.30 |
| O | 1 | 1.819 | 47.226 | 57.437 | 87.713 | 266 | 42.46 | 11.56 |
| O | 1 | 1.840 | 45.731 | 56.293 | 87.039 | 248 | 39.86 | 10.79 |
| O | 1 | 2.079 | 35.541 | 49.594 | 83.245 | 147 | 24.61 | 6.47 |
| O | 1 | 2.086 | 36.174 | 49.896 | 83.405 | 151 | 25.30 | 6.65 |
| O | 1 | 1.831 | 46.559 | 56.974 | 87.447 | 259 | 41.41 | 11.25 |
| O | 1 | 1.840 | 45.854 | 56.433 | 87.128 | 250 | 40.17 | 10.89 |
| O | 1 | 1.833 | 46.683 | 57.048 | 87.486 | 260 | 41.57 | 11.30 |
| O | 1 | 1.833 | 46.540 | 56.962 | 87.440 | 259 | 41.38 | 11.25 |
| O | 1 | 2.148 | 34.291 | 48.925 | 82.884 | 138 | 23.09 | 6.06 |
| O | 1 | 2.144 | 34.497 | 49.040 | 82.946 | 139 | 23.35 | 6.13 |
| O | 1 | 1.842 | 45.679 | 56.267 | 87.025 | 247 | 39.80 | 10.77 |
| O | 1 | 1.843 | 45.584 | 56.197 | 86.984 | 246 | 39.64 | 10.73 |
| Fe | 1 | 1.931 | 22.424 | 43.897 | 80.219 | 239 | 3.48 | 0.91 |
| Fe | 1 | 1.904 | 22.218 | 43.904 | 80.232 | 241 | 3.49 | 0.91 |
| Fe | 1 | 1.903 | 22.195 | 43.844 | 80.195 | 237 | 3.45 | 0.90 |
| Fe | 1 | 1.899 | 22.261 | 43.878 | 80.213 | 239 | 3.47 | 0.90 |
| Fe | 1 | 1.901 | 22.320 | 43.886 | 80.217 | 239 | 3.48 | 0.91 |
| Fe | 1 | 1.935 | 22.085 | 43.793 | 80.166 | 234 | 3.41 | 0.89 |
| Fe | 1 | 1.900 | 22.196 | 43.865 | 80.208 | 238 | 3.46 | 0.90 |
| Fe | 1 | 1.897 | 22.166 | 43.820 | 80.182 | 236 | 3.43 | 0.89 |
| Ni | 1 | 1.957 | 20.816 | 43.080 | 79.778 | 209 | 2.79 | 0.72 |
| Ni | 1 | 1.986 | 20.937 | 43.102 | 79.786 | 210 | 2.80 | 0.72 |
| Ni | 1 | 1.984 | 21.055 | 43.125 | 79.798 | 211 | 2.82 | 0.73 |
| Ni | 1 | 1.981 | 20.741 | 43.027 | 79.748 | 206 | 2.75 | 0.71 |
| Ni | 1 | 1.963 | 20.849 | 43.075 | 79.774 | 209 | 2.78 | 0.72 |
| Ni | 1 | 1.988 | 20.640 | 42.986 | 79.726 | 204 | 2.73 | 0.70 |
| Ni | 1 | 1.986 | 20.854 | 43.051 | 79.759 | 207 | 2.77 | 0.71 |
| Ni | 1 | 1.959 | 20.906 | 43.075 | 79.773 | 209 | 2.78 | 0.72 |
| Cu | 1 | 1.819 | 15.597 | 42.051 | 79.299 | 180 | 1.96 | 0.52 |
| Cu | 1 | 1.839 | 15.134 | 41.928 | 79.231 | 173 | 1.89 | 0.50 |
| Cu | 1 | 1.829 | 15.603 | 42.100 | 79.328 | 183 | 1.99 | 0.53 |
| Cu | 1 | 1.832 | 15.543 | 42.073 | 79.312 | 181 | 1.97 | 0.53 |
| Cu | 1 | 1.831 | 15.330 | 41.985 | 79.262 | 176 | 1.92 | 0.51 |
| Cu | 1 | 1.830 | 15.315 | 42.005 | 79.275 | 177 | 1.93 | 0.51 |
| Cu | 1 | 1.842 | 15.057 | 41.886 | 79.207 | 170 | 1.86 | 0.49 |
| Cu | 1 | 1.834 | 15.266 | 41.963 | 79.250 | 175 | 1.91 | 0.51 |

### Limits

The motion is harmonic, so the peaks are symmetric. These values have no error bar of their own. The potential has no spins, so magnetic order, its heat capacity and its coupling to the lattice are left out. No separate long-range electric term is added to the phonons, so the splitting of longitudinal from transverse optical modes is missing at Γ and rough near it.

## Carrier masses

The bands are VASP's, in r²SCAN, with a Hubbard U where the polymorph has one.

### Carrier masses of FeCuNiO3 (F2)

The values are means over the orderings F2-1 (23%) and F2-9 (63%), by the shares that they stand for at 300 K. The other 15% of the polymorph is left out, and may differ. Each is treated as a perfect crystal, so the scattering by disorder among them is left out.

### Ordering F2-1

#### The bands

The cell, in Å, is the one relaxed in r²SCAN+rVV10, with 12 atoms. Tensors below are in its Cartesian frame, directions in square brackets are the nearest short multiples of its vectors, within 8°, and k-points are fractions of its reciprocal vectors.

```
    0.0000    -3.0065     0.0000
   -5.1546     0.0000     0.0019
    1.7191     0.0000    -8.1243
```

The density was found in r²SCAN+U without spin–orbit coupling, in VASP, with plane waves to 500 eV on an 8×5×3 mesh. rVV10, which serves the forces, is left out. U − J is 2.8 eV on Fe d, as fixed by matching HSE06's moment in this compound; 2.4 eV on Ni d, as fixed by matching HSE06's moment in this compound. The moments were started opposed, as in the lowest of the calculated orders that fit this cell, and the cell ended with 6.0 μB. That state is kept at every temperature. That parts the two spins' edges by 31 meV for holes and over 1.2 eV for electrons. Once heat disorders the moments both spins would count alike, which can double a band's effective density of states and add up to (k/e) ln 2 to the size of its Seebeck coefficient.

VASP printed these iterations, with the energy, its change and the residuals:

```
       N       E                     dE             d eps       ncg     rms          rms(c)
DAV:   1     0.311491719222E+04    0.31149E+04   -0.56901E+04 19960   0.389E+03
DAV:   2     0.565362905471E+03   -0.25496E+04   -0.23558E+04 20712   0.138E+03
DAV:   3    -0.715168332974E+02   -0.63688E+03   -0.59236E+03 25400   0.851E+02
DAV:   4    -0.167215134886E+03   -0.95698E+02   -0.88373E+02 25080   0.387E+02
DAV:   5    -0.183526416015E+03   -0.16311E+02   -0.15487E+02 25504   0.194E+02
DAV:   6    -0.186490267790E+03   -0.29639E+01   -0.28772E+01 25512   0.780E+01    0.482E+01
DAV:   7    -0.129478806483E+03    0.57011E+02   -0.13179E+02 22432   0.375E+02    0.469E+01
DAV:   8    -0.123653967707E+03    0.58248E+01   -0.40629E+01 23144   0.241E+02    0.263E+01
DAV:   9    -0.123962533139E+03   -0.30857E+00   -0.13008E+01 25504   0.839E+01    0.160E+01
DAV:  10    -0.124685973118E+03   -0.72344E+00   -0.49602E+00 25512   0.524E+01    0.114E+01
DAV:  11    -0.125036245403E+03   -0.35027E+00   -0.17940E+00 22016   0.552E+01    0.711E+00
DAV:  12    -0.125221456633E+03   -0.18521E+00   -0.84661E-01 24672   0.318E+01    0.233E+00
DAV:  13    -0.125263673829E+03   -0.42217E-01   -0.40411E-01 22320   0.211E+01    0.145E+00
DAV:  14    -0.125273581930E+03   -0.99081E-02   -0.77890E-02 25248   0.450E+00    0.879E-01
DAV:  15    -0.125273732605E+03   -0.15068E-03   -0.15271E-02 25296   0.287E+00    0.684E-01
DAV:  16    -0.125274821828E+03   -0.10892E-02   -0.57567E-03 22560   0.240E+00    0.342E-01
DAV:  17    -0.125274416369E+03    0.40546E-03   -0.28470E-03 23632   0.162E+00    0.124E-01
DAV:  18    -0.125274366172E+03    0.50197E-04   -0.83980E-04 19896   0.748E-01    0.528E-02
DAV:  19    -0.125274366713E+03   -0.54140E-06   -0.15722E-04 14160   0.227E-01    0.269E-02
DAV:  20    -0.125274355327E+03    0.11386E-04   -0.39548E-05  9384   0.167E-01    0.150E-02
DAV:  21    -0.125274343185E+03    0.12142E-04   -0.20153E-05  8456   0.134E-01    0.889E-03
DAV:  22    -0.125274334499E+03    0.86860E-05   -0.17190E-05  8320   0.136E-01    0.582E-03
DAV:  23    -0.125274334528E+03   -0.28624E-07   -0.12729E-05  8320   0.949E-02
   1 F= -.12527433E+03 E0= -.12527433E+03  d E =-.954748E-23  mag=     6.0000
```

Transport needs the bands' slopes within a few kT of each edge, which a uniform mesh smooths over where a valley is narrow. So the levels were found on a 14×8×6 mesh, and its spacing was then halved, up to three times, wherever a band bends sharply near an edge. That gave 708 distinct k-points, 208 of them on the uniform mesh. 13 valence and 7 conduction levels come within 1.2 eV of the edges, and BoltzTraP2 fitted each by a Fourier series that reaches 180 Å in real space. The density, the levels and the fit took 3262 s on 16 CPUs (AMD EPYC).

These are the levels in eV that VASP returned at the 160 k-points that come nearest to either edge, with the nearest first. V1 is the highest valence level and C1 the lowest conduction level.

| k | V3 | V2 | V1 | C1 | C2 | C3 |
| --- | --- | --- | --- | --- | --- | --- |
| (0, 0, 0.5) | 5.1022 | 5.7833 | 5.8513 | 6.6978 | 7.0156 | 7.3847 |
| (0.036, 0, 0.5) | 5.1041 | 5.7843 | 5.8511 | 6.7135 | 7.0356 | 7.3240 |
| (0.071, 0, 0.5) | 5.1068 | 5.7868 | 5.8506 | 6.7579 | 7.0885 | 7.2666 |
| (0.107, 0, 0.5) | 5.1125 | 5.7905 | 5.8498 | 6.8245 | 7.1566 | 7.2209 |
| (0.143, 0, 0.5) | 5.1257 | 5.7953 | 5.8487 | 6.9039 | 7.1818 | 7.2311 |
| (0, 0.25, 0.167) | 5.1198 | 5.1528 | 5.1679 | 6.6812 | 6.9866 | 7.3530 |
| (0, 0, 0.417) | 5.1159 | 5.7813 | 5.8478 | 6.7015 | 7.0105 | 7.3769 |
| (0.036, 0, 0.417) | 5.1263 | 5.7824 | 5.8476 | 6.7173 | 7.0299 | 7.3233 |
| (0.179, 0, 0.5) | 5.1277 | 5.8019 | 5.8473 | 6.9827 | 7.1663 | 7.2584 |
| (0.071, 0, 0.417) | 5.1342 | 5.7854 | 5.8472 | 6.7620 | 7.0808 | 7.2661 |
| (0.107, 0, 0.417) | 5.1361 | 5.7895 | 5.8465 | 6.8290 | 7.1451 | 7.2199 |
| (0.214, 0, 0.5) | 5.1178 | 5.8099 | 5.8460 | 7.0409 | 7.1630 | 7.2398 |
| (0.143, 0, 0.417) | 5.1429 | 5.7948 | 5.8455 | 6.9082 | 7.1759 | 7.2155 |
| (0.179, 0, 0.417) | 5.1380 | 5.8014 | 5.8445 | 6.9872 | 7.1611 | 7.2412 |
| (0, 0.125, 0.333) | 5.1141 | 5.5886 | 5.6356 | 6.6850 | 7.0092 | 7.3451 |
| (0.286, 0, 0.5) | 5.0632 | 5.8207 | 5.8418 | 7.0477 | 7.1731 | 7.2852 |
| (0, 0.25, 0.333) | 5.0725 | 5.1574 | 5.1630 | 6.6883 | 6.9877 | 7.3662 |
| (0.286, 0, 0.333) | 5.0559 | 5.8165 | 5.8380 | 7.0911 | 7.1590 | 7.2959 |
| (0, 0, 0.333) | 5.1498 | 5.7755 | 5.8378 | 6.7115 | 6.9957 | 7.3699 |
| (0.036, 0, 0.333) | 5.1658 | 5.7771 | 5.8377 | 6.7278 | 7.0134 | 7.3215 |
| (0.071, 0, 0.333) | 5.1727 | 5.7813 | 5.8374 | 6.7737 | 7.0597 | 7.2644 |
| (0.107, 0, 0.333) | 5.1780 | 5.7869 | 5.8370 | 6.8413 | 7.1168 | 7.2173 |
| (0, 0.375, 0.167) | 4.9906 | 5.0257 | 5.0975 | 6.6923 | 6.9704 | 7.3806 |
| (0.214, 0, 0.333) | 5.1304 | 5.8076 | 5.8369 | 7.0632 | 7.1412 | 7.2441 |
| (0.143, 0, 0.333) | 5.1739 | 5.7932 | 5.8365 | 6.9206 | 7.1542 | 7.1972 |
| (0, 0.062, 0.417) | 5.1073 | 5.7320 | 5.7937 | 6.6938 | 7.0142 | 7.3577 |
| (0, 0.062, 0.333) | 5.1405 | 5.7256 | 5.7833 | 6.6948 | 7.0087 | 7.3505 |
| (0.357, 0, 0) | 5.0001 | 5.7964 | 5.8319 | 7.1374 | 7.2643 | 7.3626 |
| (0, 0.125, 0.167) | 5.2441 | 5.5734 | 5.6160 | 6.6976 | 6.9850 | 7.3463 |
| (0.286, 0, 0.167) | 5.0509 | 5.8101 | 5.8307 | 7.1269 | 7.1919 | 7.3216 |
| (0.357, 0, 0.167) | 4.9853 | 5.7950 | 5.8289 | 7.1489 | 7.2012 | 7.3438 |
| (0, 0.062, 0.5) | 5.0953 | 5.7345 | 5.7987 | 6.7007 | 7.0090 | 7.3722 |
| (0.286, 0, 0) | 5.0592 | 5.8080 | 5.8272 | 7.1153 | 7.2399 | 7.3510 |
| (0, 0.062, 0.25) | 5.2037 | 5.7160 | 5.7694 | 6.7029 | 6.9943 | 7.3486 |
| (0, 0.5, 0) | 4.9470 | 5.0151 | 5.1076 | 6.7041 | 6.9580 | 7.3950 |
| (0.357, 0.125, 0) | 5.0014 | 5.7890 | 5.8235 | 7.1285 | 7.2397 | 7.3529 |
| (0.107, 0, 0.25) | 5.2167 | 5.7831 | 5.8233 | 6.8601 | 7.0813 | 7.2137 |
| (0.357, 0, 0.333) | 4.9706 | 5.7944 | 5.8231 | 7.0925 | 7.1732 | 7.3335 |
| (0, 0, 0.25) | 5.1963 | 5.7665 | 5.8231 | 6.7260 | 6.9750 | 7.3652 |
| (0.036, 0, 0.25) | 5.2068 | 5.7689 | 5.8231 | 6.7435 | 6.9903 | 7.3198 |
| (0.071, 0, 0.25) | 5.2184 | 5.7751 | 5.8231 | 6.7914 | 7.0306 | 7.2623 |
| (0.357, 0.125, 0.167) | 5.0410 | 5.8026 | 5.8227 | 7.1253 | 7.2194 | 7.3253 |
| (0, 0.375, 0) | 4.9999 | 5.0680 | 5.1194 | 6.7069 | 6.9581 | 7.3932 |
| (0, 0.125, 0.5) | 5.0997 | 5.5985 | 5.6519 | 6.7085 | 6.9927 | 7.3766 |
| (0.357, 0, 0.5) | 4.9740 | 5.7950 | 5.8203 | 7.0442 | 7.1856 | 7.3298 |
| (0.036, 0.062, 0.417) | 5.1181 | 5.7345 | 5.7950 | 6.7097 | 7.0342 | 7.3133 |
| (0.036, 0.062, 0.333) | 5.1574 | 5.7287 | 5.7848 | 6.7108 | 7.0278 | 7.3096 |
| (0.214, 0, 0.167) | 5.1380 | 5.8046 | 5.8180 | 7.0976 | 7.1164 | 7.2321 |
| (0.179, 0.062, 0.5) | 5.1313 | 5.7734 | 5.8180 | 6.9846 | 7.1616 | 7.2451 |
| (0.357, 0.125, −0.167) | 4.9609 | 5.7691 | 5.8173 | 7.1328 | 7.1772 | 7.3382 |
| (0.5, 0.5, 0) | 5.7608 | 5.8162 | 5.8162 | 6.9977 | 6.9977 | 7.3999 |
| (0.482, 0.438, 0) | 5.7610 | 5.7698 | 5.8162 | 6.9986 | 7.0124 | 7.3830 |
| (0.482, 0.469, 0) | 5.7600 | 5.7904 | 5.8161 | 6.9941 | 7.0081 | 7.3775 |
| (0.482, 0.438, 0.042) | 5.7613 | 5.7702 | 5.8159 | 7.0029 | 7.0194 | 7.3784 |
| (0.357, 0.125, 0.333) | 5.0527 | 5.7979 | 5.8156 | 7.0977 | 7.1469 | 7.3293 |
| (0.482, 0.469, 0.042) | 5.7600 | 5.7904 | 5.8155 | 6.9965 | 7.0132 | 7.3744 |
| (0.179, 0.062, 0.417) | 5.1692 | 5.7764 | 5.8154 | 6.9826 | 7.1509 | 7.2816 |
| (0.482, 0.469, −0.042) | 5.7581 | 5.7890 | 5.8153 | 6.9923 | 7.0088 | 7.3773 |
| (0.482, 0.438, −0.042) | 5.7588 | 5.7681 | 5.8151 | 6.9948 | 7.0111 | 7.3842 |
| (0, 0.062, −0.417) | 5.1246 | 5.7336 | 5.7977 | 6.7143 | 6.9938 | 7.3863 |
| (0.464, 0.375, 0) | 5.6459 | 5.7616 | 5.8142 | 7.0142 | 7.0403 | 7.3802 |
| (0.482, 0.438, 0.083) | 5.7598 | 5.7694 | 5.8142 | 7.0088 | 7.0308 | 7.3705 |
| (0.482, 0.469, 0.083) | 5.7582 | 5.7891 | 5.8135 | 7.0004 | 7.0228 | 7.3679 |
| (0.5, 0.5, 0.083) | 5.7570 | 5.8134 | 5.8134 | 7.0042 | 7.0042 | 7.3937 |
| (0.464, 0.375, 0.083) | 5.6476 | 5.7628 | 5.8131 | 7.0259 | 7.0672 | 7.3610 |
| (0.482, 0.469, −0.083) | 5.7545 | 5.7862 | 5.8131 | 6.9920 | 7.0145 | 7.3738 |
| (0.143, 0.062, 0.5) | 5.1262 | 5.7613 | 5.8128 | 6.9072 | 7.1811 | 7.2120 |
| (0.5, 0.469, 0) | 5.7576 | 5.8127 | 5.8127 | 6.9992 | 6.9992 | 7.4016 |
| (0.036, 0.062, 0.5) | 5.0970 | 5.7367 | 5.7999 | 6.7166 | 7.0288 | 7.3203 |
| (0.482, 0.438, −0.083) | 5.7549 | 5.7651 | 5.8125 | 6.9924 | 7.0148 | 7.3821 |
| (0.5, 0.469, 0.042) | 5.7569 | 5.8124 | 5.8124 | 7.0030 | 7.0030 | 7.3987 |
| (0.464, 0.438, 0) | 5.7197 | 5.7576 | 5.8118 | 6.9973 | 7.0247 | 7.3592 |
| (0.5, 0.469, −0.042) | 5.7563 | 5.8116 | 5.8116 | 6.9986 | 6.9986 | 7.4014 |
| (0, 0.062, 0.167) | 5.2682 | 5.7059 | 5.7554 | 6.7178 | 6.9741 | 7.3513 |
| (0.482, 0.438, 0.125) | 5.7564 | 5.7671 | 5.8112 | 7.0168 | 7.0451 | 7.3594 |
| (0, 0.375, 0.333) | 5.0574 | 5.0994 | 5.1512 | 6.7181 | 6.9523 | 7.3672 |
| (0.429, 0.25, 0) | 5.2975 | 5.7657 | 5.8109 | 7.0734 | 7.1185 | 7.3966 |
| (0.5, 0.469, 0.083) | 5.7545 | 5.8106 | 5.8106 | 7.0099 | 7.0099 | 7.3928 |
| (0.143, 0, 0.167) | 5.2191 | 5.7897 | 5.8103 | 6.9611 | 7.0874 | 7.1784 |
| (0.357, 0.125, −0.333) | 4.9565 | 5.7646 | 5.8101 | 7.0644 | 7.1832 | 7.3155 |
| (0.482, 0.406, 0.042) | 5.7442 | 5.7566 | 5.8101 | 7.0119 | 7.0281 | 7.3856 |
| (0, 0.25, 0) | 5.1572 | 5.2128 | 5.2211 | 6.7192 | 6.9501 | 7.3767 |
| (0.482, 0.406, 0) | 5.7435 | 5.7560 | 5.8100 | 7.0058 | 7.0193 | 7.3916 |
| (0.464, 0.375, −0.083) | 5.6406 | 5.7534 | 5.8099 | 6.9985 | 7.0398 | 7.3841 |
| (0, 0.5, 0.167) | 5.0162 | 5.0405 | 5.1443 | 6.7195 | 6.9465 | 7.3832 |
| (0.036, 0.062, 0.25) | 5.2183 | 5.7200 | 5.7710 | 6.7195 | 7.0118 | 7.3092 |
| (0.482, 0.469, −0.125) | 5.7493 | 5.7822 | 5.8096 | 6.9939 | 7.0237 | 7.3671 |
| (0.143, 0.062, 0.417) | 5.1685 | 5.7629 | 5.8095 | 6.9024 | 7.1713 | 7.2274 |
| (0.357, 0.125, 0.5) | 5.0242 | 5.7797 | 5.8092 | 7.0382 | 7.1722 | 7.3190 |
| (0.464, 0.438, 0.083) | 5.7203 | 5.7577 | 5.8092 | 7.0029 | 7.0460 | 7.3458 |
| (0.5, 0.469, −0.083) | 5.7533 | 5.8091 | 5.8091 | 7.0014 | 7.0014 | 7.3981 |
| (0.464, 0.438, −0.083) | 5.7147 | 5.7502 | 5.8088 | 6.9874 | 7.0311 | 7.3582 |
| (0.482, 0.406, 0.083) | 5.7438 | 5.7553 | 5.8088 | 7.0195 | 7.0411 | 7.3765 |
| (0.482, 0.438, −0.125) | 5.7494 | 5.7609 | 5.8087 | 6.9925 | 7.0222 | 7.3766 |
| (0.107, 0, 0.167) | 5.2465 | 5.7792 | 5.8086 | 6.8828 | 7.0446 | 7.2100 |
| (0.482, 0.406, −0.042) | 5.7415 | 5.7536 | 5.8085 | 7.0003 | 7.0162 | 7.3941 |
| (0.214, 0, 0) | 5.1374 | 5.8039 | 5.8083 | 7.0872 | 7.1341 | 7.2209 |
| (0.107, 0.062, 0.5) | 5.1103 | 5.7510 | 5.8077 | 6.8285 | 7.1488 | 7.2155 |
| (0.071, 0, 0.167) | 5.2612 | 5.7681 | 5.8076 | 6.8123 | 6.9995 | 7.2604 |
| (0.036, 0, 0.167) | 5.2642 | 5.7592 | 5.8072 | 6.7615 | 6.9658 | 7.3184 |
| (0, 0, 0.167) | 5.2628 | 5.7558 | 5.8070 | 6.7425 | 6.9532 | 7.3627 |
| (0.464, 0.375, 0.167) | 5.6454 | 5.7569 | 5.8067 | 7.0430 | 7.1050 | 7.3289 |
| (0.429, 0.25, 0.167) | 5.3012 | 5.7690 | 5.8063 | 7.0890 | 7.1851 | 7.3216 |
| (0.482, 0.406, 0.125) | 5.7420 | 5.7523 | 5.8061 | 7.0291 | 7.0566 | 7.3640 |
| (0.107, 0.062, −0.417) | 5.1153 | 5.7494 | 5.8057 | 6.8431 | 7.1220 | 7.2216 |
| (0.482, 0.406, −0.083) | 5.7384 | 5.7495 | 5.8057 | 6.9962 | 7.0181 | 7.3931 |
| (0.5, 0.5, 0.167) | 5.7466 | 5.8052 | 5.8052 | 7.0222 | 7.0222 | 7.3759 |
| (0.5, 0.469, −0.125) | 5.7485 | 5.8052 | 5.8052 | 7.0070 | 7.0070 | 7.3917 |
| (0.107, 0.062, 0.417) | 5.1534 | 5.7511 | 5.8037 | 6.8222 | 7.1555 | 7.2101 |
| (0.071, 0.062, 0.5) | 5.1001 | 5.7426 | 5.8032 | 6.7616 | 7.0811 | 7.2633 |
| (0.5, 0.438, 0) | 5.7482 | 5.8023 | 5.8023 | 7.0036 | 7.0036 | 7.4067 |
| (0.5, 0.438, 0.042) | 5.7478 | 5.8023 | 5.8023 | 7.0094 | 7.0094 | 7.4025 |
| (0.482, 0.406, 0.167) | 5.7391 | 5.7479 | 5.8022 | 7.0407 | 7.0738 | 7.3490 |
| (0.464, 0.438, 0.167) | 5.7159 | 5.7505 | 5.8017 | 7.0139 | 7.0807 | 7.3190 |
| (0.071, 0.062, −0.417) | 5.1238 | 5.7414 | 5.8016 | 6.7763 | 7.0606 | 7.2701 |
| (0.482, 0.406, −0.125) | 5.7343 | 5.7440 | 5.8016 | 6.9945 | 7.0238 | 7.3889 |
| (0.464, 0.375, −0.167) | 5.6326 | 5.7401 | 5.8012 | 6.9882 | 7.0582 | 7.3740 |
| (0.464, 0.438, −0.167) | 5.7059 | 5.7376 | 5.8010 | 6.9830 | 7.0550 | 7.3437 |
| (0.5, 0.438, 0.083) | 5.7458 | 5.8010 | 5.8010 | 7.0182 | 7.0182 | 7.3953 |
| (0.5, 0.438, −0.042) | 5.7467 | 5.8008 | 5.8008 | 7.0010 | 7.0010 | 7.4077 |
| (0.429, 0.25, −0.167) | 5.2924 | 5.7413 | 5.7988 | 7.0313 | 7.1288 | 7.3952 |
| (0.036, 0.062, −0.417) | 5.1260 | 5.7357 | 5.7987 | 6.7306 | 7.0121 | 7.3281 |
| (0.071, 0.062, 0.417) | 5.1316 | 5.7414 | 5.7987 | 6.7548 | 7.0871 | 7.2573 |
| (0.482, 0.375, 0.042) | 5.7142 | 5.7465 | 5.7985 | 7.0230 | 7.0390 | 7.3956 |
| (0.5, 0.438, 0.125) | 5.7421 | 5.7983 | 5.7983 | 7.0296 | 7.0296 | 7.3852 |
| (0.107, 0.062, −0.333) | 5.1428 | 5.7474 | 5.7981 | 6.8648 | 7.0850 | 7.2242 |
| (0.482, 0.375, 0) | 5.7132 | 5.7457 | 5.7981 | 7.0156 | 7.0287 | 7.4027 |
| (0.5, 0.438, −0.083) | 5.7435 | 5.7980 | 5.7980 | 7.0017 | 7.0017 | 7.4056 |
| (0.482, 0.375, 0.083) | 5.7140 | 5.7455 | 5.7975 | 7.0320 | 7.0531 | 7.3852 |
| (0.482, 0.406, 0.208) | 5.7351 | 5.7422 | 5.7973 | 7.0539 | 7.0920 | 7.3320 |
| (0.429, 0.375, 0) | 5.4717 | 5.7500 | 5.7972 | 7.0216 | 7.0721 | 7.3366 |
| (0.107, 0, 0.083) | 5.2649 | 5.7762 | 5.7971 | 6.9056 | 7.0126 | 7.2072 |
| (0.482, 0.406, −0.167) | 5.7294 | 5.7373 | 5.7967 | 6.9959 | 7.0329 | 7.3818 |
| (0, 0.062, −0.333) | 5.1706 | 5.7303 | 5.7907 | 6.7326 | 6.9709 | 7.3871 |
| (0.464, 0.375, 0.25) | 5.6395 | 5.7455 | 5.7965 | 7.0659 | 7.1443 | 7.2900 |
| (0.482, 0.375, −0.042) | 5.7111 | 5.7432 | 5.7963 | 7.0086 | 7.0238 | 7.4062 |
| (0.143, 0, 0) | 5.2316 | 5.7883 | 5.7960 | 6.9979 | 7.0398 | 7.1710 |
| (0.071, 0, 0.083) | 5.2902 | 5.7623 | 5.7954 | 6.8316 | 6.9730 | 7.2589 |
| (0.482, 0.375, 0.125) | 5.7127 | 5.7429 | 5.7951 | 7.0430 | 7.0696 | 7.3716 |
| (0.464, 0.312, 0) | 5.5677 | 5.7456 | 5.7947 | 7.0393 | 7.0636 | 7.4080 |
| (0.286, 0.125, 0.5) | 5.1000 | 5.7693 | 5.7946 | 7.0415 | 7.1533 | 7.3005 |
| (0.036, 0, 0.083) | 5.3042 | 5.7509 | 5.7946 | 6.7768 | 6.9457 | 7.3176 |
| (0.464, 0.312, 0.083) | 5.5698 | 5.7472 | 5.7946 | 7.0541 | 7.0938 | 7.3845 |
| (0.107, 0.062, 0.333) | 5.2059 | 5.7491 | 5.7944 | 6.8248 | 7.1400 | 7.2086 |
| (0.286, 0.125, 0.333) | 5.1488 | 5.7869 | 5.7943 | 7.0870 | 7.1320 | 7.3218 |
| (0, 0, 0.083) | 5.3084 | 5.7464 | 5.7943 | 6.7563 | 6.9359 | 7.3613 |
| (0.071, 0.062, −0.333) | 5.1569 | 5.7388 | 5.7943 | 6.7973 | 7.0302 | 7.2741 |
| (0.5, 0.438, 0.167) | 5.7372 | 5.7943 | 5.7943 | 7.0431 | 7.0431 | 7.3725 |
| (0.036, 0.062, 0.167) | 5.2738 | 5.7109 | 5.7570 | 6.7351 | 6.9894 | 7.3115 |
| (0.5, 0.438, −0.125) | 5.7387 | 5.7939 | 5.7939 | 7.0055 | 7.0055 | 7.4004 |
| (0.5, 0.5, 0.25) | 5.7321 | 5.7936 | 5.7936 | 7.0490 | 7.0490 | 7.3495 |
| (0.482, 0.375, −0.083) | 5.7079 | 5.7392 | 5.7933 | 7.0030 | 7.0242 | 7.4063 |
| (0, 0.25, 0.5) | 5.1599 | 5.1671 | 5.1871 | 6.7365 | 6.9495 | 7.3696 |
| (0.107, 0, 0) | 5.2710 | 5.7750 | 5.7927 | 6.9174 | 6.9972 | 7.2062 |
| (0, 0.062, 0.083) | 5.3050 | 5.6998 | 5.7456 | 6.7369 | 6.9512 | 7.3563 |
| (0.036, 0.062, −0.333) | 5.1663 | 5.7326 | 5.7917 | 6.7499 | 6.9871 | 7.3329 |
| (0.482, 0.406, 0.25) | 5.7305 | 5.7358 | 5.7917 | 7.0680 | 7.1106 | 7.3141 |
| (0.482, 0.375, 0.167) | 5.7102 | 5.7389 | 5.7916 | 7.0558 | 7.0875 | 7.3555 |
| (0.482, 0.406, −0.208) | 5.7241 | 5.7300 | 5.7911 | 7.0006 | 7.0447 | 7.3720 |
| (0.464, 0.5, 0) | 5.7305 | 5.7669 | 5.7909 | 6.9915 | 7.0193 | 7.3515 |

BoltzTraP2 returned 5.8513 eV for the valence band's top and 6.6780 eV for the conduction band's bottom. Their difference is a gap of 0.827 eV, against 0.371 eV in the run that relaxed the cell, which had rVV10 and other settings, and no Hubbard term. The gap is left as it is, with no hybrid's correction.

A series can swing between its points, so 40 further k-points beside the edges were calculated and kept out of the fit:

| k | V1 calculated | V1 fitted | C1 calculated | C1 fitted |
| --- | --- | --- | --- | --- |
| (0.005, −0.004, −0.493) | 5.8510 | 5.8511 | 6.6981 | 6.6981 |
| (0.004, 0.02, 0.481) | 5.8457 | 5.8454 | 6.6977 | 6.6977 |
| (−0.014, 0.012, −0.453) | 5.8483 | 5.8482 | 6.7025 | 6.7026 |
| (−0.025, 0.051, 0.462) | 5.8149 | 5.8145 | 6.7045 | 6.7045 |
| (0.005, 0.121, 0.174) | 5.6269 | 5.6274 | 6.6976 | 6.6976 |
| (0.004, 0.145, 0.148) | 5.5563 | 5.5511 | 6.6966 | 6.6965 |
| (−0.014, 0.137, 0.214) | 5.5852 | 5.5806 | 6.6901 | 6.6901 |
| (−0.025, 0.176, 0.129) | 5.4562 | 5.4408 | 6.7025 | 6.7021 |
| (0.005, 0.121, 0.341) | 5.6473 | 5.6480 | 6.6860 | 6.6860 |
| (0.004, 0.145, 0.315) | 5.5715 | 5.5649 | 6.6827 | 6.6828 |
| (−0.014, 0.137, 0.381) | 5.6044 | 5.5999 | 6.6906 | 6.6903 |
| (−0.025, 0.176, 0.295) | 5.4632 | 5.4437 | 6.6884 | 6.6886 |
| (0.005, 0.246, 0.174) | 5.1815 | 5.1776 | 6.6810 | 6.6809 |
| (0.004, 0.27, 0.148) | 5.1208 | 5.1231 | 6.6834 | 6.6834 |
| (−0.014, 0.262, 0.214) | 5.1162 | 5.1328 | 6.6816 | 6.6821 |
| (−0.025, 0.301, 0.129) | 5.1175 | 5.1004 | 6.6948 | 6.6951 |
| (0.005, 0.246, 0.341) | 5.1792 | 5.1746 | 6.6895 | 6.6893 |
| (0.004, 0.27, 0.315) | 5.0898 | 5.1199 | 6.6882 | 6.6885 |
| (−0.014, 0.262, 0.381) | 5.1212 | 5.1415 | 6.7034 | 6.7024 |
| (−0.025, 0.301, 0.295) | 5.0949 | 5.0977 | 6.6994 | 6.7000 |
| (0.005, 0.371, 0.174) | 5.0974 | 5.0964 | 6.6924 | 6.6923 |
| (0.004, 0.395, 0.148) | 5.1012 | 5.1052 | 6.6954 | 6.6952 |
| (−0.014, 0.387, 0.214) | 5.1109 | 5.1136 | 6.7007 | 6.7004 |
| (−0.025, 0.426, 0.129) | 5.1085 | 5.1150 | 6.7086 | 6.7086 |
| (0.077, −0.004, −0.493) | 5.8504 | 5.8503 | 6.7662 | 6.7662 |
| (0.075, 0.02, 0.481) | 5.8456 | 5.8454 | 6.7637 | 6.7637 |
| (0.058, 0.012, −0.453) | 5.8481 | 5.8479 | 6.7406 | 6.7405 |
| (0.046, 0.051, 0.462) | 5.8158 | 5.8155 | 6.7227 | 6.7227 |
| (0.148, −0.004, −0.493) | 5.8484 | 5.8484 | 6.9155 | 6.9155 |
| (0.147, 0.02, 0.481) | 5.8449 | 5.8449 | 6.9123 | 6.9123 |
| (0.129, 0.012, −0.453) | 5.8467 | 5.8467 | 6.8755 | 6.8755 |
| (0.118, 0.051, 0.462) | 5.8215 | 5.8214 | 6.8467 | 6.8467 |
| (0.219, −0.004, −0.493) | 5.8457 | 5.8455 | 7.0461 | 7.0459 |
| (0.218, 0.02, 0.481) | 5.8436 | 5.8433 | 7.0449 | 7.0446 |
| (0.201, 0.012, −0.453) | 5.8447 | 5.8448 | 7.0249 | 7.0248 |
| (0.189, 0.051, 0.462) | 5.8281 | 5.8280 | 7.0029 | 7.0027 |
| (0.291, −0.004, −0.493) | 5.8412 | 5.8418 | 7.0461 | 7.0460 |
| (0.289, 0.02, 0.481) | 5.8403 | 5.8409 | 7.0469 | 7.0473 |
| (0.272, 0.012, −0.453) | 5.8421 | 5.8411 | 7.0559 | 7.0569 |
| (0.26, 0.051, 0.462) | 5.8336 | 5.8322 | 7.0570 | 7.0580 |

Over all the bands, weighted by how near each level is to its edge, the root mean square miss is 1.0 meV. The series overshoots the calculated edges by 3 meV at most.

#### Valleys and band edges

A valley is a minimum of a band's distance from the gap. Minima with a barrier of under 15 meV between them count as one valley, which is placed at a point of symmetry if it holds one, and its depth is that of its lowest point. These lie within 0.3 eV of their edge. Copies are those that symmetry makes, less any that are joined in that way, and more copies or bands hold more carriers at the same energy. Each band here holds one electron to a cell, since the two spins are counted apart.

| Carriers | k | Depth (eV) | Copies | Bands |
| --- | --- | --- | --- | --- |
| holes | (0, 0, 0.5) | 0.000 | 1 | 1 |
| holes | (0.3, 0, 0.5) | 0.030 | 2 | 1 |
| holes | (0.5, 0.5, 0) | 0.035 | 1 | 1 |
| holes | (0.5, 0.5, 0) | 0.091 | 1 | 1 |
| electrons | (0, 0.222, 0.229) | 0.000 | 2 | 1 |
| electrons | (0, 0.5, 0.5) | 0.181 | 1 | 1 |
| electrons | (0.408, 0.403, −0.292) | 0.284 | 4 | 1 |

The highest valence band is 0.88 eV wide among the calculated points, and the lowest conduction band 0.53 eV.

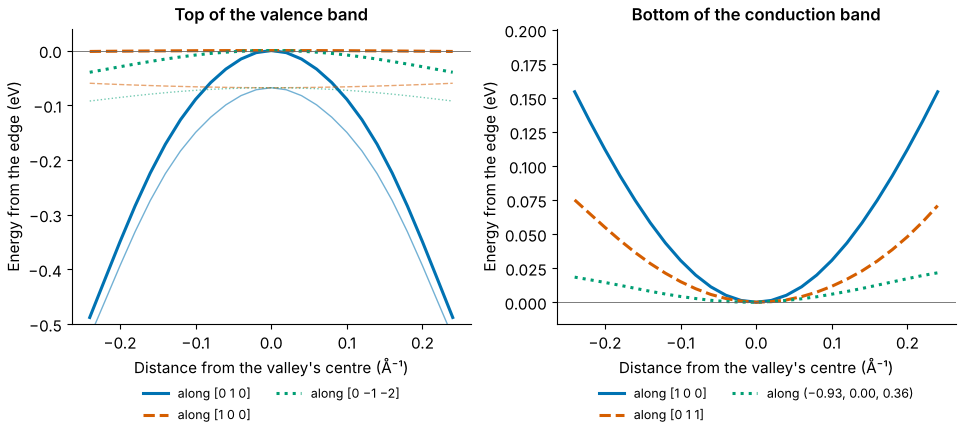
The interpolated bands of ordering F2-1 of FeCuNiO3 (F2) near each edge, in r²SCAN+U, along the three principal axes of that side's conductivity. Thick lines are the band at the edge, and thin ones any of the next three that come into view. The two panels have their own scales.

The band at the holes' edge, in eV from that edge, through k = (0, 0, 0.5):

| Distance (Å⁻¹) | Along [0 1 0] | Along [1 0 0] | Along [0 −1 −2] |
| --- | --- | --- | --- |
| −0.24 | −0.4879 | −0.0017 | −0.0397 |
| −0.22 | −0.4186 | −0.0014 | −0.0347 |
| −0.20 | −0.3496 | −0.0012 | −0.0296 |
| −0.18 | −0.2840 | −0.0010 | −0.0247 |
| −0.16 | −0.2240 | −0.0008 | −0.0200 |
| −0.14 | −0.1713 | −0.0006 | −0.0156 |
| −0.12 | −0.1265 | −0.0005 | −0.0117 |
| −0.10 | −0.0892 | −0.0003 | −0.0082 |
| −0.08 | −0.0585 | −0.0002 | −0.0053 |
| −0.06 | −0.0339 | −0.0001 | −0.0030 |
| −0.04 | −0.0155 | −0.0001 | −0.0013 |
| −0.02 | −0.0039 | 0.0000 | −0.0003 |
| 0.00 | 0.0000 | 0.0000 | 0.0000 |
| 0.02 | −0.0039 | 0.0000 | −0.0003 |
| 0.04 | −0.0155 | −0.0001 | −0.0013 |
| 0.06 | −0.0339 | −0.0001 | −0.0030 |
| 0.08 | −0.0585 | −0.0002 | −0.0053 |
| 0.10 | −0.0892 | −0.0003 | −0.0082 |
| 0.12 | −0.1265 | −0.0005 | −0.0117 |
| 0.14 | −0.1713 | −0.0006 | −0.0156 |
| 0.16 | −0.2240 | −0.0008 | −0.0200 |
| 0.18 | −0.2840 | −0.0010 | −0.0247 |
| 0.20 | −0.3496 | −0.0012 | −0.0296 |
| 0.22 | −0.4186 | −0.0014 | −0.0347 |
| 0.24 | −0.4879 | −0.0017 | −0.0397 |

Its rise is its mean move away from the gap at ±0.04 Å⁻¹, and a parabola has m/mₑ = 3.81 eV Å² × k² over that rise. These masses are the fitted series' at this one point, and the next section's average over all the warm carriers.

| Along | Rise (meV) | Mass (mₑ) |
| --- | --- | --- |
| [0 1 0] | 15.50 | 0.39 |
| [1 0 0] | 0.10 | flat |
| [0 −1 −2] | 1.30 | 4.7 |

The band at the electrons' edge, in eV from that edge, through k = (0, 0.222, 0.229):

| Distance (Å⁻¹) | Along [1 0 0] | Along [0 1 1] | Along (−0.93, 0.00, 0.36) |
| --- | --- | --- | --- |
| −0.24 | 0.1545 | 0.0751 | 0.0184 |
| −0.22 | 0.1328 | 0.0650 | 0.0165 |
| −0.20 | 0.1122 | 0.0550 | 0.0145 |
| −0.18 | 0.0928 | 0.0454 | 0.0124 |
| −0.16 | 0.0748 | 0.0365 | 0.0102 |
| −0.14 | 0.0583 | 0.0284 | 0.0080 |
| −0.12 | 0.0435 | 0.0213 | 0.0060 |
| −0.10 | 0.0307 | 0.0151 | 0.0042 |
| −0.08 | 0.0199 | 0.0099 | 0.0027 |
| −0.06 | 0.0113 | 0.0057 | 0.0014 |
| −0.04 | 0.0051 | 0.0027 | 0.0005 |
| −0.02 | 0.0013 | 0.0008 | 0.0001 |
| 0.00 | 0.0000 | 0.0000 | 0.0000 |
| 0.02 | 0.0013 | 0.0004 | 0.0005 |
| 0.04 | 0.0051 | 0.0017 | 0.0013 |
| 0.06 | 0.0113 | 0.0041 | 0.0025 |
| 0.08 | 0.0199 | 0.0074 | 0.0040 |
| 0.10 | 0.0307 | 0.0117 | 0.0059 |
| 0.12 | 0.0435 | 0.0169 | 0.0079 |
| 0.14 | 0.0583 | 0.0230 | 0.0101 |
| 0.16 | 0.0748 | 0.0302 | 0.0125 |
| 0.18 | 0.0928 | 0.0386 | 0.0149 |
| 0.20 | 0.1122 | 0.0481 | 0.0173 |
| 0.22 | 0.1328 | 0.0589 | 0.0196 |
| 0.24 | 0.1545 | 0.0709 | 0.0216 |

Its rises and masses are found in the same way. A rise that is smaller than the fit's miss gives only a rough mass.

| Along | Rise (meV) | Mass (mₑ) |
| --- | --- | --- |
| [1 0 0] | 5.10 | 1.2 |
| [0 1 1] | 2.20 | 2.8 |
| (−0.93, 0.00, 0.36) | 0.90 | 6.8 |

#### Effective masses

The mass that counts for conduction averages over every valley and band that the carriers occupy. With one time τ between collisions, σ = ne²τ/m, so the calculated σ/τ and n give the tensor 1/m without any knowledge of τ.

For holes at 300 K, BoltzTraP2 returned these densities and conductivities, with σ/τ in 10¹⁶ S/(m s):

| Fermi level into the band (eV) | Holes per cm³ | xx | xy | xz | yy | yz | zz |
| --- | --- | --- | --- | --- | --- | --- | --- |
| −0.280 | 1.29×10¹⁶ | 0.0261 | 0.0000 | −0.0003 | 0.0135 | 0.0000 | 0.0015 |
| −0.260 | 2.79×10¹⁶ | 0.0565 | 0.0000 | −0.0006 | 0.0293 | 0.0000 | 0.0033 |
| −0.240 | 6.04×10¹⁶ | 0.1225 | 0.0000 | −0.0012 | 0.0635 | 0.0000 | 0.0071 |
| −0.220 | 1.31×10¹⁷ | 0.2654 | 0.0000 | −0.0026 | 0.1377 | 0.0000 | 0.0154 |
| −0.200 | 2.84×10¹⁷ | 0.5753 | 0.0000 | −0.0057 | 0.2984 | 0.0000 | 0.0333 |
| −0.180 | 6.15×10¹⁷ | 1.2468 | 0.0000 | −0.0123 | 0.6467 | 0.0000 | 0.0722 |
| −0.160 | 1.33×10¹⁸ | 2.7016 | 0.0000 | −0.0266 | 1.4016 | 0.0000 | 0.1565 |
| −0.140 | 2.89×10¹⁸ | 5.8511 | 0.0000 | −0.0575 | 3.0366 | 0.0000 | 0.3387 |
| −0.120 | 6.25×10¹⁸ | 12.6603 | 0.0000 | −0.1244 | 6.5754 | 0.0000 | 0.7325 |
| −0.100 | 1.35×10¹⁹ | 27.3367 | 0.0000 | −0.2678 | 14.2215 | 0.0000 | 1.5794 |
| −0.080 | 2.91×10¹⁹ | 58.7663 | 0.0000 | −0.5722 | 30.6798 | 0.0000 | 3.3851 |
| −0.060 | 6.21×10¹⁹ | 125.1730 | 0.0000 | −1.2039 | 65.8281 | 0.0000 | 7.1650 |

Between those rows, the 1.0×10¹⁷ holes per cm³ of a net doping of 10¹⁷ have this σ/τ, in the same unit:

```
    0.2026     0.0000    -0.0020
    0.0000     0.1051     0.0000
   -0.0020     0.0000     0.0117
```

Dividing by ne²/mₑ = 0.2818, also in that unit, gives 1/m in 1/mₑ:

```
    0.719     0.000    -0.007
    0.000     0.373     0.000
   -0.007     0.000     0.042
```

Its principal masses are 1.4 along [0 −1 0], 2.7 along [−1 0 0] and 24 along [0 −1 −2]. The conductivity mass of grains side by side is their harmonic mean, 2.65 mₑ. The Fermi level lies 0.227 eV from the edge, inside the gap, where one parabolic band of free electrons would hold 3.86×10¹⁵ per cm³. The density-of-states mass is therefore (1.00×10¹⁷/3.86×10¹⁵)^(2/3) = 8.76 mₑ.

With four different tenths of the k-points left out of the fit, though never the two at the edges, the conductivity mass is 2.662, 2.646, 2.653 and 2.637. Its largest change, 0.016 mₑ, is taken as the error from the sampling.

For electrons at 300 K, BoltzTraP2 returned these densities and conductivities, with σ/τ in 10¹⁶ S/(m s):

| Fermi level into the band (eV) | Electrons per cm³ | xx | xy | xz | yy | yz | zz |
| --- | --- | --- | --- | --- | --- | --- | --- |
| −0.247 | 1.08×10¹⁶ | 0.0021 | 0.0000 | 0.0028 | 0.0230 | 0.0000 | 0.0082 |
| −0.227 | 2.34×10¹⁶ | 0.0045 | 0.0000 | 0.0060 | 0.0498 | 0.0000 | 0.0178 |
| −0.207 | 5.07×10¹⁶ | 0.0096 | 0.0000 | 0.0129 | 0.1080 | 0.0000 | 0.0386 |
| −0.187 | 1.10×10¹⁷ | 0.0209 | 0.0000 | 0.0280 | 0.2341 | 0.0000 | 0.0837 |
| −0.167 | 2.38×10¹⁷ | 0.0453 | 0.0000 | 0.0607 | 0.5072 | 0.0000 | 0.1814 |
| −0.147 | 5.16×10¹⁷ | 0.0981 | 0.0000 | 0.1316 | 1.0987 | 0.0000 | 0.3929 |
| −0.127 | 1.12×10¹⁸ | 0.2123 | 0.0000 | 0.2848 | 2.3781 | 0.0000 | 0.8502 |
| −0.107 | 2.41×10¹⁸ | 0.4583 | 0.0000 | 0.6155 | 5.1383 | 0.0000 | 1.8367 |
| −0.087 | 5.20×10¹⁸ | 0.9848 | 0.0000 | 1.3256 | 11.0611 | 0.0000 | 3.9520 |
| −0.067 | 1.11×10¹⁹ | 2.0955 | 0.0000 | 2.8344 | 23.6265 | 0.0000 | 8.4329 |
| −0.047 | 2.34×10¹⁹ | 4.3712 | 0.0000 | 5.9705 | 49.6707 | 0.0000 | 17.6920 |
| −0.027 | 4.78×10¹⁹ | 8.7802 | 0.0000 | 12.2160 | 101.2890 | 0.0000 | 35.9276 |
| −0.007 | 9.29×10¹⁹ | 16.5401 | 0.0000 | 23.7373 | 195.9540 | 0.0000 | 68.9629 |

Between those rows, the 1.0×10¹⁷ electrons per cm³ of a net doping of 10¹⁷ have this σ/τ, in the same unit:

```
    0.0190     0.0000     0.0255
    0.0000     0.2129     0.0000
    0.0255     0.0000     0.0761
```

Dividing by ne²/mₑ = 0.2818, also in that unit, gives 1/m in 1/mₑ:

```
    0.067     0.000     0.090
    0.000     0.756     0.000
    0.090     0.000     0.270
```

Its principal masses are 1.3 along [−1 0 0], 3.3 along [0 −1 −1] and over 30 along (0.93, 0.00, −0.36). The conductivity mass of grains side by side is their harmonic mean, 2.74 mₑ. The Fermi level lies 0.189 eV from the edge, inside the gap, where one parabolic band of free electrons would hold 1.67×10¹⁶ per cm³. The density-of-states mass is therefore (1.00×10¹⁷/1.67×10¹⁶)^(2/3) = 3.30 mₑ.

With four different tenths of the k-points left out of the fit, though never the two at the edges, the conductivity mass is 2.733, 2.750, 2.751 and 2.738. Its largest change, 0.011 mₑ, is taken as the error from the sampling. BoltzTraP2's four fits and sums, for both carriers, took 173 s on 4 CPUs (AMD EPYC).

Hotter carriers reach further from the edge, where a band is no longer a parabola and other valleys begin:

| Carriers | T (K) | Lightest | Middle | Heaviest | Conductivity mass | Density-of-states mass |
| --- | --- | --- | --- | --- | --- | --- |
| holes | 300 | 1.39 | 2.68 | 24.1 | 2.65 | 8.76 |
| holes | 600 | 1.52 | 2.15 | over 30 | 2.62 | 8.54 |
| holes | 900 | 1.59 | 1.99 | over 30 | 2.61 | 7.76 |
| electrons | 300 | 1.32 | 3.28 | over 30 | 2.74 | 3.30 |
| electrons | 600 | 1.47 | 4.26 | over 30 | 3.21 | 3.08 |
| electrons | 900 | 1.76 | 5.68 | over 30 | 3.92 | 3.04 |

#### The undoped crystal

A band holds carriers as N = 2(m kT/2πħ²)^(3/2) levels at its edge would, with m the density-of-states mass above. Heat then excites nᵢ = √(N_c N_v) exp(−E_g/2kT) of each kind. The gap is 0.827 eV, as these bands have it, and is kept at its value for atoms at rest.

| T (K) | N_c (per cm³) | N_v (per cm³) | E_g/2kT | nᵢ (per cm³) | Fermi level above the valence top (eV) |
| --- | --- | --- | --- | --- | --- |
| 300 | 1.50×10²⁰ | 6.50×10²⁰ | 15.99 | 3.56×10¹³ | 0.432 |
| 600 | 3.84×10²⁰ | 1.77×10²¹ | 7.99 | 2.78×10¹⁷ | 0.453 |
| 900 | 6.92×10²⁰ | 2.82×10²¹ | 5.33 | 6.77×10¹⁸ | 0.468 |

#### The Hall effect

With one kind of carrier alone, a Hall measurement gives n/r in place of the carriers' density n. With one time between collisions, the factor r is 1 for a single parabolic band, and departs from it where bands are warped or where light and heavy carriers conduct together. The sums were taken on a mesh of 165×99×63. For each carrier, S is the sum of v²(−∂f/∂E) along an axis, in 1/mₑ, and A is that of the slopes times the band's curvature in the plane of two axes, in 1/mₑ². For a field along axis 3, r₃ = A₁₂/(S₁S₂), and likewise for the others. None is given where the carriers would have to move along an axis with a mass over 3, since they would hop. A time that changes with energy would raise r. The fit and these sums took 84 s on 16 CPUs (AMD EPYC).

For holes, axes 1, 2 and 3 lie along [0 1 0], [−1 0 0] and [0 1 2].

| T (K) | Per cm³ | S₁ | S₂ | S₃ | A₂₃ | A₁₃ | A₁₂ | r₃ |
| --- | --- | --- | --- | --- | --- | --- | --- | --- |
| 300 | 10¹⁷ | 0.7191 | 0.3729 | 0.04158 | 0.01729 | 0.04722 | −0.009562 | −0.04 |
| 300 | 10¹⁹ | 0.7184 | 0.3735 | 0.04146 | 0.01731 | 0.04699 | −0.009680 | −0.04 |
| 300 | 10²⁰ | 0.7128 | 0.3779 | 0.04045 | 0.01755 | 0.04499 | −0.01076 | −0.04 |
| 600 | 10¹⁷ | 0.6562 | 0.4661 | 0.02446 | 0.01548 | 0.02264 | −0.04992 | −0.16 |
| 600 | 10¹⁹ | 0.6561 | 0.4663 | 0.02443 | 0.01548 | 0.02259 | −0.05001 | −0.16 |
| 600 | 10²⁰ | 0.6549 | 0.4680 | 0.02411 | 0.01544 | 0.02214 | −0.05076 | −0.17 |
| 900 | 10¹⁷ | 0.6309 | 0.5016 | 0.01739 | 0.01243 | 0.01482 | −0.07589 | −0.24 |
| 900 | 10¹⁹ | 0.6308 | 0.5017 | 0.01737 | 0.01242 | 0.01480 | −0.07596 | −0.24 |
| 900 | 10²⁰ | 0.6302 | 0.5027 | 0.01719 | 0.01236 | 0.01459 | −0.07655 | −0.24 |

### Ordering F2-9

#### The bands

The cell, in Å, is the one relaxed in r²SCAN+rVV10, with 48 atoms. Tensors below are in its Cartesian frame, directions in square brackets are the nearest short multiples of its vectors, within 8°, and k-points are fractions of its reciprocal vectors.

```
    7.9186    -0.0159     0.0038
   -1.1558     7.8239     0.0004
   -2.2663    -2.6076     8.1289
```

The density was found in r²SCAN+U without spin–orbit coupling, in VASP, with plane waves to 500 eV on a 4×4×3 mesh. rVV10, which serves the forces, is left out. U − J is 2.8 eV on Fe d, as fixed by matching HSE06's moment in this compound; 2.4 eV on Ni d, as fixed by matching HSE06's moment in this compound. The moments were started parallel, which needn't be the lowest order, and the cell ended with 56.0 μB. That state is kept at every temperature. That parts the two spins' edges by 23 meV for holes and over 1.2 eV for electrons. Once heat disorders the moments both spins would count alike, which can double a band's effective density of states and add up to (k/e) ln 2 to the size of its Seebeck coefficient.

VASP printed these iterations, with the energy, its change and the residuals:

```
       N       E                     dE             d eps       ncg     rms          rms(c)
DAV:   1     0.156283775502E+05    0.15628E+05   -0.18202E+05 50265   0.380E+03
DAV:   2     0.477086725231E+04   -0.10858E+05   -0.97368E+04 44670   0.148E+03
DAV:   3     0.584180554516E+03   -0.41867E+04   -0.38879E+04 58755   0.909E+02
DAV:   4    -0.419492048642E+03   -0.10037E+04   -0.88398E+03 65580   0.576E+02
DAV:   5    -0.661452725987E+03   -0.24196E+03   -0.20708E+03 65970   0.379E+02
DAV:   6    -0.729639087010E+03   -0.68186E+02   -0.61780E+02 68445   0.217E+02    0.913E+01
DAV:   7    -0.506315153841E+03    0.22332E+03   -0.51616E+02 62730   0.369E+02    0.725E+01
DAV:   8    -0.495840449942E+03    0.10475E+02   -0.19724E+02 60030   0.241E+02    0.518E+01
DAV:   9    -0.495123269821E+03    0.71718E+00   -0.63454E+01 68565   0.870E+01    0.303E+01
DAV:  10    -0.497469990575E+03   -0.23467E+01   -0.22892E+01 68640   0.567E+01    0.214E+01
DAV:  11    -0.498734403069E+03   -0.12644E+01   -0.70282E+00 57450   0.462E+01    0.156E+01
DAV:  12    -0.499623033739E+03   -0.88863E+00   -0.40419E+00 64650   0.335E+01    0.486E+00
DAV:  13    -0.499882925487E+03   -0.25989E+00   -0.20809E+00 62400   0.169E+01    0.305E+00
DAV:  14    -0.499933191261E+03   -0.50266E-01   -0.45094E-01 67845   0.651E+00    0.183E+00
DAV:  15    -0.499932502359E+03    0.68890E-03   -0.83087E-02 66240   0.309E+00    0.139E+00
DAV:  16    -0.499935765838E+03   -0.32635E-02   -0.25554E-02 63105   0.215E+00    0.799E-01
DAV:  17    -0.499935750627E+03    0.15211E-04   -0.13418E-02 65025   0.159E+00    0.382E-01
DAV:  18    -0.499934892523E+03    0.85810E-03   -0.32211E-03 60720   0.973E-01    0.169E-01
DAV:  19    -0.499934876279E+03    0.16244E-04   -0.12220E-03 43815   0.463E-01    0.938E-02
DAV:  20    -0.499934919248E+03   -0.42969E-04   -0.31669E-04 28770   0.239E-01    0.593E-02
DAV:  21    -0.499934929052E+03   -0.98039E-05   -0.17533E-04 25050   0.199E-01    0.306E-02
DAV:  22    -0.499934943259E+03   -0.14207E-04   -0.11985E-04 24465   0.133E-01    0.149E-02
DAV:  23    -0.499934947252E+03   -0.39933E-05   -0.84811E-05 24180   0.147E-01
   1 F= -.49993495E+03 E0= -.49993495E+03  d E =-.255508E-32  mag=    55.9999
```

Transport needs the bands' slopes within a few kT of each edge, which a uniform mesh smooths over where a valley is narrow. So the levels were found on a 6×6×6 mesh, and its spacing was then halved at some of the places where a band bends sharply near an edge, the sharpest first. That gave 224 distinct k-points, 112 of them on the uniform mesh. 41 valence and 27 conduction levels come within 1.2 eV of the edges, and BoltzTraP2 fitted each by a Fourier series that reaches 90 Å in real space. The density, the levels and the fit took 19825 s on 60 CPUs (AMD EPYC).

These are the levels in eV that VASP returned at the 160 k-points that come nearest to either edge, with the nearest first. V1 is the highest valence level and C1 the lowest conduction level.

| k | V3 | V2 | V1 | C1 | C2 | C3 |
| --- | --- | --- | --- | --- | --- | --- |
| (0.5, 0.5, 0.5) | 5.8545 | 5.8753 | 5.8980 | 6.6507 | 6.7402 | 6.8320 |
| (0.25, 0.25, −0.417) | 5.6691 | 5.7010 | 5.7187 | 6.6367 | 6.7895 | 6.8862 |
| (0.333, 0.333, −0.417) | 5.7506 | 5.7861 | 5.7984 | 6.6416 | 6.7659 | 6.8642 |
| (0.5, 0.5, 0.417) | 5.8510 | 5.8730 | 5.8923 | 6.6525 | 6.7462 | 6.8376 |
| (0.333, 0.333, 0.5) | 5.7531 | 5.7837 | 5.8001 | 6.6421 | 6.7833 | 6.8740 |
| (0.167, 0.167, −0.333) | 5.6117 | 5.6385 | 5.6440 | 6.6422 | 6.7939 | 6.8960 |
| (0.083, 0.083, −0.417) | 5.6178 | 5.7275 | 5.7394 | 6.6426 | 6.8287 | 6.9285 |
| (0.25, 0.333, −0.417) | 5.7108 | 5.7625 | 5.7965 | 6.6428 | 6.7796 | 6.8772 |
| (0.167, 0.167, 0.5) | 5.6062 | 5.6281 | 5.6603 | 6.6431 | 6.8287 | 6.9191 |
| (0.333, 0.25, −0.417) | 5.6962 | 5.7831 | 5.7997 | 6.6431 | 6.7788 | 6.8751 |
| (0.25, 0.333, 0.5) | 5.7130 | 5.7549 | 5.7944 | 6.6448 | 6.7974 | 6.8848 |
| (0, 0, 0.5) | 5.6125 | 5.8040 | 5.8706 | 6.6451 | 6.8424 | 6.9361 |
| (0.333, 0.25, 0.5) | 5.6978 | 5.7783 | 5.7975 | 6.6453 | 6.7977 | 6.8848 |
| (0.5, 0.417, 0.5) | 5.8397 | 5.8687 | 5.8869 | 6.6540 | 6.7492 | 6.8361 |
| (0.333, 0.333, −0.333) | 5.7479 | 5.7864 | 5.7884 | 6.6476 | 6.7557 | 6.8584 |
| (0.25, 0.333, −0.333) | 5.7061 | 5.7677 | 5.7893 | 6.6483 | 6.7684 | 6.8690 |
| (0.333, 0.25, −0.333) | 5.6918 | 5.7860 | 5.7932 | 6.6487 | 6.7636 | 6.8686 |
| (0.5, 0.417, −0.417) | 5.8399 | 5.8669 | 5.8855 | 6.6557 | 6.7410 | 6.8417 |
| (0.417, 0.333, 0.5) | 5.7869 | 5.8393 | 5.8564 | 6.6489 | 6.7744 | 6.8593 |
| (0.417, 0.417, −0.417) | 5.8235 | 5.8510 | 5.8673 | 6.6490 | 6.7454 | 6.8411 |
| (0.333, 0.417, 0.5) | 5.7925 | 5.8167 | 5.8497 | 6.6491 | 6.7667 | 6.8649 |
| (0.333, 0.333, 0.417) | 5.7537 | 5.7801 | 5.7920 | 6.6494 | 6.8040 | 6.8825 |
| (0, 0.083, 0.5) | 5.6609 | 5.7857 | 5.8416 | 6.6496 | 6.8392 | 6.9296 |
| (0.333, 0.417, −0.417) | 5.7894 | 5.8191 | 5.8508 | 6.6497 | 6.7564 | 6.8542 |
| (0.417, 0.333, −0.417) | 5.7833 | 5.8407 | 5.8579 | 6.6497 | 6.7568 | 6.8530 |
| (0, 0, 0.417) | 5.6069 | 5.8011 | 5.8639 | 6.6500 | 6.8383 | 6.9342 |
| (0.083, 0, 0.5) | 5.6609 | 5.7860 | 5.8419 | 6.6500 | 6.8405 | 6.9299 |
| (0.417, 0.417, 0.417) | 5.8194 | 5.8471 | 5.8617 | 6.6508 | 6.7731 | 6.8606 |
| (0, 0.083, −0.417) | 5.6576 | 5.7835 | 5.8264 | 6.6509 | 6.8307 | 6.9281 |
| (0.083, 0, −0.417) | 5.6577 | 5.7840 | 5.8266 | 6.6509 | 6.8349 | 6.9258 |
| (0.417, 0.5, 0.5) | 5.8433 | 5.8587 | 5.8807 | 6.6542 | 6.7444 | 6.8408 |
| (0.417, 0.333, 0.417) | 5.7882 | 5.8356 | 5.8448 | 6.6537 | 6.7955 | 6.8712 |
| (0.25, 0.25, −0.25) | 5.6722 | 5.6943 | 5.7081 | 6.6540 | 6.7645 | 6.8715 |
| (0.333, 0.417, 0.417) | 5.7934 | 5.8124 | 5.8374 | 6.6540 | 6.7846 | 6.8748 |
| (0.333, 0.417, −0.333) | 5.7861 | 5.8177 | 5.8409 | 6.6551 | 6.7561 | 6.8484 |
| (0.417, 0.333, −0.333) | 5.7787 | 5.8386 | 5.8496 | 6.6554 | 6.7472 | 6.8561 |
| (0.417, 0.5, −0.417) | 5.8426 | 5.8577 | 5.8779 | 6.6556 | 6.7483 | 6.8343 |
| (0.5, 0.417, 0.417) | 5.8362 | 5.8665 | 5.8781 | 6.6559 | 6.7674 | 6.8415 |
| (0.417, 0.5, 0.417) | 5.8391 | 5.8560 | 5.8729 | 6.6565 | 6.7519 | 6.8552 |
| (0.083, 0.083, 0.417) | 5.6191 | 5.7256 | 5.7716 | 6.6566 | 6.8423 | 6.9341 |
| (0.167, 0.333, 0.5) | 5.6893 | 5.7643 | 5.8046 | 6.6572 | 6.8134 | 6.8912 |
| (0.5, 0.5, 0.333) | 5.8435 | 5.8672 | 5.8768 | 6.6574 | 6.7627 | 6.8529 |
| (0, 0.083, 0.417) | 5.6561 | 5.7824 | 5.8451 | 6.6580 | 6.8402 | 6.9281 |
| (0.333, 0.333, −0.25) | 5.7452 | 5.7740 | 5.7840 | 6.6580 | 6.7552 | 6.8610 |
| (0.167, 0.333, −0.333) | 5.6814 | 5.7808 | 5.8078 | 6.6582 | 6.7845 | 6.8806 |
| (0.25, 0.417, 0.5) | 5.7701 | 5.8080 | 5.8454 | 6.6586 | 6.7839 | 6.8769 |
| (0.083, 0, 0.417) | 5.6559 | 5.7826 | 5.8454 | 6.6589 | 6.8383 | 6.9292 |
| (0.333, 0.167, 0.5) | 5.6710 | 5.7835 | 5.8061 | 6.6591 | 6.8079 | 6.8912 |
| (0.417, 0.25, 0.5) | 5.7527 | 5.8335 | 5.8498 | 6.6592 | 6.7918 | 6.8717 |
| (0.333, 0.167, −0.333) | 5.6661 | 5.7954 | 5.8092 | 6.6596 | 6.7744 | 6.8751 |
| (0.25, 0.333, −0.25) | 5.7005 | 5.7684 | 5.7746 | 6.6596 | 6.7662 | 6.8648 |
| (0.5, 0.417, −0.333) | 5.8373 | 5.8617 | 5.8744 | 6.6606 | 6.7443 | 6.8569 |
| (0.417, 0.5, −0.333) | 5.8387 | 5.8533 | 5.8651 | 6.6601 | 6.7631 | 6.8385 |
| (0.333, 0.25, −0.25) | 5.6863 | 5.7799 | 5.7856 | 6.6603 | 6.7557 | 6.8691 |
| (0.083, 0, −0.333) | 5.6483 | 5.7770 | 5.8025 | 6.6610 | 6.8231 | 6.9145 |
| (0, 0.083, −0.333) | 5.6481 | 5.7764 | 5.8024 | 6.6614 | 6.8167 | 6.9228 |
| (0.5, 0.417, 0.333) | 5.8326 | 5.8613 | 5.8616 | 6.6614 | 6.7906 | 6.8567 |
| (0.333, 0.333, 0.333) | 5.7518 | 5.7752 | 5.7755 | 6.6620 | 6.8228 | 6.8871 |
| (0.417, 0.417, −0.25) | 5.8157 | 5.8390 | 5.8413 | 6.6620 | 6.7595 | 6.8590 |
| (0.417, 0.5, 0.333) | 5.8342 | 5.8506 | 5.8568 | 6.6622 | 6.7685 | 6.8715 |
| (0, 0.167, 0.5) | 5.7226 | 5.7345 | 5.7626 | 6.6624 | 6.8318 | 6.9141 |
| (0.25, 0.417, −0.333) | 5.7616 | 5.8137 | 5.8466 | 6.6631 | 6.7706 | 6.8623 |
| (0.083, −0.083, 0.5) | 5.7112 | 5.8071 | 5.8695 | 6.6636 | 6.8351 | 6.9150 |
| (0, 0, 0.333) | 5.5925 | 5.7932 | 5.8451 | 6.6637 | 6.8273 | 6.9271 |
| (0.5, 0.333, 0.5) | 5.8121 | 5.8574 | 5.8689 | 6.6637 | 6.7703 | 6.8464 |
| (0.333, 0.5, 0.5) | 5.8181 | 5.8328 | 5.8581 | 6.6639 | 6.7562 | 6.8592 |
| (0.167, 0, 0.5) | 5.7226 | 5.7362 | 5.7635 | 6.6640 | 6.8347 | 6.9142 |
| (0.417, 0.25, −0.333) | 5.7444 | 5.8356 | 5.8512 | 6.6644 | 6.7580 | 6.8666 |
| (0.5, 0.5, 0.25) | 5.8365 | 5.8564 | 5.8601 | 6.6647 | 6.7852 | 6.8726 |
| (0.417, −0.417, 0.5) | 5.8457 | 5.8522 | 5.8653 | 6.6668 | 6.7508 | 6.8414 |
| (0.417, 0.5, −0.25) | 5.8334 | 5.8467 | 5.8473 | 6.6670 | 6.7853 | 6.8527 |
| (0.5, 0.417, −0.25) | 5.8322 | 5.8550 | 5.8571 | 6.6679 | 6.7580 | 6.8760 |
| (0.167, −0.167, 0.5) | 5.7833 | 5.8147 | 5.8664 | 6.7084 | 6.8165 | 6.8760 |
| (0.167, 0, −0.333) | 5.7126 | 5.7264 | 5.7323 | 6.6680 | 6.8157 | 6.8964 |
| (0, 0.167, −0.333) | 5.7109 | 5.7272 | 5.7284 | 6.6681 | 6.8064 | 6.9091 |
| (0.5, 0.333, −0.333) | 5.8150 | 5.8511 | 5.8661 | 6.6704 | 6.7436 | 6.8652 |
| (0.333, 0.5, −0.333) | 5.8173 | 5.8283 | 5.8539 | 6.6694 | 6.7701 | 6.8416 |
| (0.333, 0.333, −0.167) | 5.7421 | 5.7597 | 5.7790 | 6.6705 | 6.7647 | 6.8720 |
| (0.417, −0.417, −0.333) | 5.8405 | 5.8490 | 5.8493 | 6.6721 | 6.7907 | 6.8392 |
| (0.5, 0.5, 0.167) | 5.8346 | 5.8376 | 5.8543 | 6.6730 | 6.8080 | 6.8877 |
| (0.5, 0.333, 0.333) | 5.8125 | 5.8401 | 5.8525 | 6.6735 | 6.8124 | 6.8682 |
| (0.417, −0.417, 0.333) | 5.8409 | 5.8470 | 5.8535 | 6.6736 | 6.7488 | 6.8732 |
| (0, 0.083, 0.333) | 5.6446 | 5.7746 | 5.8357 | 6.6745 | 6.8335 | 6.9214 |
| (0.333, 0.5, 0.333) | 5.8126 | 5.8256 | 5.8298 | 6.6747 | 6.7808 | 6.8788 |
| (0.167, 0.167, −0.167) | 5.6166 | 5.6220 | 5.6466 | 6.6753 | 6.7722 | 6.8796 |
| (0.083, 0, 0.333) | 5.6444 | 5.7747 | 5.8360 | 6.6757 | 6.8284 | 6.9255 |
| (0.333, −0.333, 0.5) | 5.8311 | 5.8330 | 5.8567 | 6.7045 | 6.7772 | 6.8557 |
| (0.167, 0.167, 0.333) | 5.5914 | 5.6248 | 5.6411 | 6.6777 | 6.8402 | 6.9216 |
| (0.083, −0.083, −0.333) | 5.7009 | 5.7966 | 5.8448 | 6.6809 | 6.8281 | 6.9052 |
| (0.083, −0.083, 0.333) | 5.7006 | 5.7961 | 5.8450 | 6.6822 | 6.8159 | 6.9108 |
| (0.5, 0.5, 0) | 5.8208 | 5.8314 | 5.8501 | 6.6824 | 6.8308 | 6.8960 |
| (0, 0, 0.25) | 5.5869 | 5.7827 | 5.8180 | 6.6832 | 6.8123 | 6.9144 |
| (0.333, 0.5, −0.167) | 5.8104 | 5.8192 | 5.8227 | 6.6845 | 6.8100 | 6.8567 |
| (0.167, 0.333, 0.333) | 5.6841 | 5.7484 | 5.7705 | 6.6862 | 6.8407 | 6.8936 |
| (0.167, 0.333, −0.167) | 5.6691 | 5.7802 | 5.7812 | 6.6865 | 6.7840 | 6.8710 |
| (0.417, 0.083, −0.333) | 5.7200 | 5.8349 | 5.8474 | 6.7051 | 6.7841 | 6.8622 |
| (0.5, 0.333, −0.167) | 5.8085 | 5.8354 | 5.8407 | 6.6876 | 6.7559 | 6.8952 |
| (0.083, 0.417, −0.333) | 5.7376 | 5.8179 | 5.8459 | 6.6981 | 6.8086 | 6.8775 |
| (0.333, 0.167, −0.167) | 5.6542 | 5.7841 | 5.7936 | 6.6891 | 6.7580 | 6.8769 |
| (0.5, 0.333, 0.167) | 5.8021 | 5.8188 | 5.8450 | 6.6937 | 6.8250 | 6.8972 |
| (0.333, 0.333, 0.167) | 5.7398 | 5.7429 | 5.7670 | 6.6894 | 6.8339 | 6.8915 |
| (0.167, −0.167, 0.333) | 5.7788 | 5.8042 | 5.8446 | 6.7251 | 6.7966 | 6.8694 |
| (0.333, 0.167, 0.333) | 5.6630 | 5.7709 | 5.7736 | 6.6898 | 6.8270 | 6.8975 |
| (0.5, 0.167, −0.333) | 5.7648 | 5.8375 | 5.8445 | 6.7074 | 6.7728 | 6.8682 |
| (0.167, −0.167, −0.333) | 5.7793 | 5.8058 | 5.8442 | 6.7233 | 6.8198 | 6.8765 |
| (0.333, −0.333, 0.333) | 5.8299 | 5.8307 | 5.8432 | 6.7123 | 6.7553 | 6.8760 |
| (0, 0.167, 0.333) | 5.7054 | 5.7249 | 5.7750 | 6.6918 | 6.8340 | 6.9106 |
| (0.333, −0.333, −0.333) | 5.8292 | 5.8339 | 5.8424 | 6.7086 | 6.8187 | 6.8462 |
| (0.5, 0.167, 0.5) | 5.7715 | 5.8351 | 5.8421 | 6.7013 | 6.8046 | 6.8563 |
| (0.333, 0.333, 0) | 5.7378 | 5.7409 | 5.7679 | 6.6923 | 6.8029 | 6.8939 |
| (0.417, 0, −0.333) | 5.7180 | 5.8348 | 5.8412 | 6.7316 | 6.7961 | 6.8435 |
| (0.333, 0.5, 0.167) | 5.7979 | 5.8134 | 5.8275 | 6.6933 | 6.8199 | 6.8884 |
| (0.333, −0.333, 0) | 5.7954 | 5.8322 | 5.8407 | 6.7318 | 6.8056 | 6.9024 |
| (0.417, 0, −0.25) | 5.7108 | 5.8343 | 5.8403 | 6.7453 | 6.7835 | 6.8442 |
| (0, 0.417, −0.333) | 5.7328 | 5.8194 | 5.8398 | 6.7205 | 6.8204 | 6.8657 |
| (0.167, 0, 0.333) | 5.7050 | 5.7252 | 5.7763 | 6.6949 | 6.8263 | 6.9085 |
| (0.5, 0.333, 0) | 5.7933 | 5.8184 | 5.8393 | 6.7013 | 6.7954 | 6.9029 |
| (0.5, 0.167, 0.333) | 5.7599 | 5.8180 | 5.8391 | 6.7203 | 6.8169 | 6.8631 |
| (0, 0.417, −0.25) | 5.7248 | 5.8196 | 5.8391 | 6.7313 | 6.8219 | 6.8698 |
| (0, 0.083, 0.25) | 5.6422 | 5.7647 | 5.8151 | 6.6954 | 6.8210 | 6.9086 |
| (0.333, −0.333, −0.167) | 5.8032 | 5.8324 | 5.8387 | 6.7214 | 6.8298 | 6.8778 |
| (0.5, 0.083, 0.5) | 5.7652 | 5.8238 | 5.8386 | 6.7245 | 6.8097 | 6.8433 |
| (0.5, 0.083, 0.417) | 5.7625 | 5.8190 | 5.8378 | 6.7320 | 6.8122 | 6.8419 |
| (0.167, 0.5, 0.5) | 5.7903 | 5.8153 | 5.8239 | 6.6966 | 6.7977 | 6.8681 |
| (0.5, 0.083, −0.417) | 5.7603 | 5.8302 | 5.8377 | 6.7244 | 6.8009 | 6.8460 |
| (0.083, 0, 0.25) | 5.6422 | 5.7647 | 5.8155 | 6.6969 | 6.8135 | 6.9178 |
| (0.167, 0.5, −0.333) | 5.7788 | 5.8108 | 5.8374 | 6.7004 | 6.8023 | 6.8715 |
| (0.5, 0, 0.5) | 5.7636 | 5.8196 | 5.8374 | 6.7364 | 6.8091 | 6.8356 |
| (0.083, 0.417, 0.5) | 5.7484 | 5.8071 | 5.8312 | 6.6972 | 6.8214 | 6.8726 |
| (0.5, 0, 0.417) | 5.7590 | 5.8213 | 5.8366 | 6.7403 | 6.8073 | 6.8344 |
| (0.333, 0.5, 0) | 5.7881 | 5.8137 | 5.8238 | 6.6979 | 6.8350 | 6.8860 |
| (0.083, 0.083, 0.25) | 5.5943 | 5.7105 | 5.7620 | 6.6980 | 6.8233 | 6.9192 |
| (0.417, 0, −0.417) | 5.7230 | 5.8318 | 5.8363 | 6.7254 | 6.8056 | 6.8452 |
| (0.417, −0.083, −0.25) | 5.7162 | 5.8359 | 5.8360 | 6.7617 | 6.7991 | 6.8300 |
| (0.333, −0.333, 0.167) | 5.8040 | 5.8330 | 5.8359 | 6.7260 | 6.7694 | 6.8960 |
| (0.5, 0.083, 0.333) | 5.7519 | 5.8179 | 5.8356 | 6.7460 | 6.8084 | 6.8401 |
| (0.083, −0.417, 0.25) | 5.7243 | 5.8225 | 5.8348 | 6.7467 | 6.8180 | 6.8631 |
| (0.5, 0.083, −0.333) | 5.7535 | 5.8334 | 5.8346 | 6.7318 | 6.7870 | 6.8527 |
| (0, 0.417, −0.417) | 5.7397 | 5.8148 | 5.8343 | 6.7153 | 6.8224 | 6.8606 |
| (0.5, 0, 0.333) | 5.7494 | 5.8238 | 5.8341 | 6.7514 | 6.7986 | 6.8350 |
| (0.417, 0.083, 0.5) | 5.7275 | 5.8282 | 5.8341 | 6.7037 | 6.8090 | 6.8626 |
| (0, 0.333, 0.5) | 5.6553 | 5.7843 | 5.8135 | 6.7010 | 6.8217 | 6.8756 |
| (0, 0.333, −0.333) | 5.6514 | 5.8018 | 5.8254 | 6.7017 | 6.8071 | 6.8777 |
| (0.5, 0.083, 0.25) | 5.7408 | 5.8177 | 5.8318 | 6.7640 | 6.7961 | 6.8437 |
| (0.417, −0.083, −0.417) | 5.7272 | 5.8301 | 5.8316 | 6.7379 | 6.8105 | 6.8374 |
| (0.5, 0.167, 0.167) | 5.7429 | 5.8138 | 5.8315 | 6.7490 | 6.7933 | 6.8825 |
| (0.167, 0, −0.167) | 5.7054 | 5.7078 | 5.7298 | 6.7029 | 6.7880 | 6.8715 |
| (0, 0.167, −0.167) | 5.7042 | 5.7080 | 5.7256 | 6.7033 | 6.7854 | 6.8893 |
| (0.333, −0.167, −0.167) | 5.7477 | 5.8290 | 5.8306 | 6.7650 | 6.8119 | 6.8340 |
| (0, 0, 0.167) | 5.5923 | 5.7725 | 5.7892 | 6.7042 | 6.7969 | 6.8994 |
| (0.5, 0, 0.25) | 5.7422 | 5.8236 | 5.8297 | 6.7673 | 6.7856 | 6.8401 |
| (0.167, −0.333, 0.167) | 5.7405 | 5.8250 | 5.8289 | 6.7589 | 6.7954 | 6.8716 |
| (0.333, −0.167, −0.333) | 5.7644 | 5.8222 | 5.8287 | 6.7427 | 6.8173 | 6.8460 |
| (0.167, −0.333, 0.333) | 5.7589 | 5.8153 | 5.8286 | 6.7388 | 6.7887 | 6.8485 |
| (0.333, 0, −0.333) | 5.6470 | 5.8116 | 5.8256 | 6.7067 | 6.7988 | 6.8594 |
| (0.083, −0.417, 0.417) | 5.7394 | 5.8158 | 5.8275 | 6.7269 | 6.8179 | 6.8445 |
| (0.5, 0.167, −0.167) | 5.7655 | 5.8263 | 5.8273 | 6.7309 | 6.7537 | 6.8911 |
| (0.083, 0.5, −0.333) | 5.7714 | 5.8083 | 5.8269 | 6.7191 | 6.8233 | 6.8672 |
| (0.417, 0, 0.5) | 5.7242 | 5.8265 | 5.8267 | 6.7279 | 6.8102 | 6.8456 |
| (0.333, 0, 0.5) | 5.6472 | 5.7963 | 5.8140 | 6.7079 | 6.8160 | 6.8673 |

BoltzTraP2 returned 5.8978 eV for the valence band's top and 6.6366 eV for the conduction band's bottom. Their difference is a gap of 0.739 eV, against 0.435 eV in the run that relaxed the cell, which had rVV10 and other settings, and no Hubbard term. The gap is left as it is, with no hybrid's correction.

A series can swing between its points, so 36 further k-points beside the edges were calculated and kept out of the fit:

| k | V1 calculated | V1 fitted | C1 calculated | C1 fitted |
| --- | --- | --- | --- | --- |
| (0.012, −0.005, −0.493) | 5.8702 | 5.8704 | 6.6453 | 6.6453 |
| (0.009, 0.026, 0.481) | 5.8661 | 5.8669 | 6.6459 | 6.6459 |
| (−0.032, 0.016, −0.453) | 5.8684 | 5.8693 | 6.6488 | 6.6488 |
| (−0.059, 0.068, 0.462) | 5.8687 | 5.8700 | 6.6571 | 6.6569 |
| (0.178, 0.162, −0.493) | 5.6664 | 5.6622 | 6.6424 | 6.6424 |
| (0.175, 0.193, 0.481) | 5.6746 | 5.6721 | 6.6450 | 6.6452 |
| (0.135, 0.183, −0.453) | 5.6779 | 5.6618 | 6.6404 | 6.6405 |
| (0.108, 0.235, 0.462) | 5.7347 | 5.7026 | 6.6579 | 6.6581 |
| (0.178, 0.162, −0.326) | 5.6506 | 5.6452 | 6.6430 | 6.6430 |
| (0.175, 0.193, −0.352) | 5.6635 | 5.6544 | 6.6397 | 6.6401 |
| (0.135, 0.183, −0.286) | 5.6623 | 5.6470 | 6.6507 | 6.6501 |
| (0.108, 0.235, −0.371) | 5.7388 | 5.6973 | 6.6488 | 6.6487 |
| (0.178, −0.171, −0.493) | 5.8658 | 5.8651 | 6.7132 | 6.7127 |
| (0.175, −0.141, 0.481) | 5.8631 | 5.8627 | 6.7044 | 6.7051 |
| (0.135, −0.15, −0.453) | 5.8656 | 5.8646 | 6.6958 | 6.6964 |
| (0.108, −0.099, 0.462) | 5.8678 | 5.8666 | 6.6742 | 6.6746 |
| (0.345, 0.329, −0.493) | 5.8071 | 5.8048 | 6.6422 | 6.6422 |
| (0.342, 0.359, 0.481) | 5.8157 | 5.8170 | 6.6442 | 6.6442 |
| (0.301, 0.349, −0.453) | 5.8052 | 5.8023 | 6.6418 | 6.6418 |
| (0.274, 0.401, 0.462) | 5.8349 | 5.8312 | 6.6546 | 6.6546 |
| (0.345, 0.329, −0.326) | 5.7952 | 5.7924 | 6.6488 | 6.6489 |
| (0.342, 0.359, −0.352) | 5.8075 | 5.8089 | 6.6476 | 6.6475 |
| (0.301, 0.349, −0.286) | 5.7856 | 5.7834 | 6.6537 | 6.6538 |
| (0.274, 0.401, −0.371) | 5.8420 | 5.8397 | 6.6541 | 6.6541 |
| (−0.488, 0.329, −0.493) | 5.8659 | 5.8673 | 6.6671 | 6.6672 |
| (−0.491, 0.359, 0.481) | 5.8714 | 5.8716 | 6.6618 | 6.6617 |
| (0.468, 0.349, −0.453) | 5.8760 | 5.8755 | 6.6557 | 6.6556 |
| (0.441, 0.401, 0.462) | 5.8734 | 5.8737 | 6.6497 | 6.6496 |
| (−0.488, 0.495, 0.341) | 5.8779 | 5.8779 | 6.6569 | 6.6569 |
| (−0.491, −0.474, 0.315) | 5.8732 | 5.8739 | 6.6587 | 6.6588 |
| (0.468, −0.484, 0.381) | 5.8829 | 5.8826 | 6.6558 | 6.6559 |
| (0.441, −0.432, 0.295) | 5.8566 | 5.8565 | 6.6701 | 6.6701 |
| (−0.488, 0.495, −0.493) | 5.8974 | 5.8974 | 6.6509 | 6.6509 |
| (−0.491, −0.474, 0.481) | 5.8965 | 5.8964 | 6.6509 | 6.6508 |
| (0.468, −0.484, −0.453) | 5.8920 | 5.8918 | 6.6526 | 6.6526 |
| (0.441, −0.432, 0.462) | 5.8766 | 5.8762 | 6.6608 | 6.6607 |

Over all the bands, weighted by how near each level is to its edge, the root mean square miss is 4.4 meV. The series doesn't overshoot the calculated edges.

#### Valleys and band edges

A valley is a minimum of a band's distance from the gap. Minima with a barrier of under 15 meV between them count as one valley, which is placed at a point of symmetry if it holds one, and its depth is that of its lowest point. These lie within 0.3 eV of their edge. Copies are those that symmetry makes, less any that are joined in that way, and more copies or bands hold more carriers at the same energy. Each band here holds one electron to a cell, since the two spins are counted apart.

| Carriers | k | Depth (eV) | Copies | Bands |
| --- | --- | --- | --- | --- |
| holes | (0.5, 0.5, 0.5) | 0.000 | 1 | 1 |
| holes | (0.5, 0.5, 0.5) | 0.023 | 1 | 1 |
| holes | (0, 0, 0.5) | 0.026 | 1 | 1 |
| holes | (0.5, 0.5, 0.5) | 0.044 | 1 | 1 |
| holes | (0.5, 0.5, 0.5) | 0.060 | 1 | 2 |
| holes | (0.5, 0.5, 0.5) | 0.098 | 1 | 2 |
| holes | (0.5, 0.5, 0.5) | 0.138 | 1 | 1 |
| electrons | (0, 0, 0.5) | 0.000 | 1 | 1 |
| electrons | (0.5, 0.5, 0.5) | 0.104 | 1 | 1 |
| electrons | (0.5, 0, 0.5) | 0.192 | 1 | 1 |
| electrons | (0.5, 0.5, 0.5) | 0.261 | 1 | 1 |

The highest valence band is 0.30 eV wide among the calculated points, and the lowest conduction band 0.14 eV.

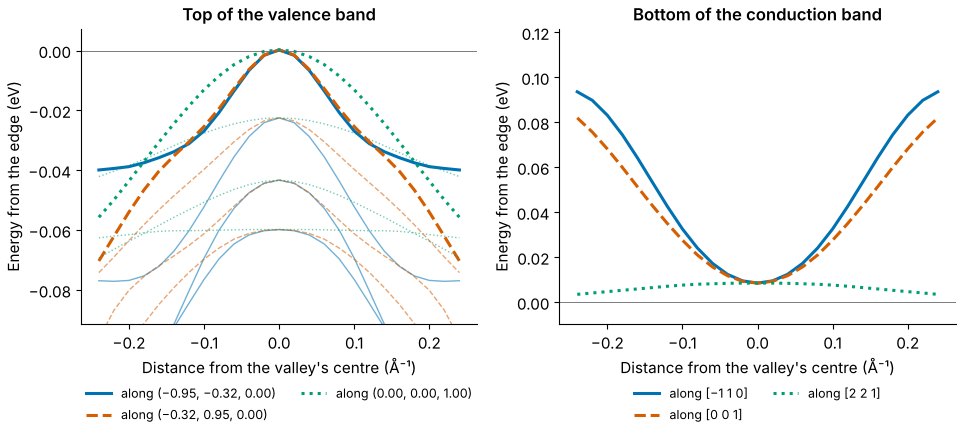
The interpolated bands of ordering F2-9 of FeCuNiO3 (F2) near each edge, in r²SCAN+U, along the three principal axes of that side's conductivity. Thick lines are the band at the edge, and thin ones any of the next three that come into view. The two panels have their own scales.

The band at the holes' edge, in eV from that edge, through k = (0.5, 0.5, 0.5):

| Distance (Å⁻¹) | Along (−0.95, −0.32, 0.00) | Along (−0.32, 0.95, 0.00) | Along (0.00, 0.00, 1.00) |
| --- | --- | --- | --- |
| −0.24 | −0.0399 | −0.0703 | −0.0557 |
| −0.22 | −0.0394 | −0.0621 | −0.0499 |
| −0.20 | −0.0388 | −0.0540 | −0.0436 |
| −0.18 | −0.0375 | −0.0466 | −0.0371 |
| −0.16 | −0.0358 | −0.0403 | −0.0306 |
| −0.14 | −0.0338 | −0.0352 | −0.0244 |
| −0.12 | −0.0311 | −0.0305 | −0.0185 |
| −0.10 | −0.0269 | −0.0254 | −0.0131 |
| −0.08 | −0.0207 | −0.0194 | −0.0085 |
| −0.06 | −0.0135 | −0.0127 | −0.0047 |
| −0.04 | −0.0066 | −0.0063 | −0.0020 |
| −0.02 | −0.0016 | −0.0015 | −0.0003 |
| 0.00 | 0.0002 | 0.0002 | 0.0002 |
| 0.02 | −0.0016 | −0.0015 | −0.0003 |
| 0.04 | −0.0066 | −0.0063 | −0.0020 |
| 0.06 | −0.0135 | −0.0127 | −0.0047 |
| 0.08 | −0.0207 | −0.0194 | −0.0085 |
| 0.10 | −0.0269 | −0.0254 | −0.0131 |
| 0.12 | −0.0311 | −0.0305 | −0.0185 |
| 0.14 | −0.0338 | −0.0352 | −0.0244 |
| 0.16 | −0.0358 | −0.0403 | −0.0306 |
| 0.18 | −0.0375 | −0.0466 | −0.0371 |
| 0.20 | −0.0388 | −0.0540 | −0.0436 |
| 0.22 | −0.0394 | −0.0621 | −0.0499 |
| 0.24 | −0.0399 | −0.0703 | −0.0557 |

Its rise is its mean move away from the gap at ±0.04 Å⁻¹, and a parabola has m/mₑ = 3.81 eV Å² × k² over that rise. These masses are the fitted series' at this one point, and the next section's average over all the warm carriers. A rise that is smaller than the fit's miss of 4.4 meV gives only a rough one.

| Along | Rise (meV) | Mass (mₑ) |
| --- | --- | --- |
| (−0.95, −0.32, 0.00) | 6.80 | 0.90 |
| (−0.32, 0.95, 0.00) | 6.50 | 0.94 |
| (0.00, 0.00, 1.00) | 2.20 | 2.8 |

The band at the electrons' edge, in eV from that edge, through k = (0, 0, 0.5):

| Distance (Å⁻¹) | Along [−1 1 0] | Along [0 0 1] | Along [2 2 1] |
| --- | --- | --- | --- |
| −0.24 | 0.0936 | 0.0820 | 0.0035 |
| −0.22 | 0.0898 | 0.0757 | 0.0041 |
| −0.20 | 0.0832 | 0.0682 | 0.0047 |
| −0.18 | 0.0745 | 0.0600 | 0.0053 |
| −0.16 | 0.0643 | 0.0514 | 0.0059 |
| −0.14 | 0.0534 | 0.0430 | 0.0065 |
| −0.12 | 0.0426 | 0.0350 | 0.0071 |
| −0.10 | 0.0326 | 0.0276 | 0.0076 |
| −0.08 | 0.0241 | 0.0210 | 0.0080 |
| −0.06 | 0.0173 | 0.0157 | 0.0082 |
| −0.04 | 0.0124 | 0.0118 | 0.0084 |
| −0.02 | 0.0095 | 0.0093 | 0.0085 |
| 0.00 | 0.0085 | 0.0085 | 0.0085 |
| 0.02 | 0.0095 | 0.0093 | 0.0085 |
| 0.04 | 0.0124 | 0.0118 | 0.0084 |
| 0.06 | 0.0173 | 0.0157 | 0.0082 |
| 0.08 | 0.0241 | 0.0210 | 0.0080 |
| 0.10 | 0.0326 | 0.0276 | 0.0076 |
| 0.12 | 0.0426 | 0.0350 | 0.0071 |
| 0.14 | 0.0534 | 0.0430 | 0.0065 |
| 0.16 | 0.0643 | 0.0514 | 0.0059 |
| 0.18 | 0.0745 | 0.0600 | 0.0053 |
| 0.20 | 0.0832 | 0.0682 | 0.0047 |
| 0.22 | 0.0898 | 0.0757 | 0.0041 |
| 0.24 | 0.0936 | 0.0820 | 0.0035 |

Its rises and masses are found in the same way. A rise that is smaller than the fit's miss gives only a rough mass.

| Along | Rise (meV) | Mass (mₑ) |
| --- | --- | --- |
| [−1 1 0] | 3.90 | 1.6 |
| [0 0 1] | 3.30 | 1.8 |
| [2 2 1] | −0.10 | flat |

#### Effective masses

The mass that counts for conduction averages over every valley and band that the carriers occupy. With one time τ between collisions, σ = ne²τ/m, so the calculated σ/τ and n give the tensor 1/m without any knowledge of τ.

For holes at 300 K, BoltzTraP2 returned these densities and conductivities, with σ/τ in 10¹⁶ S/(m s):

| Fermi level into the band (eV) | Holes per cm³ | xx | xy | xz | yy | yz | zz |
| --- | --- | --- | --- | --- | --- | --- | --- |
| −0.260 | 1.04×10¹⁶ | 0.0124 | 0.0010 | 0.0000 | 0.0098 | 0.0000 | 0.0025 |
| −0.240 | 2.26×10¹⁶ | 0.0268 | 0.0021 | 0.0001 | 0.0213 | 0.0000 | 0.0054 |
| −0.220 | 4.91×10¹⁶ | 0.0581 | 0.0046 | 0.0002 | 0.0463 | 0.0000 | 0.0118 |
| −0.200 | 1.06×10¹⁷ | 0.1259 | 0.0099 | 0.0004 | 0.1003 | 0.0000 | 0.0256 |
| −0.180 | 2.30×10¹⁷ | 0.2728 | 0.0214 | 0.0009 | 0.2174 | 0.0001 | 0.0554 |
| −0.160 | 4.99×10¹⁷ | 0.5912 | 0.0463 | 0.0020 | 0.4711 | 0.0001 | 0.1201 |
| −0.140 | 1.08×10¹⁸ | 1.2808 | 0.1004 | 0.0043 | 1.0208 | 0.0003 | 0.2601 |
| −0.120 | 2.34×10¹⁸ | 2.7737 | 0.2175 | 0.0093 | 2.2111 | 0.0007 | 0.5630 |
| −0.100 | 5.08×10¹⁸ | 5.9999 | 0.4707 | 0.0204 | 4.7854 | 0.0015 | 1.2169 |
| −0.080 | 1.10×10¹⁹ | 12.9475 | 1.0165 | 0.0450 | 10.3384 | 0.0031 | 2.6217 |
| −0.060 | 2.36×10¹⁹ | 27.8006 | 2.1852 | 0.1010 | 22.2508 | 0.0068 | 5.6092 |
| −0.040 | 5.05×10¹⁹ | 59.0858 | 4.6491 | 0.2325 | 47.5194 | 0.0145 | 11.8333 |

Between those rows, the 1.0×10¹⁷ holes per cm³ of a net doping of 10¹⁷ have this σ/τ, in the same unit:

```
    0.118367     0.009280     0.000395
    0.009280     0.094318     0.000029
    0.000395     0.000029     0.024041
```

Dividing by ne²/mₑ = 0.2818, also in that unit, gives 1/m in 1/mₑ:

```
    0.42005     0.03293     0.00140
    0.03293     0.33470     0.00010
    0.00140     0.00010     0.08531
```

Its principal masses are 2.3 along (0.95, 0.32, 0.00), 3.1 along (−0.32, 0.95, 0.00) and 12 along (0.00, 0.00, 1.00). The conductivity mass of grains side by side is their harmonic mean, 3.57 mₑ. The Fermi level lies 0.202 eV from the edge, inside the gap, where one parabolic band of free electrons would hold 1.03×10¹⁶ per cm³. The density-of-states mass is therefore (1.00×10¹⁷/1.03×10¹⁶)^(2/3) = 4.55 mₑ.

With four different tenths of the k-points left out of the fit, though never the two at the edges, the conductivity mass is 3.685, 3.578, 3.574 and 3.615. Its largest change, 0.11 mₑ, is taken as the error from the sampling.

For electrons at 300 K, BoltzTraP2 returned these densities and conductivities, with σ/τ in 10¹⁶ S/(m s):

| Fermi level into the band (eV) | Electrons per cm³ | xx | xy | xz | yy | yz | zz |
| --- | --- | --- | --- | --- | --- | --- | --- |
| −0.259 | 1.23×10¹⁶ | 0.0093 | −0.0065 | −0.0015 | 0.0074 | −0.0016 | 0.0047 |
| −0.239 | 2.66×10¹⁶ | 0.0201 | −0.0142 | −0.0032 | 0.0160 | −0.0034 | 0.0102 |
| −0.219 | 5.76×10¹⁶ | 0.0435 | −0.0307 | −0.0069 | 0.0347 | −0.0073 | 0.0222 |
| −0.199 | 1.25×10¹⁷ | 0.0944 | −0.0665 | −0.0150 | 0.0753 | −0.0159 | 0.0480 |
| −0.179 | 2.70×10¹⁷ | 0.2045 | −0.1441 | −0.0326 | 0.1631 | −0.0345 | 0.1041 |
| −0.159 | 5.86×10¹⁷ | 0.4431 | −0.3123 | −0.0706 | 0.3534 | −0.0747 | 0.2254 |
| −0.139 | 1.27×10¹⁸ | 0.9594 | −0.6761 | −0.1528 | 0.7651 | −0.1618 | 0.4880 |
| −0.119 | 2.75×10¹⁸ | 2.0743 | −1.4620 | −0.3303 | 1.6543 | −0.3496 | 1.0548 |
| −0.099 | 5.93×10¹⁸ | 4.4717 | −3.1518 | −0.7118 | 3.5663 | −0.7531 | 2.2722 |
| −0.079 | 1.27×10¹⁹ | 9.5794 | −6.7529 | −1.5237 | 7.6404 | −1.6105 | 4.8598 |
| −0.059 | 2.71×10¹⁹ | 20.2539 | −14.2824 | −3.2170 | 16.1564 | −3.3925 | 10.2412 |
| −0.039 | 5.64×10¹⁹ | 41.7129 | −29.4322 | −6.6067 | 33.2835 | −6.9332 | 20.9509 |

Between those rows, the 1.0×10¹⁷ electrons per cm³ of a net doping of 10¹⁷ have this σ/τ, in the same unit:

```
    0.075632    -0.053301    -0.012046
   -0.053301     0.060316    -0.012756
   -0.012046    -0.012756     0.038483
```

Dividing by ne²/mₑ = 0.2818, also in that unit, gives 1/m in 1/mₑ:

```
    0.26839    -0.18915    -0.04275
   -0.18915     0.21404    -0.04527
   -0.04275    -0.04527     0.13656
```

Its principal masses are 2.3 along [1 −1 0], 5.9 along [0 0 1] and over 30 along [2 2 1]. The conductivity mass of grains side by side is their harmonic mean, 4.85 mₑ. The Fermi level lies 0.205 eV from the edge, inside the gap, where one parabolic band of free electrons would hold 9.19×10¹⁵ per cm³. The density-of-states mass is therefore (1.00×10¹⁷/9.19×10¹⁵)^(2/3) = 4.91 mₑ.

With four different tenths of the k-points left out of the fit, though never the two at the edges, the conductivity mass is 4.843, 4.803, 4.837 and 4.841. Its largest change, 0.044 mₑ, is taken as the error from the sampling. BoltzTraP2's four fits and sums, for both carriers, took 35 s on 4 CPUs (AMD EPYC).

Hotter carriers reach further from the edge, where a band is no longer a parabola and other valleys begin:

| Carriers | T (K) | Lightest | Middle | Heaviest | Conductivity mass | Density-of-states mass |
| --- | --- | --- | --- | --- | --- | --- |
| holes | 300 | 2.32 | 3.09 | 11.7 | 3.57 | 4.55 |
| holes | 600 | 2.76 | 2.94 | 22.3 | 4.01 | 6.10 |
| holes | 900 | 2.95 | 2.96 | over 30 | 4.23 | 6.21 |
| electrons | 300 | 2.31 | 5.91 | over 30 | 4.85 | 4.91 |
| electrons | 600 | 4.14 | 11.1 | over 30 | 8.63 | 4.68 |
| electrons | 900 | 6.85 | 18.3 | over 30 | 14.0 | 4.57 |

#### The undoped crystal

A band holds carriers as N = 2(m kT/2πħ²)^(3/2) levels at its edge would, with m the density-of-states mass above. Heat then excites nᵢ = √(N_c N_v) exp(−E_g/2kT) of each kind. The gap is 0.739 eV, as these bands have it, and is kept at its value for atoms at rest.

| T (K) | N_c (per cm³) | N_v (per cm³) | E_g/2kT | nᵢ (per cm³) | Fermi level above the valence top (eV) |
| --- | --- | --- | --- | --- | --- |
| 300 | 2.73×10²⁰ | 2.44×10²⁰ | 14.29 | 1.61×10¹⁴ | 0.368 |
| 600 | 7.19×10²⁰ | 1.07×10²¹ | 7.14 | 6.92×10¹⁷ | 0.380 |
| 900 | 1.27×10²¹ | 2.02×10²¹ | 4.76 | 1.37×10¹⁹ | 0.387 |

### The polymorph's means

Each ordering counts by the share that it stands for at 300 K, among those that have the value.

| Ordering | Share | Holes' mass | Electrons' mass |
| --- | --- | --- | --- |
| F2-1 | 0.227 | 2.65 | 2.74 |
| F2-9 | 0.625 | 3.57 | 4.85 |
| Mean | 0.852 | 3.32 | 4.29 |

#### Limits

A mass's error bar is its largest change when a tenth of the k-points is left out of the fit. That covers the sampling alone, and not the functional or the model. Along [0 −1 −2] the holes' mass is over 3, so their motion that way would be by hopping, and band transport's values along it aren't to be believed. Along [0 −1 −1] and (0.93, 0.00, −0.36) the electrons' mass is over 3, so their motion that way would be by hopping, and band transport's values along it aren't to be believed. Two of the holes' bands meet within 0.1 eV of the edge. The series rounds such a crossing, which can move the mass by more than its error bar. U − J is 2.8 eV on Fe d, as fixed by matching HSE06's moment in this compound; 2.4 eV on Ni d, as fixed by matching HSE06's moment in this compound. For F2-1: The moments were started opposed, as in the lowest of the calculated orders that fit this cell, and the cell ended with 6.0 μB. That state is kept at every temperature. That parts the two spins' edges by 31 meV for holes and over 1.2 eV for electrons. For F2-9: The moments were started parallel, which needn't be the lowest order, and the cell ended with 56.0 μB. That state is kept at every temperature. That parts the two spins' edges by 23 meV for holes and over 1.2 eV for electrons. So these orderings differ in spin order too, which may cause some of the differences between their values. Once heat disorders the moments both spins would count alike, which can double a band's effective density of states and add up to (k/e) ln 2 to the size of its Seebeck coefficient. Any open shell's filling is the one in which the run settled, and wasn't compared with others. No Boltzmann mobility is given. Moments that heat has disordered would scatter the carriers and change their bands, which this calculation leaves out. Whether the crystal can be doped is a question for its defects.

## Thermoelectric transport

The bands are VASP's, in r²SCAN, with a Hubbard U where the polymorph has one.

### Thermoelectric transport in FeCuNiO3 (F2)

The values are means over the orderings F2-1 (23%) and F2-9 (63%), by the shares that they stand for at 300 K. The other 15% of the polymorph is left out, and may differ. Each is treated as a perfect crystal, so the scattering by disorder among them is left out. The bands, and any rates of scattering, are those of the calculation of the carriers.

### Ordering F2-1

#### From the bands alone

The Seebeck coefficient S is the mean entropy that a carrier takes with it, over its charge. It depends on how the time between collisions changes with energy, and not on its size, so with few carriers, all of one kind, the bands nearly settle it. Rigid bands are filled to each doping. Two simple models show how much it hangs on the scattering: one time for all carriers, and a rate in proportion to the density of states, as sound waves give. σ/τ is the conductivity for each second of that one time. A mean S is tr(σS)/tr σ, in which each direction counts by its conductivity, so off-diagonal terms can put it outside the three entries shown. The second model's rate can turn the sign of S, which is that model's doing and no prediction. Where heat excites about as many carriers as the doping gives, electrons and holes cancel in S, which then hangs on the gap and on the ratio of their times.

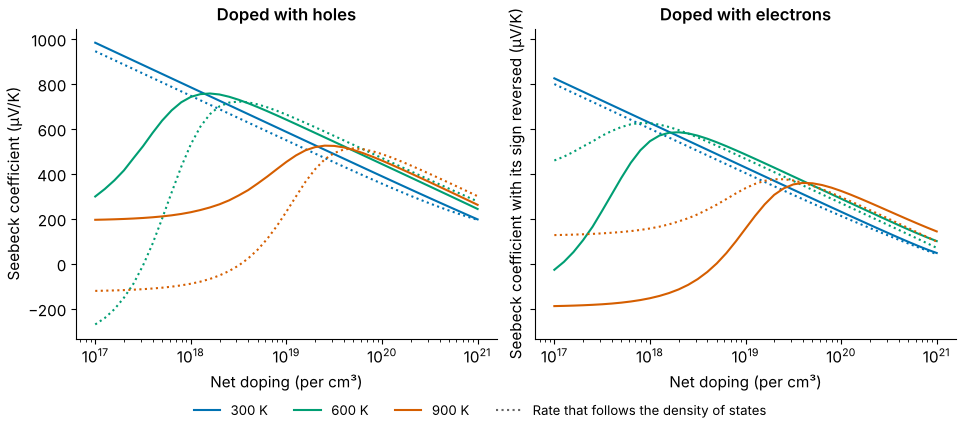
The Seebeck coefficient of ordering F2-1 of FeCuNiO3 (F2) from its bands alone, for grains side by side. Solid lines give every carrier the same time between collisions, and dotted ones a rate of scattering in proportion to the density of states.

With holes, BoltzTraP2's sums give the following, with S in μV/K:

| T (K) | Net doping per cm³ | Fermi level into the band (eV) | S xx | S yy | S zz | Mean S | Mean S in the second model | σ/τ (S/(m s)) |
| --- | --- | --- | --- | --- | --- | --- | --- | --- |
| 300 | 10¹⁷ | −0.227 | +968 | +1019 | +921 | +983 | +945 | 1.06×10¹⁵ |
| 300 | 3×10¹⁷ | −0.199 | +874 | +925 | +827 | +889 | +851 | 3.19×10¹⁵ |
| 300 | 10¹⁸ | −0.167 | +770 | +821 | +723 | +785 | +747 | 1.06×10¹⁶ |
| 300 | 3×10¹⁸ | −0.139 | +675 | +726 | +628 | +690 | +652 | 3.19×10¹⁶ |
| 300 | 10¹⁹ | −0.108 | +572 | +622 | +525 | +586 | +549 | 1.06×10¹⁷ |
| 300 | 3×10¹⁹ | −0.079 | +477 | +528 | +430 | +492 | +456 | 3.19×10¹⁷ |
| 300 | 10²⁰ | −0.047 | +375 | +423 | +327 | +389 | +356 | 1.06×10¹⁸ |
| 300 | 3×10²⁰ | −0.017 | +283 | +328 | +235 | +296 | +272 | 3.18×10¹⁸ |
| 300 | 10²¹ | +0.023 | +186 | +222 | +136 | +198 | +195 | 1.06×10¹⁹ |
| 600 | 10¹⁷ | −0.444 | +874 | +57 | −548 | +299 | −270 | 5.65×10¹⁵ |
| 600 | 3×10¹⁷ | −0.426 | +866 | +315 | −408 | +510 | −27 | 6.50×10¹⁵ |
| 600 | 10¹⁸ | −0.383 | +816 | +692 | +155 | +742 | +531 | 1.22×10¹⁶ |
| 600 | 3×10¹⁸ | −0.329 | +733 | +742 | +561 | +733 | +722 | 3.28×10¹⁶ |
| 600 | 10¹⁹ | −0.268 | +631 | +658 | +558 | +641 | +663 | 1.08×10¹⁷ |
| 600 | 3×10¹⁹ | −0.211 | +537 | +565 | +473 | +547 | +573 | 3.23×10¹⁷ |
| 600 | 10²⁰ | −0.148 | +433 | +462 | +370 | +443 | +470 | 1.08×10¹⁸ |
| 600 | 3×10²⁰ | −0.089 | +339 | +366 | +275 | +349 | +377 | 3.23×10¹⁸ |
| 600 | 10²¹ | −0.018 | +235 | +259 | +168 | +244 | +277 | 1.08×10¹⁹ |
| 900 | 10¹⁷ | −0.467 | +637 | +35 | −432 | +196 | −121 | 1.22×10¹⁷ |
| 900 | 3×10¹⁷ | −0.466 | +637 | +43 | −430 | +203 | −113 | 1.22×10¹⁷ |
| 900 | 10¹⁸ | −0.462 | +637 | +71 | −423 | +229 | −89 | 1.24×10¹⁷ |
| 900 | 3×10¹⁸ | −0.451 | +635 | +151 | −397 | +299 | −14 | 1.30×10¹⁷ |
| 900 | 10¹⁹ | −0.415 | +613 | +363 | −255 | +453 | +232 | 1.69×10¹⁷ |
| 900 | 3×10¹⁹ | −0.348 | +552 | +511 | +143 | +525 | +488 | 3.50×10¹⁷ |
| 900 | 10²⁰ | −0.257 | +455 | +468 | +345 | +459 | +488 | 1.09×10¹⁸ |
| 900 | 3×10²⁰ | −0.170 | +360 | +379 | +291 | +367 | +404 | 3.24×10¹⁸ |
| 900 | 10²¹ | −0.068 | +255 | +273 | +190 | +262 | +301 | 1.08×10¹⁹ |

With four different tenths of the k-points left out of the fit, the mean S at 300 K and 10¹⁹ holes per cm³ is +586.5, +586.5, +586.7 and +587.1.

With electrons, BoltzTraP2's sums give the following, with S in μV/K:

| T (K) | Net doping per cm³ | Fermi level into the band (eV) | S xx | S yy | S zz | Mean S | Mean S in the second model | σ/τ (S/(m s)) |
| --- | --- | --- | --- | --- | --- | --- | --- | --- |
| 300 | 10¹⁷ | −0.189 | −777 | −830 | −808 | −825 | −799 | 1.03×10¹⁵ |
| 300 | 3×10¹⁷ | −0.161 | −683 | −735 | −713 | −730 | −705 | 3.08×10¹⁵ |
| 300 | 10¹⁸ | −0.130 | −579 | −632 | −609 | −626 | −601 | 1.03×10¹⁶ |
| 300 | 3×10¹⁸ | −0.101 | −484 | −537 | −515 | −532 | −506 | 3.08×10¹⁶ |
| 300 | 10¹⁹ | −0.069 | −381 | −433 | −411 | −428 | −403 | 1.02×10¹⁷ |
| 300 | 3×10¹⁹ | −0.040 | −287 | −339 | −317 | −334 | −311 | 3.06×10¹⁷ |
| 300 | 10²⁰ | −0.004 | −185 | −237 | −214 | −231 | −213 | 1.01×10¹⁸ |
| 300 | 3×10²⁰ | +0.037 | −99 | −146 | −122 | −140 | −128 | 2.92×10¹⁸ |
| 300 | 10²¹ | +0.119 | −20 | −56 | −19 | −48 | −43 | 8.13×10¹⁸ |
| 600 | 10¹⁷ | −0.365 | +864 | −212 | −629 | +27 | −459 | 5.44×10¹⁵ |
| 600 | 3×10¹⁷ | −0.347 | +822 | −410 | −659 | −220 | −565 | 5.88×10¹⁵ |
| 600 | 10¹⁸ | −0.304 | +468 | −607 | −645 | −545 | −625 | 1.02×10¹⁶ |
| 600 | 3×10¹⁸ | −0.250 | −240 | −587 | −574 | −572 | −566 | 2.68×10¹⁶ |
| 600 | 10¹⁹ | −0.188 | −442 | −493 | −475 | −486 | −467 | 8.78×10¹⁶ |
| 600 | 3×10¹⁹ | −0.130 | −382 | −399 | −382 | −393 | −373 | 2.62×10¹⁷ |
| 600 | 10²⁰ | −0.064 | −287 | −296 | −279 | −290 | −270 | 8.62×10¹⁷ |
| 600 | 3×10²⁰ | +0.003 | −207 | −202 | −189 | −196 | −176 | 2.49×10¹⁸ |
| 600 | 10²¹ | +0.105 | −174 | −104 | −114 | −101 | −71 | 7.14×10¹⁸ |
| 900 | 10¹⁷ | −0.358 | +637 | +27 | −434 | +188 | −128 | 1.21×10¹⁷ |
| 900 | 3×10¹⁷ | −0.357 | +637 | +19 | −436 | +181 | −135 | 1.21×10¹⁷ |
| 900 | 10¹⁸ | −0.353 | +637 | −9 | −441 | +153 | −157 | 1.20×10¹⁷ |
| 900 | 3×10¹⁸ | −0.342 | +632 | −85 | −453 | +74 | −216 | 1.19×10¹⁷ |
| 900 | 10¹⁹ | −0.305 | +579 | −274 | −461 | −157 | −336 | 1.33×10¹⁷ |
| 900 | 3×10¹⁹ | −0.238 | +238 | −384 | −423 | −350 | −372 | 2.40×10¹⁷ |
| 900 | 10²⁰ | −0.145 | −257 | −329 | −344 | −324 | −297 | 7.14×10¹⁷ |
| 900 | 3×10²⁰ | −0.052 | −298 | −240 | −257 | −239 | −204 | 2.05×10¹⁸ |
| 900 | 10²¹ | +0.069 | −236 | −142 | −170 | −144 | −99 | 5.97×10¹⁸ |

With four different tenths of the k-points left out of the fit, the mean S at 300 K and 10¹⁹ electrons per cm³ is −427.7, −427.9, −428.4 and −427.9.

### Ordering F2-9

#### From the bands alone

The Seebeck coefficient S is the mean entropy that a carrier takes with it, over its charge. It depends on how the time between collisions changes with energy, and not on its size, so with few carriers, all of one kind, the bands nearly settle it. Rigid bands are filled to each doping. Two simple models show how much it hangs on the scattering: one time for all carriers, and a rate in proportion to the density of states, as sound waves give. σ/τ is the conductivity for each second of that one time. A mean S is tr(σS)/tr σ, in which each direction counts by its conductivity, so off-diagonal terms can put it outside the three entries shown. The second model's rate can turn the sign of S, which is that model's doing and no prediction. Where heat excites about as many carriers as the doping gives, electrons and holes cancel in S, which then hangs on the gap and on the ratio of their times.

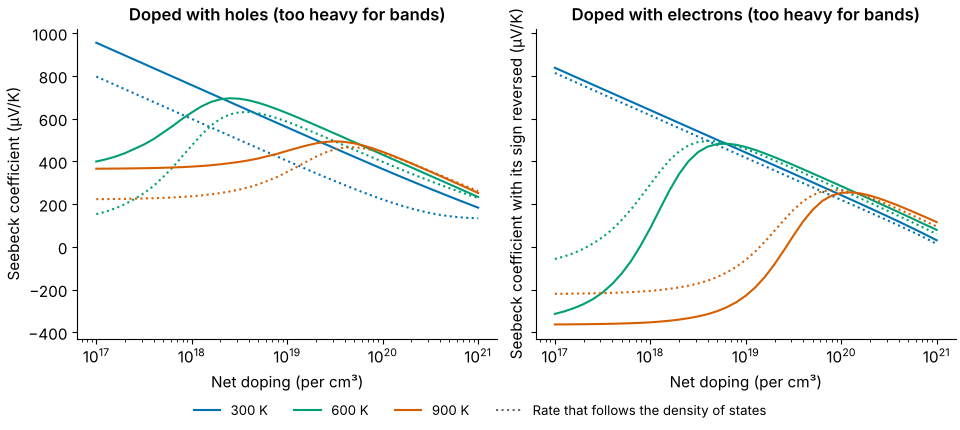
The Seebeck coefficient of ordering F2-9 of FeCuNiO3 (F2) from its bands alone, for grains side by side. Solid lines give every carrier the same time between collisions, and dotted ones a rate of scattering in proportion to the density of states. Where the carriers are too heavy for bands, the values are only formal.

With holes, which are too heavy for band transport, so that these are formal values, BoltzTraP2's sums give the following, with S in μV/K:

| T (K) | Net doping per cm³ | Fermi level into the band (eV) | S xx | S yy | S zz | Mean S | Mean S in the second model | σ/τ (S/(m s)) |
| --- | --- | --- | --- | --- | --- | --- | --- | --- |
| 300 | 10¹⁷ | −0.202 | +949 | +980 | +896 | +955 | +797 | 7.89×10¹⁴ |
| 300 | 3×10¹⁷ | −0.173 | +854 | +885 | +801 | +861 | +702 | 2.37×10¹⁵ |
| 300 | 10¹⁸ | −0.142 | +750 | +782 | +697 | +757 | +599 | 7.89×10¹⁵ |
| 300 | 3×10¹⁸ | −0.114 | +656 | +687 | +603 | +662 | +504 | 2.37×10¹⁶ |
| 300 | 10¹⁹ | −0.082 | +552 | +584 | +499 | +559 | +402 | 7.87×10¹⁶ |
| 300 | 3×10¹⁹ | −0.054 | +459 | +490 | +406 | +465 | +312 | 2.35×10¹⁷ |
| 300 | 10²⁰ | −0.022 | +358 | +388 | +304 | +364 | +221 | 7.75×10¹⁷ |
| 300 | 3×10²⁰ | +0.009 | +270 | +297 | +215 | +275 | +160 | 2.26×10¹⁸ |
| 300 | 10²¹ | +0.048 | +178 | +202 | +120 | +183 | +133 | 7.10×10¹⁸ |
| 600 | 10¹⁷ | −0.376 | +486 | +543 | −107 | +399 | +153 | 7.35×10¹⁵ |
| 600 | 3×10¹⁷ | −0.369 | +538 | +588 | −14 | +474 | +244 | 7.86×10¹⁵ |
| 600 | 10¹⁸ | −0.345 | +650 | +683 | +268 | +629 | +474 | 1.07×10¹⁶ |
| 600 | 3×10¹⁸ | −0.301 | +695 | +713 | +546 | +694 | +628 | 2.26×10¹⁶ |
| 600 | 10¹⁹ | −0.241 | +623 | +638 | +550 | +625 | +585 | 7.07×10¹⁶ |
| 600 | 3×10¹⁹ | −0.184 | +532 | +546 | +466 | +534 | +498 | 2.11×10¹⁷ |
| 600 | 10²⁰ | −0.121 | +429 | +442 | +364 | +431 | +398 | 7.00×10¹⁷ |
| 600 | 3×10²⁰ | −0.062 | +335 | +347 | +269 | +337 | +311 | 2.09×10¹⁸ |
| 600 | 10²¹ | +0.008 | +232 | +242 | +165 | +233 | +228 | 6.88×10¹⁸ |
| 900 | 10¹⁷ | −0.387 | +413 | +449 | −73 | +366 | +223 | 1.19×10¹⁷ |
| 900 | 3×10¹⁷ | −0.386 | +415 | +450 | −70 | +368 | +226 | 1.19×10¹⁷ |
| 900 | 10¹⁸ | −0.384 | +420 | +455 | −59 | +375 | +237 | 1.21×10¹⁷ |
| 900 | 3×10¹⁸ | −0.379 | +434 | +467 | −27 | +396 | +266 | 1.26×10¹⁷ |
| 900 | 10¹⁹ | −0.359 | +472 | +496 | +82 | +449 | +351 | 1.49×10¹⁷ |
| 900 | 3×10¹⁹ | −0.313 | +499 | +512 | +287 | +493 | +453 | 2.46×10¹⁷ |
| 900 | 10²⁰ | −0.230 | +445 | +451 | +368 | +445 | +440 | 6.81×10¹⁷ |
| 900 | 3×10²⁰ | −0.144 | +356 | +361 | +301 | +356 | +358 | 1.99×10¹⁸ |
| 900 | 10²¹ | −0.042 | +252 | +256 | +201 | +252 | +261 | 6.57×10¹⁸ |

With four different tenths of the k-points left out of the fit, the mean S at 300 K and 10¹⁹ holes per cm³ is +558.3, +558.3, +558.4 and +557.8.

With electrons, which are too heavy for band transport, so that these are formal values, BoltzTraP2's sums give the following, with S in μV/K:

| T (K) | Net doping per cm³ | Fermi level into the band (eV) | S xx | S yy | S zz | Mean S | Mean S in the second model | σ/τ (S/(m s)) |
| --- | --- | --- | --- | --- | --- | --- | --- | --- |
| 300 | 10¹⁷ | −0.205 | −840 | −866 | −837 | −838 | −814 | 5.81×10¹⁴ |
| 300 | 3×10¹⁷ | −0.176 | −745 | −771 | −742 | −743 | −719 | 1.74×10¹⁵ |
| 300 | 10¹⁸ | −0.145 | −641 | −667 | −638 | −640 | −615 | 5.81×10¹⁵ |
| 300 | 3×10¹⁸ | −0.117 | −547 | −573 | −544 | −545 | −521 | 1.74×10¹⁶ |
| 300 | 10¹⁹ | −0.085 | −443 | −469 | −440 | −441 | −417 | 5.79×10¹⁶ |
| 300 | 3×10¹⁹ | −0.056 | −348 | −375 | −346 | −346 | −323 | 1.72×10¹⁷ |
| 300 | 10²⁰ | −0.022 | −244 | −273 | −244 | −242 | −220 | 5.56×10¹⁷ |
| 300 | 3×10²⁰ | +0.013 | −146 | −182 | −155 | −144 | −125 | 1.52×10¹⁸ |
| 300 | 10²¹ | +0.069 | −27 | −80 | −77 | −31 | −14 | 3.29×10¹⁸ |
| 600 | 10¹⁷ | −0.355 | +429 | +492 | −193 | +314 | +57 | 6.97×10¹⁵ |
| 600 | 3×10¹⁷ | −0.348 | +369 | +437 | −270 | +222 | −38 | 6.73×10¹⁵ |
| 600 | 10¹⁸ | −0.324 | +165 | +241 | −444 | −88 | −292 | 6.93×10¹⁵ |
| 600 | 3×10¹⁸ | −0.281 | −190 | −147 | −545 | −434 | −487 | 1.14×10¹⁶ |
| 600 | 10¹⁹ | −0.221 | −422 | −437 | −503 | −467 | −458 | 3.30×10¹⁶ |
| 600 | 3×10¹⁹ | −0.163 | −385 | −412 | −416 | −387 | −370 | 9.69×10¹⁶ |
| 600 | 10²⁰ | −0.099 | −288 | −316 | −314 | −284 | −267 | 3.13×10¹⁷ |
| 600 | 3×10²⁰ | −0.037 | −192 | −220 | −219 | −187 | −170 | 8.62×10¹⁷ |
| 600 | 10²¹ | +0.045 | −84 | −108 | −115 | −79 | −60 | 2.09×10¹⁸ |
| 900 | 10¹⁷ | −0.351 | +412 | +448 | −76 | +363 | +220 | 1.18×10¹⁷ |
| 900 | 3×10¹⁷ | −0.351 | +410 | +446 | −79 | +361 | +217 | 1.18×10¹⁷ |
| 900 | 10¹⁸ | −0.349 | +405 | +442 | −89 | +353 | +206 | 1.16×10¹⁷ |
| 900 | 3×10¹⁸ | −0.343 | +387 | +427 | −119 | +328 | +174 | 1.12×10¹⁷ |
| 900 | 10¹⁹ | −0.324 | +319 | +368 | −205 | +229 | +61 | 1.03×10¹⁷ |
| 900 | 3×10¹⁹ | −0.277 | +129 | +187 | −318 | −38 | −163 | 1.06×10¹⁷ |
| 900 | 10²⁰ | −0.194 | −159 | −140 | −322 | −252 | −264 | 2.11×10¹⁷ |
| 900 | 3×10²⁰ | −0.105 | −208 | −214 | −245 | −214 | −199 | 5.54×10¹⁷ |
| 900 | 10²¹ | +0.004 | −127 | −133 | −141 | −116 | −95 | 1.44×10¹⁸ |

With four different tenths of the k-points left out of the fit, the mean S at 300 K and 10¹⁹ electrons per cm³ is −440.2, −439.7, −440.5 and −440.4.

#### Limits

The error bar on a Seebeck coefficient from the bands alone is its largest change when a tenth of the k-points is left out of the fit. That covers the sampling alone, and not the functional or the model. Along [0 −1 −2] the holes' mass is over 3, so their motion that way would be by hopping, and band transport's values along it aren't to be believed. Along [0 −1 −1] and (0.93, 0.00, −0.36) the electrons' mass is over 3, so their motion that way would be by hopping, and band transport's values along it aren't to be believed. Two of the holes' bands meet within 0.1 eV of the edge. The series rounds such a crossing, which can move the mass by more than its error bar. U − J is 2.8 eV on Fe d, as fixed by matching HSE06's moment in this compound; 2.4 eV on Ni d, as fixed by matching HSE06's moment in this compound. For F2-1: The moments were started opposed, as in the lowest of the calculated orders that fit this cell, and the cell ended with 6.0 μB. That state is kept at every temperature. That parts the two spins' edges by 31 meV for holes and over 1.2 eV for electrons. For F2-9: The moments were started parallel, which needn't be the lowest order, and the cell ended with 56.0 μB. That state is kept at every temperature. That parts the two spins' edges by 23 meV for holes and over 1.2 eV for electrons. So these orderings differ in spin order too, which may cause some of the differences between their values. Once heat disorders the moments both spins would count alike, which can double a band's effective density of states and add up to (k/e) ln 2 to the size of its Seebeck coefficient. Any open shell's filling is the one in which the run settled, and wasn't compared with others. No power factor is given. Moments that heat has disordered would scatter the carriers and change their bands, which this calculation leaves out. The bands are taken as rigid, and as they are at 0 K. Whether the crystal can be doped so far, or survives these temperatures, isn't decided here.
